# Simulated properties of KRbTlP3O9, polymorph F2

The nominal charges in KRbTlP3O9 are K +1, Rb +1, Tl +1, P +5 and O -2. A structure search gave the polymorphs and their orderings their names. “The learned potential” is the interatomic potential of that search. Our DFT code, like VASP, is a plane-wave DFT code. These logs supplement a report on the compound, whose other calculations supply the inputs that aren't derived here.

F2-229, an ordering of polymorph F2, as relaxed in r²SCAN+rVV10 with no U, in fractional coordinates:
P1; a 7.464, b 10.410, c 12.675, α 105.4, β 100.5, γ 92.6
Rb 0.227 0.916 0.659
K 0.871 0.681 0.338
K 0.523 0.710 0.839
K 0.047 0.357 0.158
Rb 0.192 0.376 0.842
K 0.555 0.250 0.660
Rb 0.195 0.018 0.340
Rb 0.376 0.694 0.162
Tl 0.896 0.581 0.661
Tl 0.544 0.347 0.341
Tl 0.710 0.024 0.162
Tl 0.850 0.044 0.837
P 0.340 0.491 0.571
P 0.327 0.667 0.427
P 0.465 0.113 0.932
P 0.551 0.386 0.077
P 0.992 0.169 0.572
P 0.001 0.346 0.427
P 0.120 0.781 0.927
P 0.210 0.056 0.066
P 0.667 0.814 0.567
P 0.666 0.003 0.435
P 0.779 0.445 0.931
P 0.872 0.722 0.065
O 0.697 0.449 0.177
O 0.439 0.158 0.829
O 0.289 0.551 0.325
O 0.278 0.502 0.677
O 0.267 0.104 0.964
O 0.581 0.229 0.038
O 0.219 0.374 0.469
O 0.285 0.624 0.534
O 0.916 0.474 0.432
O 0.554 0.988 0.935
O 0.674 0.740 0.060
O 0.534 0.467 0.564
O 0.345 0.115 0.172
O 0.089 0.828 0.825
O 0.969 0.237 0.321
O 0.911 0.185 0.673
O 0.923 0.770 0.962
O 0.235 0.899 0.032
O 0.885 0.043 0.472
O 0.938 0.295 0.526
O 0.569 0.125 0.439
O 0.214 0.659 0.929
O 0.355 0.402 0.080
O 0.190 0.152 0.578
O 0.008 0.784 0.170
O 0.733 0.486 0.826
O 0.637 0.889 0.332
O 0.597 0.815 0.670
O 0.588 0.437 0.972
O 0.902 0.565 0.030
O 0.547 0.701 0.460
O 0.618 0.952 0.538
O 0.235 0.790 0.427
O 0.876 0.325 0.935
O 0.013 0.079 0.060
O 0.861 0.793 0.561
K has 7 O at 2.73–3.18 Å; Rb has 7 O at 2.84–3.13 Å; Tl has 7 or 8 O at 2.79–3.38 Å (uncounted ones from 3.43); P has 4 O at 1.48–1.62 Å.
By those neighbours, the K polyhedra share corners with one another and form isolated groups; the Rb polyhedra share corners and edges with one another and form chains; the Tl polyhedra share corners and edges with one another and form chains; the P polyhedra share corners with one another and form chains. All the bonds between cations and anions together form a three-dimensional network.

F2-895, an ordering of polymorph F2, as relaxed in r²SCAN+rVV10 with no U, in fractional coordinates:
P1; a 7.459, b 10.410, c 12.675, α 105.1, β 101.0, γ 92.6
Rb 0.226 0.914 0.662
Rb 0.525 0.710 0.835
K 0.047 0.359 0.164
K 0.533 0.349 0.339
Rb 0.188 0.380 0.843
K 0.714 0.027 0.156
Rb 0.569 0.247 0.660
K 0.856 0.047 0.844
Tl 0.865 0.684 0.335
Tl 0.889 0.585 0.657
Tl 0.208 0.017 0.337
Tl 0.382 0.688 0.160
P 0.329 0.488 0.566
P 0.325 0.669 0.428
P 0.456 0.112 0.929
P 0.550 0.381 0.077
P 0.006 0.154 0.569
P 0.986 0.340 0.432
P 0.121 0.785 0.932
P 0.213 0.060 0.070
P 0.664 0.827 0.564
P 0.668 0.009 0.424
P 0.784 0.445 0.936
P 0.880 0.721 0.071
O 0.695 0.434 0.180
O 0.424 0.160 0.827
O 0.293 0.552 0.328
O 0.264 0.495 0.671
O 0.259 0.104 0.964
O 0.576 0.225 0.034
O 0.207 0.373 0.463
O 0.278 0.624 0.534
O 0.895 0.465 0.441
O 0.546 0.988 0.930
O 0.684 0.743 0.069
O 0.523 0.467 0.560
O 0.358 0.122 0.172
O 0.084 0.832 0.830
O 0.944 0.230 0.326
O 0.942 0.155 0.674
O 0.925 0.771 0.967
O 0.238 0.902 0.036
O 0.888 0.038 0.465
O 0.947 0.288 0.537
O 0.581 0.135 0.427
O 0.216 0.663 0.934
O 0.354 0.401 0.079
O 0.201 0.136 0.563
O 0.024 0.782 0.173
O 0.743 0.487 0.831
O 0.636 0.899 0.318
O 0.601 0.842 0.671
O 0.592 0.438 0.976
O 0.907 0.564 0.036
O 0.544 0.707 0.465
O 0.610 0.958 0.524
O 0.232 0.792 0.427
O 0.877 0.322 0.939
O 0.017 0.082 0.069
O 0.859 0.804 0.560
K has 7 O at 2.74–3.12 Å; Rb has 7 or 8 O at 2.82–3.35 Å; Tl has 7 O at 2.71–3.16 Å; P has 4 O at 1.48–1.62 Å.
By those neighbours, the K polyhedra share corners and edges with one another and form chains; the Rb polyhedra share corners and edges with one another and form sheets; the Tl polyhedra share corners and edges with one another and form chains; the P polyhedra share corners with one another and form chains. All the bonds between cations and anions together form a three-dimensional network.

F2-1592, an ordering of polymorph F2, as relaxed in r²SCAN+rVV10 with no U, in fractional coordinates:
P1; a 7.490, b 10.375, c 12.668, α 104.9, β 101.1, γ 92.6
Rb 0.223 0.913 0.662
K 0.054 0.357 0.160
K 0.882 0.581 0.660
K 0.192 0.377 0.843
K 0.725 0.028 0.160
Rb 0.565 0.249 0.665
Rb 0.858 0.041 0.841
Rb 0.381 0.695 0.164
Tl 0.871 0.687 0.337
Tl 0.515 0.707 0.842
Tl 0.537 0.355 0.340
Tl 0.208 0.028 0.342
P 0.323 0.493 0.570
P 0.319 0.673 0.429
P 0.454 0.110 0.930
P 0.553 0.383 0.068
P 0.004 0.162 0.571
P 0.987 0.345 0.431
P 0.117 0.773 0.926
P 0.222 0.047 0.071
P 0.661 0.821 0.565
P 0.668 0.010 0.429
P 0.797 0.448 0.933
P 0.877 0.725 0.069
O 0.697 0.441 0.170
O 0.416 0.157 0.827
O 0.277 0.559 0.326
O 0.249 0.497 0.672
O 0.261 0.100 0.967
O 0.578 0.225 0.032
O 0.206 0.377 0.465
O 0.273 0.627 0.535
O 0.896 0.471 0.439
O 0.545 0.986 0.931
O 0.681 0.744 0.065
O 0.518 0.473 0.569
O 0.374 0.099 0.170
O 0.081 0.816 0.821
O 0.947 0.235 0.326
O 0.942 0.168 0.677
O 0.924 0.770 0.964
O 0.241 0.888 0.028
O 0.886 0.042 0.470
O 0.942 0.293 0.535
O 0.578 0.136 0.434
O 0.204 0.648 0.929
O 0.357 0.403 0.067
O 0.198 0.144 0.566
O 0.017 0.789 0.172
O 0.765 0.492 0.829
O 0.636 0.901 0.323
O 0.594 0.832 0.669
O 0.599 0.433 0.964
O 0.907 0.567 0.038
O 0.539 0.705 0.462
O 0.613 0.956 0.529
O 0.232 0.800 0.431
O 0.894 0.328 0.938
O 0.031 0.072 0.078
O 0.854 0.796 0.561
K has 7 O at 2.73–3.11 Å; Rb has 7 O at 2.83–3.16 Å; Tl has 7 O at 2.79–3.18 Å; P has 4 O at 1.48–1.63 Å.
By those neighbours, the K polyhedra share corners and edges with one another and form isolated groups; the Rb polyhedra share corners and edges with one another and form isolated groups and chains; the Tl polyhedra share edges with one another and form isolated groups and chains; the P polyhedra share corners with one another and form chains. All the bonds between cations and anions together form a three-dimensional network.

A calculation below may use another cell or other axes, or relax the structure again.

## Charges and bonding of KRbTlP3O9 in polymorph F2

Values are weighted means over 3 orderings of this polymorph, ordering F2-229 (P1) (40%), ordering F2-895 (P1) (35%) and ordering F2-1592 (P1) (22%), which together stand for 98% of its weight at 300 K. Each one's share includes the orderings that it stands for, which have no DFT of their own.

Bader's analysis divides space at the surfaces across which the electron density has no gradient, so that each nucleus has a basin. The basins were found in the density of all electrons, rebuilt from the projector-augmented waves, with the weights of Yu and Trinkle in critic2. The smooth valence density was then added up in them, since a grid can't resolve the cusps at the nuclei.

### Ordering F2-229 (P1)

The cell has 60 atoms, and these vectors in Å, which fix the axes x, y and z and all fractional coordinates: a₁ = (7.4641, 0.0217, 0.0009); a₂ = (-0.5044, 10.3975, -0.0057); a₃ = (-2.3106, -3.4830, 11.9659). The density is that of r²SCAN+rVV10 in VASP at 600 eV, on a 3×2×2 mesh of k-points, and is tabulated on a grid of 108×150×192 points.

```
       N       E                     dE             d eps       ncg     rms          rms(c)
DAV:   1    -0.760139098529E+03   -0.76014E+03   -0.14100E+01  7008   0.251E+01    0.468E+01
DAV:   2    -0.760099140939E+03    0.39958E-01   -0.23481E+00  7048   0.755E+00    0.288E+01
DAV:   3    -0.760006450677E+03    0.92690E-01   -0.82063E-01  7800   0.664E+00    0.594E+00
DAV:   4    -0.759998005228E+03    0.84454E-02   -0.23806E-01  6568   0.260E+00    0.124E+00
DAV:   5    -0.759995386370E+03    0.26189E-02   -0.10112E-01  8296   0.126E+00    0.137E+00
DAV:   6    -0.759994640578E+03    0.74579E-03   -0.12080E-02  7928   0.550E-01    0.113E+00
DAV:   7    -0.759992748512E+03    0.18921E-02   -0.65471E-03  7984   0.617E-01    0.485E-01
DAV:   8    -0.759993145794E+03   -0.39728E-03   -0.39278E-03  6888   0.229E-01    0.330E-01
DAV:   9    -0.759993224636E+03   -0.78842E-04   -0.82611E-04  8176   0.834E-02    0.508E-01
DAV:  10    -0.759993235147E+03   -0.10512E-04   -0.12673E-04  4976   0.595E-02
   1 F= -.75999324E+03 E0= -.75999324E+03  d E =-.619434-110
```

This is critic2's table, with the atoms in order of atomic number. Volumes are in bohr³, each of 0.14818 Å³. The last column has the valence electrons in each basin, and the columns cp, ncp and mult, which label the sites, aren't used. Nor are Pop and Lap, the sums of the whole density and its Laplacian, which the cusps spoil.

```
* Integrated atomic properties
# Integrable properties 1 to 4
# Id   cp   ncp   Name  Z   mult     Volume            Pop             Lap          electrons
  1    1    1      O    8   --   1.21690025E+02  9.50060270E+00  3.04216370E-01  7.50387834E+00
  2    2    2      O    8   --   1.21722450E+02  9.48755339E+00  4.42083318E-02  7.51001100E+00
  3    3    3      O    8   --   1.20845452E+02  9.48087711E+00  4.60979200E-01  7.50393307E+00
  4    4    4      O    8   --   1.21918073E+02  9.58785245E+00  1.22826874E+00  7.50611332E+00
  5    5    5      O    8   --   9.56818173E+01  9.57361510E+00 -2.99061859E-01  7.57360972E+00
  6    6    6      O    8   --   9.24159544E+01  9.55368220E+00  4.05162284E-01  7.55844440E+00
  7    7    7      O    8   --   9.27393422E+01  9.60022361E+00 -1.91010813E+00  7.56008222E+00
  8    8    8      O    8   --   9.41920258E+01  9.55826838E+00  1.78580289E+00  7.57409441E+00
  9    9    9      O    8   --   1.12460430E+02  9.63687685E+00  1.55803099E+00  7.49072139E+00
  10   10   10     O    8   --   1.14497908E+02  9.47912267E+00 -5.71015097E-01  7.48814043E+00
  11   11   11     O    8   --   1.16797133E+02  9.51667541E+00 -1.55473490E-01  7.50331269E+00
  12   12   12     O    8   --   1.12249095E+02  9.49300216E+00 -2.54089285E-02  7.49142679E+00
  13   13   13     O    8   --   1.16706058E+02  9.52234447E+00  2.97208463E-01  7.49713137E+00
  14   14   14     O    8   --   1.16945632E+02  9.47611467E+00  2.85622807E-01  7.50360442E+00
  15   15   15     O    8   --   1.18968801E+02  9.47441329E+00  1.73464921E+00  7.50382021E+00
  16   16   16     O    8   --   1.20233343E+02  9.48987008E+00 -9.53300282E-01  7.50942983E+00
  17   17   17     O    8   --   9.69280225E+01  9.55029071E+00  1.53276977E+00  7.57450493E+00
  18   18   18     O    8   --   9.50585277E+01  9.55436965E+00 -1.66281107E-01  7.56038290E+00
  19   19   19     O    8   --   9.75389193E+01  9.51961141E+00 -1.01210895E+00  7.55838754E+00
  20   20   20     O    8   --   9.38172174E+01  9.59553141E+00  8.02239282E-01  7.57720720E+00
  21   21   21     O    8   --   1.16795080E+02  9.48631365E+00 -1.92623730E-01  7.50352201E+00
  22   22   22     O    8   --   1.19779844E+02  9.53034159E+00 -1.55918372E+00  7.50680640E+00
  23   23   23     O    8   --   1.18935579E+02  9.50215464E+00 -5.44143977E-02  7.51130770E+00
  24   24   24     O    8   --   1.21143488E+02  9.51451250E+00 -1.19046956E-01  7.51059212E+00
  25   25   25     O    8   --   1.22623419E+02  9.50721740E+00 -1.03324498E+00  7.51109125E+00
  26   26   26     O    8   --   1.23331748E+02  9.51573642E+00  9.17699737E-01  7.50950293E+00
  27   27   27     O    8   --   1.21009564E+02  9.49595189E+00 -6.62714620E-01  7.50733737E+00
  28   28   28     O    8   --   1.18614263E+02  9.47201670E+00 -2.25485118E+00  7.50686883E+00
  29   29   29     O    8   --   9.57791092E+01  9.53856524E+00  2.88463278E-01  7.57628183E+00
  30   30   30     O    8   --   9.91824626E+01  9.55320352E+00 -7.38667298E-01  7.56081819E+00
  31   31   31     O    8   --   9.51153919E+01  9.61870997E+00  1.99854248E-01  7.55721671E+00
  32   32   32     O    8   --   1.00151616E+02  9.56953392E+00  2.18678594E+00  7.57233016E+00
  33   33   33     O    8   --   1.21532483E+02  9.48256286E+00 -2.97382695E-01  7.51208006E+00
  34   34   34     O    8   --   1.15755235E+02  9.47436636E+00 -3.78161448E-02  7.50193271E+00
  35   35   35     O    8   --   1.14370130E+02  9.46839592E+00 -2.89883366E-01  7.49346151E+00
  36   36   36     O    8   --   1.15358685E+02  9.58773361E+00 -1.66416306E+00  7.49781278E+00
  37   37   37     P    15  --   2.17833399E+01  1.10771658E+01  8.15036812E-01  1.30309467E+00
  38   38   38     P    15  --   2.14234551E+01  1.14561564E+01 -9.08294683E-01  1.29954548E+00
  39   39   39     P    15  --   2.14934782E+01  1.19955359E+01  2.02559749E+00  1.30466875E+00
  40   40   40     P    15  --   2.13117849E+01  1.11178276E+01 -6.32120246E-01  1.29716180E+00
  41   41   41     P    15  --   2.18314141E+01  1.11509664E+01  5.42844041E-01  1.30565916E+00
  42   42   42     P    15  --   2.12424327E+01  1.34429015E+01  3.46637264E+00  1.29654286E+00
  43   43   43     P    15  --   2.16030336E+01  1.21369362E+01  4.53623443E-01  1.30400868E+00
  44   44   44     P    15  --   2.15301859E+01  1.09170002E+01  2.88167916E-01  1.29781669E+00
  45   45   45     P    15  --   2.15565023E+01  1.22270307E+01  1.40089159E+00  1.30659670E+00
  46   46   46     P    15  --   2.16082286E+01  1.10237300E+01  2.76652029E-01  1.30321769E+00
  47   47   47     P    15  --   2.19109331E+01  1.13820719E+01 -8.44559047E-01  1.30801526E+00
  48   48   48     P    15  --   2.14051797E+01  1.11003183E+01  1.15082277E-01  1.29648266E+00
  49   49   49     K    19  --   1.37615322E+02  1.97674794E+01 -3.75628246E+00  8.10980001E+00
  50   50   50     K    19  --   1.35748686E+02  1.74390466E+01 -9.48653513E-02  8.10816839E+00
  51   51   51     K    19  --   1.35675676E+02  1.78034902E+01 -1.66363797E+00  8.10881530E+00
  52   52   52     K    19  --   1.35074045E+02  1.79124108E+01 -3.13904677E-01  8.10909925E+00
  53   53   53     Rb   37  --   1.74505749E+02  3.44954355E+01 -3.66230182E-02  8.10511053E+00
  54   54   54     Rb   37  --   1.72220841E+02  3.45987428E+01 -2.98191875E-01  8.10687836E+00
  55   55   55     Rb   37  --   1.72492666E+02  3.54794913E+01 -8.88289743E-01  8.10629702E+00
  56   56   56     Rb   37  --   1.74320077E+02  3.52041272E+01 -7.58079332E-01  8.10813748E+00
  57   57   57     Tl   81  --   1.94502157E+02  8.62665204E+01 -8.83041443E-02  1.41573584E+01
  58   58   58     Tl   81  --   1.92741748E+02  7.60080770E+01  7.59350840E-01  1.41554399E+01
  59   59   59     Tl   81  --   1.94217058E+02  7.50312251E+01 -3.71929025E-01  1.41572383E+01
  60   60   60     Tl   81  --   1.96141007E+02  7.72683071E+01  4.76250950E-01  1.41576464E+01
------------------------------------------------------------------------------------------------
  Sum                            6.26683932E+03  1.00927021E+03 -6.83769708E-12  4.07999999E+02
```

critic2 took 10.9 s, reading the grids included, with 16 threads (AMD EPYC).

The basins hold 408.000 of the cell's 408 valence electrons, and fill 928.65 of its 928.65 Å³. An atom's charge is the valence count that the calculation gives it, less the electrons N in its basin. Its radius is that of a sphere of the basin's volume.

| Site | Atoms | Fractional position | Valence | N | Charge (e) | Volume (Å³) | Radius (Å) |
| --- | --- | --- | --- | --- | --- | --- | --- |
| Rb1 | 1 | 0.227 0.916 0.659 | 9 | 8.105 | +0.895 | 25.86 | 1.83 |
| K1 | 1 | 0.871 0.681 0.338 | 9 | 8.110 | +0.890 | 20.39 | 1.69 |
| K2 | 1 | 0.523 0.710 0.839 | 9 | 8.108 | +0.892 | 20.12 | 1.69 |
| K3 | 1 | 0.047 0.357 0.158 | 9 | 8.109 | +0.891 | 20.11 | 1.69 |
| Rb2 | 1 | 0.192 0.377 0.842 | 9 | 8.107 | +0.893 | 25.52 | 1.83 |
| K4 | 1 | 0.555 0.250 0.660 | 9 | 8.109 | +0.891 | 20.02 | 1.68 |
| Rb3 | 1 | 0.195 0.018 0.340 | 9 | 8.106 | +0.894 | 25.56 | 1.83 |
| Rb4 | 1 | 0.376 0.694 0.162 | 9 | 8.108 | +0.892 | 25.83 | 1.83 |
| Tl1 | 1 | 0.896 0.581 0.661 | 15 | 14.157 | +0.843 | 28.82 | 1.90 |
| Tl2 | 1 | 0.544 0.347 0.341 | 15 | 14.155 | +0.845 | 28.56 | 1.90 |
| Tl3 | 1 | 0.710 0.024 0.162 | 15 | 14.157 | +0.843 | 28.78 | 1.90 |
| Tl4 | 1 | 0.850 0.044 0.837 | 15 | 14.158 | +0.842 | 29.07 | 1.91 |
| P1 | 1 | 0.340 0.491 0.571 | 5 | 1.303 | +3.697 | 3.23 | 0.92 |
| P2 | 1 | 0.327 0.667 0.427 | 5 | 1.300 | +3.700 | 3.17 | 0.91 |
| P3 | 1 | 0.465 0.113 0.932 | 5 | 1.305 | +3.695 | 3.18 | 0.91 |
| P4 | 1 | 0.551 0.386 0.077 | 5 | 1.297 | +3.703 | 3.16 | 0.91 |
| P5 | 1 | 0.992 0.169 0.572 | 5 | 1.306 | +3.694 | 3.24 | 0.92 |
| P6 | 1 | 0.001 0.346 0.427 | 5 | 1.296 | +3.704 | 3.15 | 0.91 |
| P7 | 1 | 0.120 0.781 0.927 | 5 | 1.304 | +3.696 | 3.20 | 0.91 |
| P8 | 1 | 0.210 0.056 0.066 | 5 | 1.298 | +3.702 | 3.19 | 0.91 |
| P9 | 1 | 0.667 0.814 0.567 | 5 | 1.307 | +3.693 | 3.19 | 0.91 |
| P10 | 1 | 0.666 0.003 0.435 | 5 | 1.303 | +3.697 | 3.20 | 0.91 |
| P11 | 1 | 0.779 0.445 0.931 | 5 | 1.308 | +3.692 | 3.25 | 0.92 |
| P12 | 1 | 0.872 0.722 0.065 | 5 | 1.296 | +3.704 | 3.17 | 0.91 |
| O1 | 1 | 0.697 0.449 0.177 | 6 | 7.504 | -1.504 | 18.03 | 1.63 |
| O2 | 1 | 0.439 0.158 0.829 | 6 | 7.510 | -1.510 | 18.04 | 1.63 |
| O3 | 1 | 0.289 0.551 0.325 | 6 | 7.504 | -1.504 | 17.91 | 1.62 |
| O4 | 1 | 0.278 0.502 0.677 | 6 | 7.506 | -1.506 | 18.07 | 1.63 |
| O5 | 1 | 0.267 0.104 0.964 | 6 | 7.574 | -1.574 | 14.18 | 1.50 |
| O6 | 1 | 0.581 0.229 0.038 | 6 | 7.558 | -1.558 | 13.69 | 1.48 |
| O7 | 1 | 0.219 0.374 0.469 | 6 | 7.560 | -1.560 | 13.74 | 1.49 |
| O8 | 1 | 0.285 0.624 0.534 | 6 | 7.574 | -1.574 | 13.96 | 1.49 |
| O9 | 1 | 0.916 0.474 0.432 | 6 | 7.491 | -1.491 | 16.66 | 1.58 |
| O10 | 1 | 0.554 0.988 0.935 | 6 | 7.488 | -1.488 | 16.97 | 1.59 |
| O11 | 1 | 0.674 0.740 0.060 | 6 | 7.503 | -1.503 | 17.31 | 1.60 |
| O12 | 1 | 0.534 0.467 0.564 | 6 | 7.491 | -1.491 | 16.63 | 1.58 |
| O13 | 1 | 0.345 0.115 0.172 | 6 | 7.497 | -1.497 | 17.29 | 1.60 |
| O14 | 1 | 0.089 0.828 0.825 | 6 | 7.504 | -1.504 | 17.33 | 1.61 |
| O15 | 1 | 0.969 0.237 0.321 | 6 | 7.504 | -1.504 | 17.63 | 1.61 |
| O16 | 1 | 0.911 0.185 0.673 | 6 | 7.509 | -1.509 | 17.82 | 1.62 |
| O17 | 1 | 0.923 0.770 0.962 | 6 | 7.574 | -1.574 | 14.36 | 1.51 |
| O18 | 1 | 0.235 0.899 0.032 | 6 | 7.560 | -1.560 | 14.09 | 1.50 |
| O19 | 1 | 0.885 0.043 0.472 | 6 | 7.558 | -1.558 | 14.45 | 1.51 |
| O20 | 1 | 0.938 0.295 0.525 | 6 | 7.577 | -1.577 | 13.90 | 1.49 |
| O21 | 1 | 0.569 0.125 0.439 | 6 | 7.503 | -1.503 | 17.31 | 1.60 |
| O22 | 1 | 0.214 0.659 0.929 | 6 | 7.507 | -1.507 | 17.75 | 1.62 |
| O23 | 1 | 0.355 0.402 0.080 | 6 | 7.511 | -1.511 | 17.62 | 1.61 |
| O24 | 1 | 0.190 0.152 0.578 | 6 | 7.511 | -1.511 | 17.95 | 1.62 |
| O25 | 1 | 0.008 0.784 0.170 | 6 | 7.511 | -1.511 | 18.17 | 1.63 |
| O26 | 1 | 0.733 0.486 0.826 | 6 | 7.510 | -1.510 | 18.28 | 1.63 |
| O27 | 1 | 0.637 0.889 0.332 | 6 | 7.507 | -1.507 | 17.93 | 1.62 |
| O28 | 1 | 0.597 0.815 0.670 | 6 | 7.507 | -1.507 | 17.58 | 1.61 |
| O29 | 1 | 0.588 0.437 0.972 | 6 | 7.576 | -1.576 | 14.19 | 1.50 |
| O30 | 1 | 0.902 0.565 0.030 | 6 | 7.561 | -1.561 | 14.70 | 1.52 |
| O31 | 1 | 0.547 0.701 0.460 | 6 | 7.557 | -1.557 | 14.09 | 1.50 |
| O32 | 1 | 0.618 0.952 0.538 | 6 | 7.572 | -1.572 | 14.84 | 1.52 |
| O33 | 1 | 0.235 0.790 0.427 | 6 | 7.512 | -1.512 | 18.01 | 1.63 |
| O34 | 1 | 0.876 0.325 0.935 | 6 | 7.502 | -1.502 | 17.15 | 1.60 |
| O35 | 1 | 0.013 0.079 0.060 | 6 | 7.494 | -1.494 | 16.95 | 1.59 |
| O36 | 1 | 0.861 0.793 0.561 | 6 | 7.498 | -1.498 | 17.09 | 1.60 |

For an error bar the charges were found again in r²SCAN with lighter settings: 500 eV, a 2×1×1 mesh, a grid of 90×128×150 points and no rVV10.

```
* Integrated atomic properties
# Integrable properties 1 to 4
# Id   cp   ncp   Name  Z   mult     Volume            Pop             Lap          electrons
  1    1    1      O    8   --   1.21188354E+02  9.42720401E+00 -5.25609411E+00  7.49489175E+00
  2    2    2      O    8   --   1.21361620E+02  9.45960079E+00 -3.73172348E+00  7.50326560E+00
  3    3    3      O    8   --   1.20447958E+02  9.49261636E+00  2.24661833E-01  7.49518588E+00
  4    4    4      O    8   --   1.21444876E+02  9.48510558E+00 -4.24907162E-01  7.49884064E+00
  5    5    5      O    8   --   9.56824063E+01  9.54592819E+00  3.64340078E+00  7.56733042E+00
  6    6    6      O    8   --   9.27141440E+01  9.49470261E+00  7.63057346E-01  7.55404810E+00
  7    7    7      O    8   --   9.29101496E+01  9.51547094E+00  8.63018798E-01  7.55354654E+00
  8    8    8      O    8   --   9.43089745E+01  9.57926463E+00  2.12556382E+00  7.56797626E+00
  9    9    9      O    8   --   1.12468565E+02  9.44035974E+00 -1.90797177E-02  7.48627658E+00
  10   10   10     O    8   --   1.14536335E+02  9.43505376E+00  6.63055337E-01  7.48514000E+00
  11   11   11     O    8   --   1.16829768E+02  9.52951146E+00  1.26468319E+00  7.49663274E+00
  12   12   12     O    8   --   1.12249600E+02  9.49642749E+00  7.03217496E-02  7.48719278E+00
  13   13   13     O    8   --   1.16245138E+02  9.61137232E+00  2.20940732E+00  7.49031887E+00
  14   14   14     O    8   --   1.16551223E+02  9.64652477E+00 -3.98159122E-01  7.49707146E+00
  15   15   15     O    8   --   1.18483436E+02  9.55084041E+00  1.30686850E-02  7.49622552E+00
  16   16   16     O    8   --   1.19580567E+02  9.59512458E+00 -1.45636303E+00  7.50152442E+00
  17   17   17     O    8   --   9.68604699E+01  9.55517076E+00  1.89852005E+00  7.56738843E+00
  18   18   18     O    8   --   9.54139932E+01  9.69901282E+00  1.11525423E+00  7.55643415E+00
  19   19   19     O    8   --   9.77696962E+01  9.49415299E+00 -2.28978868E-01  7.55231116E+00
  20   20   20     O    8   --   9.39742792E+01  9.55607214E+00  1.75817581E+00  7.57173696E+00
  21   21   21     O    8   --   1.16855946E+02  9.59271014E+00  7.59620056E-01  7.49796437E+00
  22   22   22     O    8   --   1.19830863E+02  9.45500995E+00  1.24355662E+00  7.50081867E+00
  23   23   23     O    8   --   1.18889990E+02  9.52794718E+00 -2.17185830E-01  7.50363843E+00
  24   24   24     O    8   --   1.21098130E+02  9.46847970E+00  1.00737739E+00  7.50406005E+00
  25   25   25     O    8   --   1.22152212E+02  9.43423719E+00  4.22116523E-01  7.50214447E+00
  26   26   26     O    8   --   1.22768325E+02  9.65468388E+00  7.86291406E-01  7.50069262E+00
  27   27   27     O    8   --   1.20558181E+02  9.50434182E+00 -1.61454959E+00  7.49887981E+00
  28   28   28     O    8   --   1.18304013E+02  9.43733463E+00 -2.68260090E+00  7.50052042E+00
  29   29   29     O    8   --   9.57336928E+01  9.84439463E+00  1.26058213E+00  7.56752315E+00
  30   30   30     O    8   --   9.94859069E+01  9.51399089E+00 -2.34560280E-01  7.55536861E+00
  31   31   31     O    8   --   9.52633624E+01  9.60073702E+00  1.91227608E-01  7.55163535E+00
  32   32   32     O    8   --   1.00220150E+02  9.58095066E+00  4.31633197E+00  7.56676362E+00
  33   33   33     O    8   --   1.21516947E+02  9.70896180E+00  1.19144725E+00  7.50489721E+00
  34   34   34     O    8   --   1.15841503E+02  9.46545298E+00  8.37281431E-01  7.49585189E+00
  35   35   35     O    8   --   1.14355491E+02  9.75987298E+00 -5.90808749E-01  7.48923695E+00
  36   36   36     O    8   --   1.15330515E+02  9.42415174E+00 -3.63576421E+00  7.49293678E+00
  37   37   37     P    15  --   2.20241507E+01  1.09211677E+01  8.08921460E-01  1.32143372E+00
  38   38   38     P    15  --   2.17999763E+01  1.08913267E+01 -1.82233099E+00  1.32159024E+00
  39   39   39     P    15  --   2.17676552E+01  1.12148013E+01 -8.95211906E-01  1.32411250E+00
  40   40   40     P    15  --   2.16484251E+01  1.06101589E+01 -6.92049833E-01  1.31989571E+00
  41   41   41     P    15  --   2.21294314E+01  1.09973388E+01  3.29349413E-01  1.32537058E+00
  42   42   42     P    15  --   2.16173032E+01  1.18227220E+01 -3.72089085E+00  1.31938928E+00
  43   43   43     P    15  --   2.19109719E+01  1.25261088E+01 -2.05554261E+00  1.32425375E+00
  44   44   44     P    15  --   2.18414737E+01  1.23864467E+01 -3.05682620E+00  1.31864333E+00
  45   45   45     P    15  --   2.17969202E+01  1.36453942E+01  3.18242350E+00  1.32455538E+00
  46   46   46     P    15  --   2.19899468E+01  1.11332425E+01 -1.38601069E+00  1.32584535E+00
  47   47   47     P    15  --   2.22199782E+01  1.12514909E+01 -2.10639319E+00  1.32845824E+00
  48   48   48     P    15  --   2.17429064E+01  1.06702285E+01 -6.19064692E-01  1.31827891E+00
  49   49   49     K    19  --   1.37756793E+02  1.73281150E+01  1.05734401E+00  8.10719838E+00
  50   50   50     K    19  --   1.35878799E+02  2.03352981E+01  6.51245523E-01  8.10670978E+00
  51   51   51     K    19  --   1.35733620E+02  1.73997317E+01  5.94660482E-01  8.10731212E+00
  52   52   52     K    19  --   1.35158605E+02  2.60422594E+01  3.45622273E+00  8.10739108E+00
  53   53   53     Rb   37  --   1.74615390E+02  3.45100011E+01 -1.20123793E+00  8.10392023E+00
  54   54   54     Rb   37  --   1.72252136E+02  3.53425215E+01 -2.74180559E-01  8.10445396E+00
  55   55   55     Rb   37  --   1.72554485E+02  3.45212717E+01 -3.83450413E-01  8.10538658E+00
  56   56   56     Rb   37  --   1.74261358E+02  3.46662251E+01 -8.94140167E-01  8.10457985E+00
  57   57   57     Tl   81  --   1.94342402E+02  7.52712587E+01  2.52575615E-01  1.41563676E+01
  58   58   58     Tl   81  --   1.92567429E+02  8.01316348E+01  3.74016094E+00  1.41546122E+01
  59   59   59     Tl   81  --   1.93958501E+02  8.74291471E+01 -2.66968840E+00  1.41567709E+01
  60   60   60     Tl   81  --   1.96043888E+02  7.30490734E+01 -4.33131520E-01  1.41572136E+01
------------------------------------------------------------------------------------------------
  Sum                            6.26683932E+03  1.01767974E+03 -7.74824649E-13  4.08000014E+02
```

critic2 took 6.8 s, reading the grids included, with 16 threads (AMD EPYC).

Then they were found with those settings in the hybrid HSE06.

```
       N       E                     dE             d eps       ncg     rms          rms(c)
DAV:   1    -0.501321303095E+03   -0.50132E+03   -0.52737E+00  1104   0.854E+00    0.711E+00
DAV:   2    -0.501381865577E+03   -0.60562E-01   -0.51831E-01  1632   0.308E+00    0.800E+00
DAV:   3    -0.501379896974E+03    0.19686E-02   -0.77985E-02  1664   0.109E+00    0.698E+00
DAV:   4    -0.501378504170E+03    0.13928E-02   -0.18863E-02  1272   0.510E-01    0.551E+00
DAV:   5    -0.501377428144E+03    0.10760E-02   -0.49562E-03   640   0.272E-01    0.439E+00
DAV:   6    -0.501376715548E+03    0.71260E-03   -0.25482E-03   640   0.237E-01    0.339E+00
DAV:   7    -0.501376340989E+03    0.37456E-03   -0.17300E-03   608   0.223E-01    0.260E+00
DAV:   8    -0.501376165566E+03    0.17542E-03   -0.11855E-03   544   0.213E-01    0.194E+00
DAV:   9    -0.501376115178E+03    0.50388E-04   -0.98837E-04   512   0.195E-01    0.145E+00
DAV:  10    -0.501376126109E+03   -0.10931E-04   -0.82182E-04   496   0.176E-01    0.108E+00
DAV:  11    -0.501376158548E+03   -0.32439E-04   -0.64517E-04   496   0.160E-01    0.797E-01
DAV:  12    -0.501376196496E+03   -0.37948E-04   -0.50782E-04   496   0.140E-01    0.589E-01
DAV:  13    -0.501376231074E+03   -0.34578E-04   -0.38632E-04   496   0.124E-01    0.432E-01
DAV:  14    -0.501376259814E+03   -0.28740E-04   -0.29465E-04   496   0.107E-01
   1 F= -.50137626E+03 E0= -.50137626E+03  d E =-.136241E-32
```

```
* Integrated atomic properties
# Integrable properties 1 to 4
# Id   cp   ncp   Name  Z   mult     Volume            Pop             Lap          electrons
  1    1    1      O    8   --   1.21233014E+02  9.42990120E+00 -4.89206098E+00  7.49628711E+00
  2    2    2      O    8   --   1.21351203E+02  9.46103865E+00 -3.60380625E+00  7.50351233E+00
  3    3    3      O    8   --   1.20492507E+02  9.49520919E+00  2.16293851E-01  7.49654046E+00
  4    4    4      O    8   --   1.21478683E+02  9.48792521E+00 -4.54968593E-01  7.50030346E+00
  5    5    5      O    8   --   9.57187900E+01  9.54197491E+00  3.54851478E+00  7.56513305E+00
  6    6    6      O    8   --   9.27668260E+01  9.49103357E+00  7.20967421E-01  7.55234027E+00
  7    7    7      O    8   --   9.29459730E+01  9.51148089E+00  9.26257731E-01  7.55123519E+00
  8    8    8      O    8   --   9.43024417E+01  9.57429167E+00  2.11257751E+00  7.56494862E+00
  9    9    9      O    8   --   1.12654373E+02  9.44557343E+00 -3.05265859E-02  7.48963232E+00
  10   10   10     O    8   --   1.14724850E+02  9.44056669E+00  7.26756106E-01  7.48866599E+00
  11   11   11     O    8   --   1.16883490E+02  9.53216940E+00  1.19650375E+00  7.49778701E+00
  12   12   12     O    8   --   1.12417609E+02  9.50139022E+00  2.03760740E-01  7.49084492E+00
  13   13   13     O    8   --   1.16434444E+02  9.61646116E+00  2.25055780E+00  7.49417095E+00
  14   14   14     O    8   --   1.16710612E+02  9.65129973E+00 -3.42386415E-01  7.50032603E+00
  15   15   15     O    8   --   1.18579875E+02  9.55421585E+00 -1.14328436E-02  7.49841680E+00
  16   16   16     O    8   --   1.19626977E+02  9.59750557E+00 -1.45190287E+00  7.50277414E+00
  17   17   17     O    8   --   9.68737208E+01  9.55053574E+00  1.86639899E+00  7.56466475E+00
  18   18   18     O    8   --   9.54071892E+01  9.69428973E+00  1.12908354E+00  7.55357320E+00
  19   19   19     O    8   --   9.77544264E+01  9.48931352E+00 -2.00975722E-01  7.54944130E+00
  20   20   20     O    8   --   9.40159919E+01  9.55218006E+00  1.69591133E+00  7.56985147E+00
  21   21   21     O    8   --   1.16884034E+02  9.59492126E+00  7.55612829E-01  7.49903117E+00
  22   22   22     O    8   --   1.19770526E+02  9.45551131E+00  1.18053994E+00  7.50037559E+00
  23   23   23     O    8   --   1.18839898E+02  9.52853017E+00 -2.02518660E-01  7.50305246E+00
  24   24   24     O    8   --   1.21008975E+02  9.46845554E+00  8.67154193E-01  7.50316365E+00
  25   25   25     O    8   --   1.22115462E+02  9.43537818E+00  3.00907655E-01  7.50206127E+00
  26   26   26     O    8   --   1.22786580E+02  9.65685937E+00  7.60121070E-01  7.50172645E+00
  27   27   27     O    8   --   1.20593208E+02  9.50692309E+00 -1.79560664E+00  7.50014751E+00
  28   28   28     O    8   --   1.18408380E+02  9.44083695E+00 -2.65094092E+00  7.50252548E+00
  29   29   29     O    8   --   9.57061872E+01  9.83902045E+00  1.24261822E+00  7.56454776E+00
  30   30   30     O    8   --   9.94695944E+01  9.50884398E+00 -2.43710312E-01  7.55259802E+00
  31   31   31     O    8   --   9.52811358E+01  9.59610504E+00  1.50927382E-01  7.54916657E+00
  32   32   32     O    8   --   1.00221356E+02  9.57624648E+00  4.18869923E+00  7.56409503E+00
  33   33   33     O    8   --   1.21433869E+02  9.70889102E+00  1.13289999E+00  7.50408574E+00
  34   34   34     O    8   --   1.15873403E+02  9.46761347E+00  7.98785780E-01  7.49676034E+00
  35   35   35     O    8   --   1.14516015E+02  9.76465985E+00 -5.35661702E-01  7.49263864E+00
  36   36   36     O    8   --   1.15412171E+02  9.42765087E+00 -3.57739229E+00  7.49475250E+00
  37   37   37     P    15  --   2.19991274E+01  1.09305346E+01  8.14100716E-01  1.33051288E+00
  38   38   38     P    15  --   2.17791901E+01  1.09005783E+01 -1.79896491E+00  1.33036445E+00
  39   39   39     P    15  --   2.17651488E+01  1.12244770E+01 -9.20856215E-01  1.33372532E+00
  40   40   40     P    15  --   2.16308509E+01  1.06193867E+01 -6.75439166E-01  1.32872617E+00
  41   41   41     P    15  --   2.20982164E+01  1.10063501E+01  3.19934605E-01  1.33391035E+00
  42   42   42     P    15  --   2.16149224E+01  1.18326522E+01 -3.65715705E+00  1.32916596E+00
  43   43   43     P    15  --   2.19032390E+01  1.25357574E+01 -2.02381781E+00  1.33368569E+00
  44   44   44     P    15  --   2.18129290E+01  1.23958080E+01 -3.01679457E+00  1.32778384E+00
  45   45   45     P    15  --   2.17894290E+01  1.36547719E+01  3.10230332E+00  1.33366758E+00
  46   46   46     P    15  --   2.19674018E+01  1.11425584E+01 -1.35805185E+00  1.33474142E+00
  47   47   47     P    15  --   2.21921124E+01  1.12607818E+01 -2.06654782E+00  1.33712812E+00
  48   48   48     P    15  --   2.17224921E+01  1.06795554E+01 -6.04747388E-01  1.32722290E+00
  49   49   49     K    19  --   1.38024470E+02  1.73250915E+01  1.14111016E+00  8.10497052E+00
  50   50   50     K    19  --   1.36131800E+02  2.03326760E+01  6.98802290E-01  8.10477542E+00
  51   51   51     K    19  --   1.35981211E+02  1.73968425E+01  6.12619376E-01  8.10528465E+00
  52   52   52     K    19  --   1.35390268E+02  2.60401276E+01  3.35660184E+00  8.10528808E+00
  53   53   53     Rb   37  --   1.74844740E+02  3.45070579E+01 -1.08472739E+00  8.10146003E+00
  54   54   54     Rb   37  --   1.72452110E+02  3.53394199E+01 -2.58924479E-01  8.10176032E+00
  55   55   55     Rb   37  --   1.72741636E+02  3.45183040E+01 -3.12571551E-01  8.10286423E+00
  56   56   56     Rb   37  --   1.74470990E+02  3.46629541E+01 -7.87004473E-01  8.10172571E+00
  57   57   57     Tl   81  --   1.93568106E+02  7.52456932E+01  2.50436752E-01  1.41323750E+01
  58   58   58     Tl   81  --   1.91805395E+02  8.01064855E+01  3.30051283E+00  1.41310661E+01
  59   59   59     Tl   81  --   1.93206055E+02  8.74038910E+01 -2.47705992E+00  1.41332583E+01
  60   60   60     Tl   81  --   1.95253692E+02  7.30237129E+01 -5.31716331E-01  1.41333733E+01
------------------------------------------------------------------------------------------------
  Sum                            6.26683932E+03  1.01768027E+03 -5.43798340E-12  4.08000014E+02
```

The error bar is the root of the sum of the squares of the two changes in each element's mean. It covers the settings and the choice between these two functionals, and not the choice of how to divide space.

| Element | First run (e) | Lighter settings (e) | HSE06 (e) | ± |
| --- | --- | --- | --- | --- |
| Rb | +0.893 | +0.895 | +0.898 | 0.003 |
| K | +0.891 | +0.893 | +0.895 | 0.003 |
| Tl | +0.843 | +0.844 | +0.867 | 0.024 |
| P | +3.698 | +3.677 | +3.668 | 0.023 |
| O | -1.525 | -1.518 | -1.518 | 0.006 |

Hirshfeld's rule divides space otherwise. It shares the density at each point among the atoms in proportion to their free, neutral densities, and usually gives smaller charges. Here it was applied to the smooth valence density of the first run.

```
* Integrated atomic properties
# Integrable properties 1 to 4
# Id   cp   ncp   Name  Z   mult     Volume            Pop             Lap          electrons
  1    1    1      O    8   --   7.14207670E+01  8.32221455E+00 -2.36263393E+00  6.31492000E+00
  2    2    2      O    8   --   7.19476261E+01  8.30795798E+00 -2.34344953E+00  6.31989524E+00
  3    3    3      O    8   --   7.06260171E+01  8.29899472E+00 -2.37055158E+00  6.31117398E+00
  4    4    4      O    8   --   7.12167299E+01  8.40446514E+00 -2.38296540E+00  6.31187409E+00
  5    5    5      O    8   --   5.65266250E+01  8.16609659E+00 -3.00733563E+00  6.15431545E+00
  6    6    6      O    8   --   5.57606003E+01  8.16452574E+00 -2.99869462E+00  6.15748363E+00
  7    7    7      O    8   --   5.56730261E+01  8.20523931E+00 -3.02044800E+00  6.15292360E+00
  8    8    8      O    8   --   5.63003316E+01  8.15237949E+00 -2.99333014E+00  6.15590377E+00
  9    9    9      O    8   --   6.81361408E+01  8.46265993E+00 -2.36610453E+00  6.30603057E+00
  10   10   10     O    8   --   6.87026112E+01  8.30446807E+00 -2.36860687E+00  6.30345320E+00
  11   11   11     O    8   --   6.97666734E+01  8.33887737E+00 -2.36417338E+00  6.31443557E+00
  12   12   12     O    8   --   6.73320556E+01  8.31523094E+00 -2.39244950E+00  6.30290711E+00
  13   13   13     O    8   --   6.92215737E+01  8.34583603E+00 -2.38304398E+00  6.31071809E+00
  14   14   14     O    8   --   6.90751883E+01  8.29669414E+00 -2.36405844E+00  6.31367532E+00
  15   15   15     O    8   --   7.09177221E+01  8.30154545E+00 -2.32671605E+00  6.32110576E+00
  16   16   16     O    8   --   7.05310920E+01  8.30963591E+00 -2.35637592E+00  6.31842168E+00
  17   17   17     O    8   --   5.74811013E+01  8.14782166E+00 -2.98184930E+00  6.16012823E+00
  18   18   18     O    8   --   5.69936925E+01  8.16384079E+00 -2.99943054E+00  6.15800483E+00
  19   19   19     O    8   --   5.77730510E+01  8.13017110E+00 -2.99762712E+00  6.15701412E+00
  20   20   20     O    8   --   5.56577747E+01  8.18653724E+00 -3.01233889E+00  6.15611339E+00
  21   21   21     O    8   --   7.00492524E+01  8.31236245E+00 -2.34460075E+00  6.31904842E+00
  22   22   22     O    8   --   7.15938920E+01  8.35643058E+00 -2.33994190E+00  6.32180863E+00
  23   23   23     O    8   --   7.13525732E+01  8.32496654E+00 -2.33144986E+00  6.32298775E+00
  24   24   24     O    8   --   7.19416083E+01  8.33519738E+00 -2.35882012E+00  6.32048487E+00
  25   25   25     O    8   --   7.20794582E+01  8.32910496E+00 -2.36415958E+00  6.32202773E+00
  26   26   26     O    8   --   7.16121386E+01  8.33008504E+00 -2.36991969E+00  6.31267546E+00
  27   27   27     O    8   --   7.10190060E+01  8.31624913E+00 -2.37278776E+00  6.31697627E+00
  28   28   28     O    8   --   7.09012421E+01  8.29607485E+00 -2.32929103E+00  6.32048722E+00
  29   29   29     O    8   --   5.65251660E+01  8.12781733E+00 -3.00940062E+00  6.15273542E+00
  30   30   30     O    8   --   5.78047918E+01  8.15479649E+00 -3.02606621E+00  6.14968636E+00
  31   31   31     O    8   --   5.69947524E+01  8.23099595E+00 -3.00571441E+00  6.15736389E+00
  32   32   32     O    8   --   5.81616355E+01  8.16197678E+00 -3.01004483E+00  6.15263158E+00
  33   33   33     O    8   --   7.17519852E+01  8.30207651E+00 -2.35682001E+00  6.32035231E+00
  34   34   34     O    8   --   6.93264157E+01  8.29787846E+00 -2.36419031E+00  6.31437764E+00
  35   35   35     O    8   --   6.83569071E+01  8.28957266E+00 -2.37275042E+00  6.30456388E+00
  36   36   36     O    8   --   6.97542556E+01  8.41621401E+00 -2.35494317E+00  6.31544244E+00
  37   37   37     P    15  --   1.05966981E+02  1.43058699E+01  5.87815890E+00  4.56879321E+00
  38   38   38     P    15  --   1.06663547E+02  1.46901586E+01  5.82416051E+00  4.57191582E+00
  39   39   39     P    15  --   1.04610519E+02  1.52286214E+01  5.82881542E+00  4.57325120E+00
  40   40   40     P    15  --   1.06009953E+02  1.43565651E+01  5.82445281E+00  4.57357587E+00
  41   41   41     P    15  --   1.08465725E+02  1.43816715E+01  5.82711468E+00  4.57434260E+00
  42   42   42     P    15  --   1.05107682E+02  1.66864166E+01  5.83638088E+00  4.57572286E+00
  43   43   43     P    15  --   1.06892613E+02  1.53691618E+01  5.82204211E+00  4.57315585E+00
  44   44   44     P    15  --   1.06752033E+02  1.41562348E+01  5.87638573E+00  4.57244162E+00
  45   45   45     P    15  --   1.05016699E+02  1.54569153E+01  5.82427155E+00  4.57309196E+00
  46   46   46     P    15  --   1.08022940E+02  1.42514579E+01  5.81687570E+00  4.56811717E+00
  47   47   47     P    15  --   1.08443446E+02  1.46016944E+01  5.81202896E+00  4.56652682E+00
  48   48   48     P    15  --   1.07252601E+02  1.43340530E+01  5.82623413E+00  4.56821006E+00
  49   49   49     K    19  --   1.98013292E+02  2.03643910E+01  2.07433624E+00  8.69771742E+00
  50   50   50     K    19  --   1.96062786E+02  1.80497837E+01  2.12262520E+00  8.70860034E+00
  51   51   51     K    19  --   1.96118490E+02  1.84141506E+01  2.12983701E+00  8.70957523E+00
  52   52   52     K    19  --   1.95303128E+02  1.85196945E+01  2.10293405E+00  8.70627864E+00
  53   53   53     Rb   37  --   2.30671026E+02  3.50762281E+01  2.15250156E+00  8.67881591E+00
  54   54   54     Rb   37  --   2.27871315E+02  3.51776233E+01  2.14680825E+00  8.67915689E+00
  55   55   55     Rb   37  --   2.28800803E+02  3.60632138E+01  2.15472914E+00  8.68259873E+00
  56   56   56     Rb   37  --   2.29659595E+02  3.57716870E+01  2.11796233E+00  8.66985777E+00
  57   57   57     Tl   81  --   2.28494176E+02  8.66479015E+01  1.42357881E+00  1.45449052E+01
  58   58   58     Tl   81  --   2.27215604E+02  7.63958008E+01  1.44548468E+00  1.45484465E+01
  59   59   59     Tl   81  --   2.28994029E+02  7.54152276E+01  1.42149190E+00  1.45465020E+01
  60   60   60     Tl   81  --   2.30144859E+02  7.76486949E+01  1.41387346E+00  1.45442514E+01
------------------------------------------------------------------------------------------------
  Sum                            6.26683932E+03  1.00927021E+03 -6.25162144E-10  4.07999999E+02
```

critic2 took 27.5 s, reading the grids included, with 16 threads (AMD EPYC).

| Element | Valence | Mean N | Hirshfeld charge (e) | Bader charge (e) |
| --- | --- | --- | --- | --- |
| Rb | 9 | 8.678 | +0.322 | +0.893 |
| K | 9 | 8.706 | +0.294 | +0.891 |
| Tl | 15 | 14.546 | +0.454 | +0.843 |
| P | 5 | 4.572 | +0.428 | +3.698 |
| O | 6 | 6.262 | -0.262 | -1.525 |

The nominal charges are oxidation states that were assumed with the composition, and not calculated, so they need not be this structure's. Against them the mean Bader charges are Rb +0.89 for +1 (89%), K +0.89 for +1 (89%), Tl +0.84 for +1 (84%), P +3.70 for +5 (74%) and O -1.52 for -2 (76%).

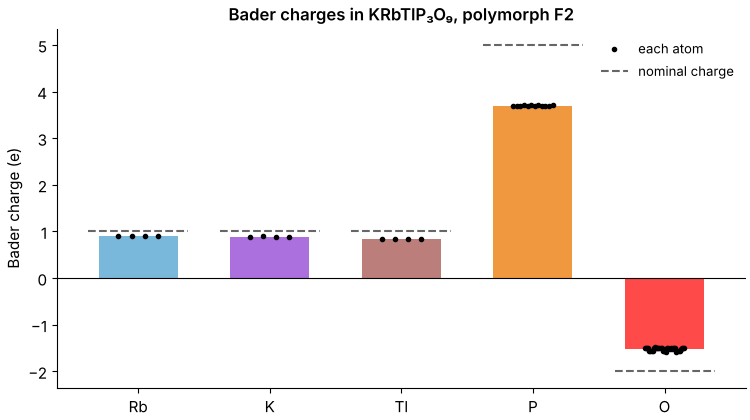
Ordering F2-229 (P1). The Bader charge of each atom (dots) and each element's mean (bars), with the assumed nominal charges (dashed).

Neighbours are pairs with no third atom in the sphere that they span, and within 1.2 times either atom's nearest distance, with each distance scaled by the two covalent radii. A contact with under a fifth of the density of the densest one between the same elements is left out, as is one whose line dips twice. Along each pair's straight line the density of all electrons was interpolated, and its least value found. That lies close to the bond critical point of an unbent bond. It is low where closed shells touch, and higher where electrons are shared. Its place divides the distance into two radii.

| Pair | Distance (Å) | In the cell | Least density (e/Å³) | First radius (Å) | Second radius (Å) |
| --- | --- | --- | --- | --- | --- |
| P7–O22 | 1.483 | 1 | 1.711 | 0.61 | 0.87 |
| P4–O23 | 1.484 | 1 | 1.707 | 0.61 | 0.88 |
| P5–O24 | 1.485 | 1 | 1.702 | 0.61 | 0.88 |
| P10–O21 | 1.485 | 1 | 1.703 | 0.61 | 0.88 |
| P1–O4 | 1.486 | 1 | 1.701 | 0.61 | 0.88 |
| P2–O33 | 1.486 | 1 | 1.702 | 0.61 | 0.88 |
| P3–O2 | 1.486 | 1 | 1.700 | 0.61 | 0.88 |
| P5–O16 | 1.486 | 1 | 1.702 | 0.61 | 0.88 |
| P6–O15 | 1.486 | 1 | 1.701 | 0.61 | 0.88 |
| P8–O13 | 1.486 | 1 | 1.699 | 0.61 | 0.88 |
| P11–O26 | 1.486 | 1 | 1.700 | 0.61 | 0.88 |
| P11–O34 | 1.486 | 1 | 1.698 | 0.61 | 0.88 |
| P12–O25 | 1.487 | 1 | 1.699 | 0.61 | 0.88 |
| P2–O3 | 1.488 | 1 | 1.695 | 0.61 | 0.88 |
| P7–O14 | 1.488 | 1 | 1.694 | 0.61 | 0.88 |
| P9–O28 | 1.488 | 1 | 1.695 | 0.61 | 0.88 |
| P9–O36 | 1.488 | 1 | 1.697 | 0.61 | 0.88 |
| P10–O27 | 1.488 | 1 | 1.694 | 0.61 | 0.88 |
| P12–O11 | 1.488 | 1 | 1.697 | 0.61 | 0.88 |
| P4–O1 | 1.489 | 1 | 1.691 | 0.61 | 0.88 |
| P6–O9 | 1.489 | 1 | 1.691 | 0.61 | 0.88 |
| P1–O12 | 1.490 | 1 | 1.685 | 0.61 | 0.88 |
| P8–O35 | 1.490 | 1 | 1.688 | 0.61 | 0.88 |
| P3–O10 | 1.493 | 1 | 1.679 | 0.61 | 0.88 |
| P6–O7 | 1.609 | 1 | 1.244 | 0.64 | 0.97 |
| P1–O8 | 1.611 | 1 | 1.242 | 0.64 | 0.97 |
| P8–O18 | 1.611 | 1 | 1.242 | 0.64 | 0.97 |
| P3–O5 | 1.612 | 1 | 1.239 | 0.64 | 0.97 |
| P12–O30 | 1.612 | 1 | 1.243 | 0.64 | 0.97 |
| P5–O20 | 1.613 | 1 | 1.230 | 0.65 | 0.97 |
| P1–O7 | 1.614 | 1 | 1.231 | 0.65 | 0.97 |
| P6–O20 | 1.614 | 1 | 1.228 | 0.65 | 0.97 |
| P4–O29 | 1.615 | 1 | 1.232 | 0.65 | 0.97 |
| P7–O17 | 1.615 | 1 | 1.231 | 0.65 | 0.97 |
| P9–O32 | 1.615 | 1 | 1.235 | 0.65 | 0.97 |
| P11–O29 | 1.615 | 1 | 1.232 | 0.65 | 0.97 |
| P2–O31 | 1.616 | 1 | 1.230 | 0.65 | 0.97 |
| P3–O6 | 1.616 | 1 | 1.231 | 0.65 | 0.97 |
| P2–O8 | 1.617 | 1 | 1.227 | 0.65 | 0.97 |
| P7–O18 | 1.618 | 1 | 1.221 | 0.65 | 0.97 |
| P10–O19 | 1.618 | 1 | 1.227 | 0.65 | 0.97 |
| P4–O6 | 1.619 | 1 | 1.218 | 0.65 | 0.97 |
| P8–O5 | 1.619 | 1 | 1.220 | 0.65 | 0.97 |
| P9–O31 | 1.621 | 1 | 1.217 | 0.65 | 0.97 |
| P12–O17 | 1.621 | 1 | 1.214 | 0.65 | 0.97 |
| P5–O19 | 1.622 | 1 | 1.216 | 0.65 | 0.97 |
| P11–O30 | 1.622 | 1 | 1.211 | 0.65 | 0.97 |
| P10–O32 | 1.623 | 1 | 1.211 | 0.65 | 0.97 |
| Tl2–O12 | 2.785 | 1 | 0.158 | 1.48 | 1.31 |
| Tl2–O13 | 2.890 | 1 | 0.120 | 1.56 | 1.33 |
| Tl2–O21 | 2.892 | 1 | 0.119 | 1.56 | 1.33 |
| Tl2–O9 | 2.916 | 1 | 0.127 | 1.55 | 1.37 |
| Rb1–O14 | 2.837 | 1 | 0.107 | 1.50 | 1.33 |
| Rb2–O22 | 2.842 | 1 | 0.106 | 1.51 | 1.34 |
| Rb4–O11 | 2.858 | 1 | 0.103 | 1.51 | 1.34 |
| Rb1–O36 | 2.872 | 1 | 0.100 | 1.52 | 1.35 |
| Rb3–O21 | 2.877 | 1 | 0.108 | 1.52 | 1.35 |
| Rb3–O33 | 2.877 | 1 | 0.099 | 1.52 | 1.35 |
| Rb4–O27 | 2.884 | 1 | 0.098 | 1.53 | 1.36 |
| Rb2–O4 | 2.885 | 1 | 0.097 | 1.53 | 1.36 |
| Rb3–O25 | 2.885 | 1 | 0.097 | 1.53 | 1.36 |
| Rb1–O33 | 2.899 | 1 | 0.103 | 1.54 | 1.36 |
| Rb4–O22 | 2.901 | 1 | 0.102 | 1.54 | 1.36 |
| Rb2–O34 | 2.915 | 1 | 0.101 | 1.54 | 1.37 |
| Rb1–O24 | 2.920 | 1 | 0.100 | 1.55 | 1.37 |
| Rb4–O23 | 2.923 | 1 | 0.100 | 1.55 | 1.37 |
| Rb3–O15 | 2.931 | 1 | 0.095 | 1.55 | 1.38 |
| Rb2–O16 | 2.944 | 1 | 0.095 | 1.56 | 1.38 |
| Rb3–O13 | 2.946 | 1 | 0.093 | 1.56 | 1.38 |
| Rb4–O25 | 2.955 | 1 | 0.091 | 1.57 | 1.39 |
| Rb2–O23 | 2.973 | 1 | 0.089 | 1.58 | 1.40 |
| Rb3–O24 | 2.978 | 1 | 0.088 | 1.55 | 1.43 |
| Rb2–O2 | 2.983 | 1 | 0.086 | 1.58 | 1.40 |
| Rb1–O28 | 2.989 | 1 | 0.085 | 1.58 | 1.40 |
| Rb4–O3 | 2.993 | 1 | 0.087 | 1.56 | 1.44 |
| Rb1–O2 | 2.994 | 1 | 0.086 | 1.59 | 1.41 |
| Rb2–O29 | 3.056 | 1 | 0.068 | 1.62 | 1.44 |
| Rb3–O19 | 3.079 | 1 | 0.065 | 1.63 | 1.45 |
| Rb1–O8 | 3.121 | 1 | 0.059 | 1.65 | 1.47 |
| Rb4–O18 | 3.132 | 1 | 0.058 | 1.66 | 1.47 |
| K1–O9 | 2.730 | 1 | 0.103 | 1.39 | 1.34 |
| K3–O23 | 2.731 | 1 | 0.102 | 1.39 | 1.34 |
| K2–O11 | 2.749 | 1 | 0.108 | 1.40 | 1.35 |
| K4–O16 | 2.763 | 1 | 0.102 | 1.41 | 1.35 |
| K4–O24 | 2.773 | 1 | 0.093 | 1.41 | 1.36 |
| K1–O36 | 2.777 | 1 | 0.101 | 1.42 | 1.36 |
| K2–O28 | 2.777 | 1 | 0.092 | 1.42 | 1.36 |
| K1–O1 | 2.788 | 1 | 0.090 | 1.42 | 1.37 |
| K4–O21 | 2.788 | 1 | 0.098 | 1.42 | 1.37 |
| K3–O3 | 2.799 | 1 | 0.087 | 1.43 | 1.37 |
| K3–O34 | 2.800 | 1 | 0.096 | 1.43 | 1.37 |
| K2–O10 | 2.809 | 1 | 0.086 | 1.43 | 1.38 |
| K1–O33 | 2.810 | 1 | 0.096 | 1.43 | 1.38 |
| K3–O35 | 2.811 | 1 | 0.095 | 1.43 | 1.38 |
| K4–O2 | 2.818 | 1 | 0.084 | 1.44 | 1.38 |
| K3–O15 | 2.819 | 1 | 0.092 | 1.44 | 1.38 |
| K4–O12 | 2.840 | 1 | 0.090 | 1.42 | 1.42 |
| K2–O22 | 2.845 | 1 | 0.088 | 1.45 | 1.39 |
| K4–O26 | 2.851 | 1 | 0.086 | 1.45 | 1.40 |
| K3–O1 | 2.852 | 1 | 0.085 | 1.45 | 1.40 |
| K1–O27 | 2.853 | 1 | 0.085 | 1.46 | 1.40 |
| K2–O26 | 2.855 | 1 | 0.084 | 1.46 | 1.40 |
| K2–O4 | 2.856 | 1 | 0.085 | 1.46 | 1.40 |
| K1–O25 | 2.933 | 1 | 0.072 | 1.47 | 1.47 |
| K3–O30 | 3.146 | 1 | 0.041 | 1.60 | 1.54 |
| Tl2–Tl3 | 3.919 | 1 | 0.036 | 1.96 | 1.96 |
| Rb3–Tl3 | 3.911 | 1 | 0.026 | 1.88 | 2.03 |
| Rb2–Tl1 | 3.981 | 1 | 0.023 | 1.91 | 2.07 |
| Rb1–Tl4 | 3.983 | 1 | 0.023 | 1.91 | 2.07 |
| K4–Tl4 | 3.953 | 1 | 0.018 | 1.82 | 2.13 |
| K2–Tl1 | 3.961 | 1 | 0.018 | 1.82 | 2.14 |
| K3–Tl2 | 4.022 | 1 | 0.016 | 1.85 | 2.17 |
| Rb3–Rb4 | 3.968 | 1 | 0.015 | 1.98 | 1.98 |
| K4–Rb2 | 3.916 | 1 | 0.013 | 1.88 | 2.04 |
| K1–Rb4 | 3.971 | 1 | 0.012 | 1.91 | 2.06 |
| K2–Rb1 | 3.979 | 1 | 0.011 | 1.91 | 2.07 |
| K1–K3 | 3.965 | 1 | 0.010 | 1.98 | 1.98 |

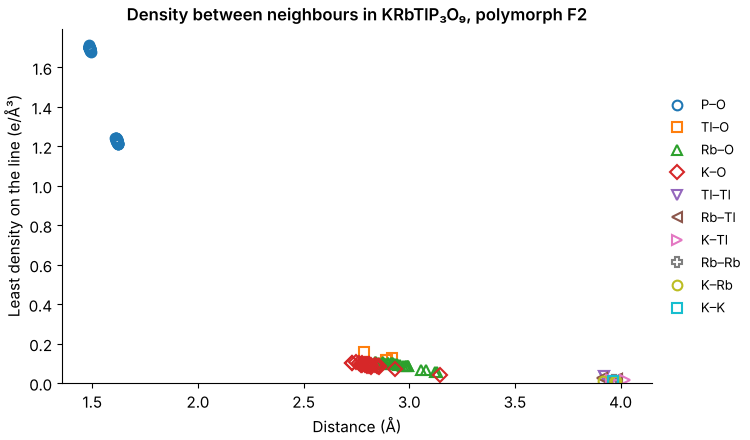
Ordering F2-229 (P1). The least electron density on the straight line between each pair of neighbours, against their distance.

This is the density in e/Å³ along the densest contact of each pair of elements, against the share of the way from the first atom to the second.

| Share | P–O, 1.48 Å | Tl–O, 2.79 Å | Rb–O, 2.88 Å | K–O, 2.75 Å | Tl–Tl, 3.92 Å | Rb–Tl, 3.91 Å | K–Tl, 3.95 Å | Rb–Rb, 3.97 Å | K–Rb, 3.92 Å | K–K, 3.96 Å |
| --- | --- | --- | --- | --- | --- | --- | --- | --- | --- | --- |
| 0.15 | 47.2 | 22.3 | 9.12 | 4.73 | 7.97 | 3.05 | 2.91 | 2.95 | 2.98 | 2.9 |
| 0.20 | 19.3 | 9.66 | 3.18 | 3.34 | 2.4 | 1.52 | 1.25 | 1.46 | 1.3 | 1.24 |
| 0.25 | 7.58 | 4.07 | 1.88 | 2 | 0.834 | 0.686 | 0.454 | 0.646 | 0.481 | 0.449 |
| 0.30 | 3.34 | 1.76 | 1.09 | 1.04 | 0.34 | 0.283 | 0.158 | 0.261 | 0.169 | 0.155 |
| 0.35 | 2.01 | 0.83 | 0.59 | 0.517 | 0.155 | 0.115 | 0.0577 | 0.103 | 0.0609 | 0.0554 |
| 0.40 | 1.72 | 0.429 | 0.31 | 0.257 | 0.0773 | 0.0495 | 0.0259 | 0.0421 | 0.0245 | 0.0224 |
| 0.45 | 1.79 | 0.248 | 0.171 | 0.143 | 0.0451 | 0.0283 | 0.0185 | 0.0205 | 0.0138 | 0.0123 |
| 0.50 | 2.02 | 0.171 | 0.115 | 0.108 | 0.0364 | 0.027 | 0.0219 | 0.0152 | 0.0132 | 0.01 |
| 0.55 | 2.36 | 0.161 | 0.114 | 0.125 | 0.0447 | 0.0403 | 0.0358 | 0.0204 | 0.021 | 0.0124 |
| 0.60 | 2.81 | 0.209 | 0.164 | 0.195 | 0.0765 | 0.0758 | 0.0692 | 0.042 | 0.0456 | 0.0226 |
| 0.65 | 3.41 | 0.338 | 0.284 | 0.343 | 0.153 | 0.156 | 0.144 | 0.103 | 0.112 | 0.0556 |
| 0.70 | 4.18 | 0.614 | 0.536 | 0.641 | 0.338 | 0.345 | 0.324 | 0.261 | 0.28 | 0.156 |
| 0.75 | 5.12 | 1.19 | 1.07 | 1.25 | 0.831 | 0.844 | 0.799 | 0.644 | 0.681 | 0.448 |
| 0.80 | 6.24 | 2.32 | 2.13 | 2.41 | 2.4 | 2.42 | 2.31 | 1.45 | 1.51 | 1.24 |
| 0.85 | 9.3 | 4.33 | 4.1 | 4.45 | 7.97 | 8.03 | 7.73 | 2.94 | 3.04 | 2.89 |

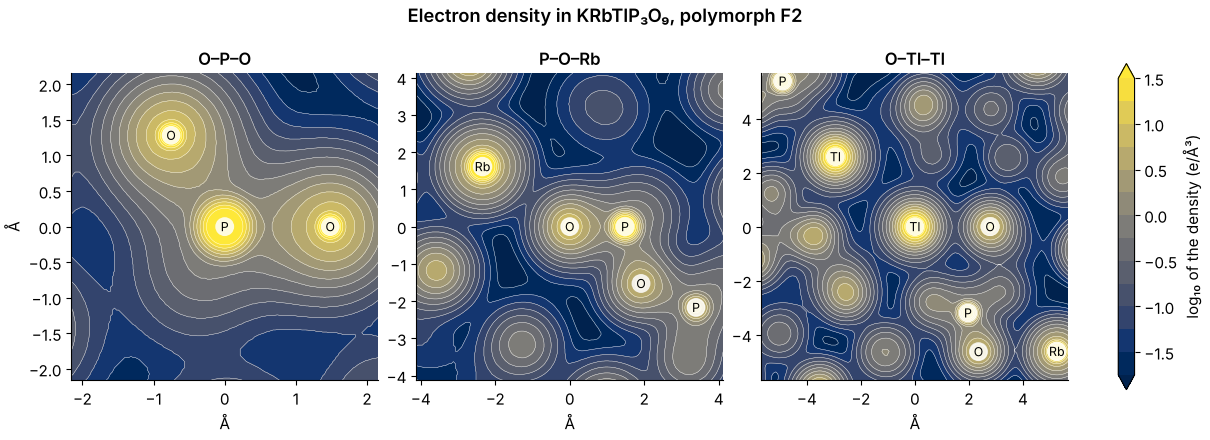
Ordering F2-229 (P1). The density of all electrons in planes through O–P–O, P–O–Rb and O–Tl–Tl, with contours a quarter of a decade apart. Atoms within 0.35 Å of a plane are labelled.

The electron localisation function, ELF, is near 1 where electrons pair, 0.5 in a uniform gas, and near 0 between closed shells. It was found from the smooth valence orbitals on a grid of 48×64×80 points, so it is only qualitative near a nucleus, and means nothing inside the cores. These are its values along the same lines.

| Share | P–O | Tl–O | Rb–O | K–O | Tl–Tl | Rb–Tl | K–Tl | Rb–Rb | K–Rb | K–K |
| --- | --- | --- | --- | --- | --- | --- | --- | --- | --- | --- |
| 0.25 | 0.29 | 0.18 | 0.89 | 0.87 | 0.42 | 0.86 | 0.77 | 0.86 | 0.79 | 0.78 |
| 0.30 | 0.48 | 0.30 | 0.88 | 0.85 | 0.42 | 0.74 | 0.49 | 0.74 | 0.56 | 0.52 |
| 0.35 | 0.65 | 0.38 | 0.81 | 0.71 | 0.37 | 0.42 | 0.11 | 0.48 | 0.18 | 0.15 |
| 0.40 | 0.75 | 0.33 | 0.56 | 0.37 | 0.22 | 0.08 | 0.01 | 0.11 | 0.02 | 0.02 |
| 0.45 | 0.80 | 0.19 | 0.19 | 0.07 | 0.06 | 0.01 | 0.01 | 0.01 | 0.00 | 0.00 |
| 0.50 | 0.83 | 0.09 | 0.04 | 0.03 | 0.03 | 0.02 | 0.02 | 0.00 | 0.00 | 0.00 |
| 0.55 | 0.83 | 0.09 | 0.05 | 0.07 | 0.06 | 0.08 | 0.09 | 0.01 | 0.02 | 0.00 |
| 0.60 | 0.83 | 0.22 | 0.22 | 0.36 | 0.21 | 0.28 | 0.26 | 0.10 | 0.14 | 0.02 |
| 0.65 | 0.80 | 0.54 | 0.58 | 0.67 | 0.35 | 0.39 | 0.37 | 0.46 | 0.49 | 0.14 |
| 0.70 | 0.74 | 0.77 | 0.77 | 0.81 | 0.41 | 0.42 | 0.41 | 0.73 | 0.75 | 0.52 |
| 0.75 | 0.64 | 0.85 | 0.85 | 0.86 | 0.42 | 0.42 | 0.42 | 0.86 | 0.86 | 0.77 |

| Pair | Mean ELF where the density is least |
| --- | --- |
| P–O | 0.79 |
| Tl–O | 0.06 |
| Rb–O | 0.03 |
| K–O | 0.03 |
| Tl–Tl | 0.03 |
| Rb–Tl | 0.01 |
| K–Tl | 0.01 |
| Rb–Rb | 0.00 |
| K–Rb | 0.00 |
| K–K | 0.00 |

Its maxima above 0.6 that lie over 0.45 Å from every nucleus mark bonding pairs, lone pairs, or the closed outer shell of an anion or a cation. One this close to a heavy atom can lie inside its core. In a void with almost no density the function is unreliable. Those over 0.5 Å beyond the nearest atom's covalent radius aren't listed. This is the highest beside each site.

| Nearest site | ELF | Fractional position | Distance (Å) | Next nearest | Its distance (Å) |
| --- | --- | --- | --- | --- | --- |
| Rb3 | 0.90 | 0.229 0.094 0.362 | 0.78 | O21 | 2.52 |
| Rb4 | 0.90 | 0.292 0.641 0.138 | 0.78 | O23 | 2.49 |
| Rb1 | 0.90 | 0.292 0.938 0.625 | 0.77 | O33 | 2.52 |
| Rb2 | 0.90 | 0.188 0.312 0.862 | 0.78 | O2 | 2.55 |
| O29 | 0.89 | 0.521 0.438 0.938 | 0.60 | P11 | 1.94 |
| O30 | 0.89 | 0.958 0.547 0.062 | 0.60 | P11 | 1.95 |
| O32 | 0.89 | 0.562 0.984 0.562 | 0.62 | P10 | 1.96 |
| O19 | 0.89 | 0.938 0.000 0.450 | 0.65 | P5 | 1.98 |
| O17 | 0.89 | 0.875 0.812 0.950 | 0.61 | P7 | 1.93 |
| O8 | 0.89 | 0.292 0.672 0.575 | 0.61 | P1 | 1.92 |
| O18 | 0.89 | 0.292 0.875 0.062 | 0.62 | P7 | 1.93 |
| O5 | 0.89 | 0.208 0.125 0.938 | 0.59 | P3 | 1.94 |
| O31 | 0.89 | 0.583 0.672 0.425 | 0.58 | P2 | 1.91 |
| O6 | 0.89 | 0.667 0.219 0.050 | 0.65 | P4 | 1.96 |
| O20 | 0.89 | 0.854 0.297 0.525 | 0.62 | P5 | 1.87 |
| O7 | 0.89 | 0.271 0.328 0.450 | 0.65 | P1 | 1.93 |
| K3 | 0.88 | 0.958 0.328 0.150 | 0.69 | O1 | 2.40 |
| K1 | 0.88 | 0.896 0.750 0.350 | 0.71 | O27 | 2.48 |
| K4 | 0.88 | 0.625 0.281 0.650 | 0.65 | O16 | 2.40 |
| K2 | 0.88 | 0.521 0.656 0.862 | 0.70 | O26 | 2.44 |
| O9 | 0.88 | 0.938 0.516 0.412 | 0.58 | P6 | 1.89 |
| O10 | 0.87 | 0.542 0.938 0.900 | 0.59 | P3 | 1.91 |
| O16 | 0.87 | 0.833 0.188 0.675 | 0.59 | P5 | 1.90 |
| O28 | 0.87 | 0.521 0.812 0.675 | 0.59 | P9 | 1.90 |
| O11 | 0.87 | 0.604 0.719 0.025 | 0.61 | P12 | 1.97 |
| O33 | 0.87 | 0.250 0.844 0.462 | 0.61 | P2 | 1.92 |
| O23 | 0.87 | 0.312 0.391 0.112 | 0.60 | P4 | 1.91 |
| O27 | 0.87 | 0.688 0.844 0.325 | 0.62 | P10 | 1.90 |
| O35 | 0.87 | 0.979 0.125 0.088 | 0.61 | P8 | 1.93 |
| O36 | 0.87 | 0.896 0.797 0.525 | 0.58 | P9 | 1.88 |
| O26 | 0.87 | 0.688 0.531 0.825 | 0.60 | P11 | 1.85 |
| O2 | 0.87 | 0.396 0.203 0.825 | 0.59 | P3 | 1.86 |
| O4 | 0.87 | 0.312 0.531 0.725 | 0.60 | P1 | 1.94 |
| O24 | 0.87 | 0.250 0.188 0.612 | 0.60 | P5 | 1.89 |
| O12 | 0.87 | 0.583 0.438 0.588 | 0.59 | P1 | 1.92 |
| O14 | 0.87 | 0.146 0.844 0.800 | 0.61 | P7 | 1.93 |
| O25 | 0.87 | 0.083 0.812 0.175 | 0.61 | P12 | 1.92 |
| O1 | 0.87 | 0.771 0.438 0.188 | 0.57 | P4 | 1.90 |
| O22 | 0.87 | 0.229 0.625 0.962 | 0.62 | P7 | 1.97 |
| O34 | 0.87 | 0.917 0.312 0.975 | 0.59 | P11 | 1.90 |
| O15 | 0.87 | 0.000 0.188 0.312 | 0.57 | P6 | 1.89 |
| O13 | 0.87 | 0.354 0.172 0.200 | 0.60 | P8 | 1.90 |
| O21 | 0.87 | 0.562 0.172 0.475 | 0.58 | P10 | 1.93 |
| O3 | 0.87 | 0.271 0.547 0.275 | 0.62 | P2 | 1.96 |

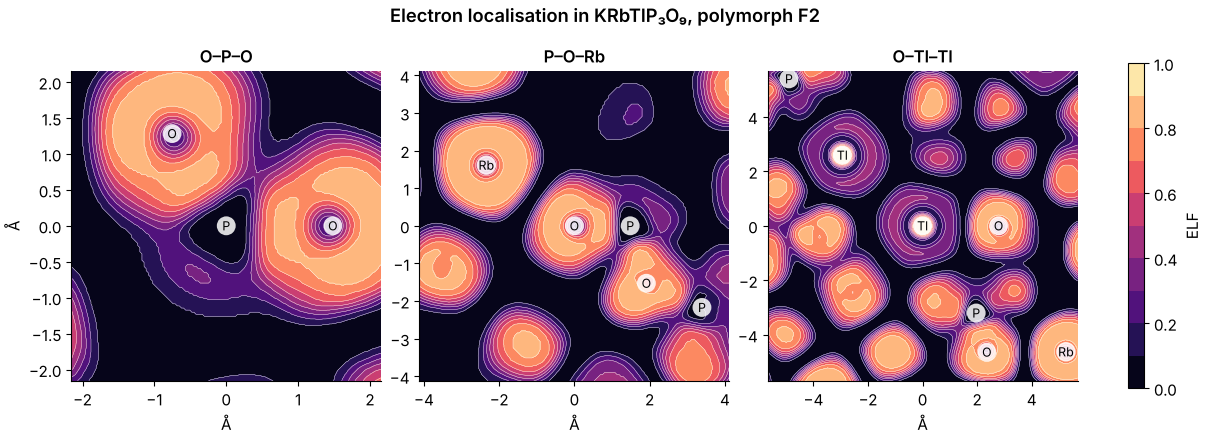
Ordering F2-229 (P1). The electron localisation function of the valence electrons in planes through O–P–O, P–O–Rb and O–Tl–Tl. Atoms within 0.35 Å of a plane are labelled, and values inside their cores mean nothing. Any specks or ragged edges where the density is low are numerical noise.

VASP averages an electron's electrostatic energy in the smooth density over a small sphere round each nucleus. Between atoms of one element, a lower energy tends to bind the core electrons more tightly. It isn't a core level, which also feels exchange and correlation, and the true shape of the atom's own shells inside its sphere. So calculated core levels can split by more or less. These are VASP's values in eV, with the atoms in order of atomic number.

```
 average (electrostatic) potential at core
       1-120.7144       2-120.7594       3-120.7036       4-120.7200       5-122.8314
       6-122.7926       7-122.7703       8-122.7643       9-120.7336      10-120.8581
      11-120.6835      12-120.7508      13-120.7473      14-120.7451      15-120.6951
      16-120.6450      17-122.7640      18-122.7890      19-122.7732      20-122.7681
      21-120.6364      22-120.6138      23-120.5924      24-120.6260      25-120.6980
      26-120.6206      27-120.7203      28-120.7236      29-122.7117      30-122.7295
      31-122.7438      32-122.7632      33-120.6383      34-120.5943      35-120.7866
      36-120.6987      37-136.8791      38-136.8326      39-136.9629      40-136.8270
      41-136.8198      42-136.8704      43-136.8445      44-136.9189      45-136.8738
      46-136.8563      47-136.7785      48-136.8505      49 -82.1619      50 -82.1483
      51 -82.0639      52 -82.1055      53 -56.8763      54 -56.7938      55 -56.8530
      56 -56.8851      57 -54.8933      58 -54.8901      59 -54.9824      60 -54.9267
```

| Site | Energy at the core (eV) | Below the element's mean (eV) | Madelung potential of the Bader charges (V) | Of the nominal charges (V) |
| --- | --- | --- | --- | --- |
| Rb1 | -56.876 | +0.02 | -9.24 | -11.14 |
| K1 | -82.162 | +0.04 | -9.82 | -12.06 |
| K2 | -82.148 | +0.03 | -9.93 | -12.05 |
| K3 | -82.064 | -0.06 | -9.98 | -12.23 |
| Rb2 | -56.794 | -0.06 | -9.32 | -11.23 |
| K4 | -82.106 | -0.01 | -10.00 | -12.15 |
| Rb3 | -56.853 | 0.00 | -9.20 | -11.20 |
| Rb4 | -56.885 | +0.03 | -9.14 | -11.14 |
| Tl1 | -54.893 | -0.03 | -8.99 | -11.14 |
| Tl2 | -54.890 | -0.03 | -8.96 | -11.17 |
| Tl3 | -54.982 | +0.06 | -8.85 | -11.07 |
| Tl4 | -54.927 | 0.00 | -9.02 | -11.21 |
| P1 | -136.879 | +0.02 | -42.58 | -56.42 |
| P2 | -136.833 | -0.03 | -42.46 | -56.23 |
| P3 | -136.963 | +0.10 | -42.38 | -56.17 |
| P4 | -136.827 | -0.03 | -42.49 | -56.20 |
| P5 | -136.820 | -0.04 | -42.42 | -56.12 |
| P6 | -136.870 | +0.01 | -42.58 | -56.38 |
| P7 | -136.845 | -0.02 | -42.48 | -56.23 |
| P8 | -136.919 | +0.06 | -42.48 | -56.31 |
| P9 | -136.874 | +0.01 | -42.35 | -56.11 |
| P10 | -136.856 | 0.00 | -42.30 | -56.02 |
| P11 | -136.779 | -0.08 | -42.58 | -56.39 |
| P12 | -136.851 | -0.01 | -42.54 | -56.27 |
| O1 | -120.714 | -0.67 | +21.60 | +28.91 |
| O2 | -120.759 | -0.63 | +21.64 | +29.02 |
| O3 | -120.704 | -0.68 | +21.55 | +28.86 |
| O4 | -120.720 | -0.67 | +21.39 | +28.71 |
| O5 | -122.831 | +1.45 | +27.77 | +37.18 |
| O6 | -122.793 | +1.41 | +27.56 | +37.08 |
| O7 | -122.770 | +1.38 | +27.68 | +37.18 |
| O8 | -122.764 | +1.38 | +27.74 | +37.14 |
| O9 | -120.734 | -0.65 | +20.93 | +28.27 |
| O10 | -120.858 | -0.53 | +20.88 | +28.28 |
| O11 | -120.683 | -0.70 | +21.13 | +28.37 |
| O12 | -120.751 | -0.64 | +20.84 | +28.22 |
| O13 | -120.747 | -0.64 | +21.54 | +28.95 |
| O14 | -120.745 | -0.64 | +21.58 | +29.08 |
| O15 | -120.695 | -0.69 | +21.58 | +28.88 |
| O16 | -120.645 | -0.74 | +21.64 | +29.11 |
| O17 | -122.764 | +1.38 | +27.68 | +37.07 |
| O18 | -122.789 | +1.40 | +27.67 | +37.14 |
| O19 | -122.773 | +1.39 | +27.61 | +37.13 |
| O20 | -122.768 | +1.38 | +27.80 | +37.24 |
| O21 | -120.636 | -0.75 | +21.24 | +28.59 |
| O22 | -120.614 | -0.77 | +21.20 | +28.44 |
| O23 | -120.592 | -0.79 | +21.32 | +28.52 |
| O24 | -120.626 | -0.76 | +21.35 | +28.63 |
| O25 | -120.698 | -0.69 | +21.69 | +28.93 |
| O26 | -120.621 | -0.77 | +21.36 | +28.72 |
| O27 | -120.720 | -0.67 | +21.77 | +29.15 |
| O28 | -120.724 | -0.66 | +21.62 | +29.10 |
| O29 | -122.712 | +1.33 | +27.64 | +36.99 |
| O30 | -122.730 | +1.34 | +27.52 | +36.96 |
| O31 | -122.744 | +1.36 | +27.54 | +37.03 |
| O32 | -122.763 | +1.38 | +27.67 | +37.08 |
| O33 | -120.638 | -0.75 | +21.33 | +28.47 |
| O34 | -120.594 | -0.79 | +21.00 | +28.33 |
| O35 | -120.787 | -0.60 | +20.89 | +28.19 |
| O36 | -120.699 | -0.69 | +21.03 | +28.37 |

The Madelung potentials are Ewald sums over point charges at the other nuclei. A higher one binds electrons more tightly, but it leaves out the atom's own charge and the shapes of its neighbours, so it need not follow small shifts. Their energy, E = ½ Σ qV, is -27.28 eV per atom with the Bader charges and -48.16 with the nominal ones.

### Ordering F2-895 (P1)

The cell has 60 atoms, and these vectors in Å, which fix the axes x, y and z and all fractional coordinates: a₁ = (7.4592, 0.0234, -0.0291); a₂ = (-0.5017, 10.3974, 0.0290); a₃ = (-2.3579, -3.4460, 11.9677). The density is that of r²SCAN+rVV10 in VASP at 600 eV, on a 3×2×2 mesh of k-points, and is tabulated on a grid of 108×150×192 points.

```
       N       E                     dE             d eps       ncg     rms          rms(c)
DAV:   1    -0.760406241506E+03   -0.76041E+03   -0.17630E+01  7360   0.293E+01    0.786E+01
DAV:   2    -0.760306626515E+03    0.99615E-01   -0.44704E+00  6640   0.110E+01    0.489E+01
DAV:   3    -0.760017659681E+03    0.28897E+00   -0.15930E+00  7768   0.997E+00    0.171E+01
DAV:   4    -0.760005201554E+03    0.12458E-01   -0.58328E-01  6600   0.425E+00    0.282E+00
DAV:   5    -0.759985396853E+03    0.19805E-01   -0.16461E-01  8240   0.177E+00    0.191E+00
DAV:   6    -0.759974082931E+03    0.11314E-01   -0.20951E-02  8024   0.100E+00    0.154E+00
DAV:   7    -0.759971696172E+03    0.23868E-02   -0.25597E-02  8264   0.774E-01    0.369E-01
DAV:   8    -0.759970162467E+03    0.15337E-02   -0.48776E-03  6784   0.399E-01    0.489E-01
DAV:   9    -0.759970141511E+03    0.20957E-04   -0.31969E-03  8072   0.253E-01    0.183E-01
DAV:  10    -0.759970002852E+03    0.13866E-03   -0.47490E-04  7120   0.153E-01    0.750E-02
DAV:  11    -0.759969979933E+03    0.22919E-04   -0.47583E-04  7520   0.939E-02    0.850E-02
DAV:  12    -0.759969988692E+03   -0.87592E-05   -0.14430E-04  5744   0.539E-02
   1 F= -.75996999E+03 E0= -.75996999E+03  d E =-.473582E-16
```

This is critic2's table, with the atoms in order of atomic number. Volumes are in bohr³, each of 0.14818 Å³. The last column has the valence electrons in each basin, and the columns cp, ncp and mult, which label the sites, aren't used. Nor are Pop and Lap, the sums of the whole density and its Laplacian, which the cusps spoil.

```
* Integrated atomic properties
# Integrable properties 1 to 4
# Id   cp   ncp   Name  Z   mult     Volume            Pop             Lap          electrons
  1    1    1      O    8   --   1.18387801E+02  9.51704705E+00  7.05575395E-02  7.50308998E+00
  2    2    2      O    8   --   1.22510957E+02  9.60626167E+00 -6.26036876E-02  7.51707144E+00
  3    3    3      O    8   --   1.19580488E+02  9.53038485E+00 -8.56288187E-01  7.50256106E+00
  4    4    4      O    8   --   1.20219337E+02  9.49409479E+00 -1.53453579E+00  7.50793496E+00
  5    5    5      O    8   --   9.76724775E+01  9.59769162E+00  5.55235324E-01  7.57397837E+00
  6    6    6      O    8   --   9.45200167E+01  9.54828455E+00 -3.15140799E-01  7.56078226E+00
  7    7    7      O    8   --   9.64295113E+01  9.58979799E+00 -3.05674340E-02  7.55708422E+00
  8    8    8      O    8   --   9.61216066E+01  9.56778089E+00  1.50607711E+00  7.57334871E+00
  9    9    9      O    8   --   1.12972798E+02  9.48514473E+00  1.88325105E-01  7.48984592E+00
  10   10   10     O    8   --   1.20847294E+02  9.52417582E+00 -8.87374139E-02  7.50966926E+00
  11   11   11     O    8   --   1.16216698E+02  9.50007913E+00 -5.28964819E-01  7.50315943E+00
  12   12   12     O    8   --   1.15940289E+02  9.48371324E+00 -4.97973902E-02  7.50200108E+00
  13   13   13     O    8   --   1.21590403E+02  9.51747646E+00 -4.63747414E-02  7.50345067E+00
  14   14   14     O    8   --   1.20908774E+02  9.54729053E+00  3.81893290E-01  7.51080647E+00
  15   15   15     O    8   --   1.24201785E+02  9.49624965E+00  5.66940867E-01  7.50124439E+00
  16   16   16     O    8   --   1.25490737E+02  9.50425647E+00  1.08391503E+00  7.51423567E+00
  17   17   17     O    8   --   9.76326284E+01  9.57790918E+00  1.40149809E+00  7.57527065E+00
  18   18   18     O    8   --   9.47353600E+01  9.55667917E+00 -2.61855702E-01  7.56012467E+00
  19   19   19     O    8   --   9.17838760E+01  9.57542244E+00 -6.06104259E-01  7.55974093E+00
  20   20   20     O    8   --   9.49693476E+01  9.59891732E+00  1.31269629E+00  7.57339016E+00
  21   21   21     O    8   --   1.15560723E+02  9.51346730E+00  3.06494603E-01  7.49789935E+00
  22   22   22     O    8   --   1.16229991E+02  9.46801465E+00  3.01525845E-01  7.50056037E+00
  23   23   23     O    8   --   1.17512757E+02  9.58180533E+00 -6.99210703E-02  7.50368500E+00
  24   24   24     O    8   --   1.15213161E+02  9.48032116E+00  9.99509078E-01  7.49917233E+00
  25   25   25     O    8   --   1.12278381E+02  9.47420646E+00 -3.60249062E-01  7.49212884E+00
  26   26   26     O    8   --   1.21412466E+02  9.51096521E+00  4.34258238E-01  7.51367444E+00
  27   27   27     O    8   --   1.15996631E+02  9.51577774E+00  1.94242153E+00  7.49655621E+00
  28   28   28     O    8   --   1.24141584E+02  9.54836134E+00  4.70867166E-01  7.51264198E+00
  29   29   29     O    8   --   9.63524572E+01  9.57533737E+00  7.14480441E-01  7.57522335E+00
  30   30   30     O    8   --   9.70021319E+01  9.58328158E+00 -2.42558382E-01  7.55964827E+00
  31   31   31     O    8   --   9.39453173E+01  9.60272276E+00 -4.86826690E-01  7.55958422E+00
  32   32   32     O    8   --   9.66778693E+01  9.57298905E+00  7.42116528E-01  7.57469791E+00
  33   33   33     O    8   --   1.11954499E+02  9.64535879E+00 -1.46472436E-01  7.49334460E+00
  34   34   34     O    8   --   1.21351285E+02  9.48966692E+00 -4.63542524E-01  7.50891892E+00
  35   35   35     O    8   --   1.22614931E+02  9.54637841E+00 -5.42600608E-01  7.51084514E+00
  36   36   36     O    8   --   1.11663497E+02  9.47157881E+00  5.60656265E-01  7.49079948E+00
  37   37   37     P    15  --   2.17765838E+01  1.09449776E+01 -1.34218303E-01  1.30698784E+00
  38   38   38     P    15  --   2.13281289E+01  1.12966122E+01 -8.42771382E-01  1.30084635E+00
  39   39   39     P    15  --   2.15591269E+01  1.11224523E+01  3.93783828E-01  1.30245604E+00
  40   40   40     P    15  --   2.13707048E+01  1.11375928E+01 -9.66093126E-02  1.29845671E+00
  41   41   41     P    15  --   2.17046456E+01  1.11529738E+01 -1.57521180E+00  1.30352365E+00
  42   42   42     P    15  --   2.16777942E+01  1.12289608E+01 -1.61917133E-01  1.30275096E+00
  43   43   43     P    15  --   2.15593586E+01  1.22849130E+01 -1.62075864E+00  1.30140943E+00
  44   44   44     P    15  --   2.14488181E+01  1.13381532E+01  4.06193468E-01  1.29850047E+00
  45   45   45     P    15  --   2.17523331E+01  1.11738239E+01 -1.16128980E+00  1.30211486E+00
  46   46   46     P    15  --   2.13547289E+01  1.12389159E+01  5.75459170E-01  1.29988455E+00
  47   47   47     P    15  --   2.17308467E+01  1.11381819E+01 -7.90436126E-01  1.30672275E+00
  48   48   48     P    15  --   2.14675389E+01  1.11987267E+01  9.72186077E-01  1.30007939E+00
  49   49   49     K    19  --   1.36308243E+02  1.80805677E+01  4.58335166E-02  8.10844327E+00
  50   50   50     K    19  --   1.35177712E+02  1.76068107E+01 -8.52578744E-01  8.10942384E+00
  51   51   51     K    19  --   1.37337485E+02  2.05231542E+01 -2.94042809E+00  8.10617616E+00
  52   52   52     K    19  --   1.38586102E+02  1.80159421E+01 -3.46749608E-01  8.10570202E+00
  53   53   53     Rb   37  --   1.69529305E+02  3.51919411E+01 -5.20077088E-01  8.10747190E+00
  54   54   54     Rb   37  --   1.70618969E+02  3.45562238E+01 -1.83978107E-01  8.10754473E+00
  55   55   55     Rb   37  --   1.73926388E+02  3.55273939E+01  1.36648744E-01  8.10433321E+00
  56   56   56     Rb   37  --   1.71914077E+02  3.47981185E+01 -3.47678891E-01  8.10646436E+00
  57   57   57     Tl   81  --   1.92556038E+02  7.31825001E+01 -1.31935721E-01  1.41618191E+01
  58   58   58     Tl   81  --   1.97550239E+02  8.58597632E+01  9.33053687E-01  1.41594688E+01
  59   59   59     Tl   81  --   1.96021445E+02  7.43117272E+01  8.07998258E-01  1.41545333E+01
  60   60   60     Tl   81  --   1.93499684E+02  7.50974769E+01  5.89154660E-01  1.41567153E+01
------------------------------------------------------------------------------------------------
  Sum                            6.26439616E+03  1.00140679E+03 -3.74000830E-12  4.08000000E+02
```

critic2 took 13.0 s, reading the grids included, with 16 threads (AMD EPYC).

The basins hold 408.000 of the cell's 408 valence electrons, and fill 928.29 of its 928.29 Å³. An atom's charge is the valence count that the calculation gives it, less the electrons N in its basin. Its radius is that of a sphere of the basin's volume.

| Site | Atoms | Fractional position | Valence | N | Charge (e) | Volume (Å³) | Radius (Å) |
| --- | --- | --- | --- | --- | --- | --- | --- |
| Rb1 | 1 | 0.226 0.914 0.662 | 9 | 8.107 | +0.893 | 25.12 | 1.82 |
| Rb2 | 1 | 0.525 0.710 0.835 | 9 | 8.107 | +0.893 | 25.28 | 1.82 |
| K1 | 1 | 0.047 0.359 0.164 | 9 | 8.108 | +0.892 | 20.20 | 1.69 |
| K2 | 1 | 0.533 0.349 0.339 | 9 | 8.109 | +0.891 | 20.03 | 1.68 |
| Rb3 | 1 | 0.188 0.380 0.843 | 9 | 8.104 | +0.896 | 25.77 | 1.83 |
| K3 | 1 | 0.714 0.027 0.156 | 9 | 8.106 | +0.894 | 20.35 | 1.69 |
| Rb4 | 1 | 0.569 0.247 0.660 | 9 | 8.107 | +0.893 | 25.48 | 1.83 |
| K4 | 1 | 0.856 0.047 0.844 | 9 | 8.106 | +0.894 | 20.54 | 1.70 |
| Tl1 | 1 | 0.865 0.684 0.335 | 15 | 14.162 | +0.838 | 28.53 | 1.90 |
| Tl2 | 1 | 0.889 0.585 0.657 | 15 | 14.159 | +0.841 | 29.27 | 1.91 |
| Tl3 | 1 | 0.208 0.017 0.337 | 15 | 14.155 | +0.845 | 29.05 | 1.91 |
| Tl4 | 1 | 0.382 0.688 0.160 | 15 | 14.157 | +0.843 | 28.67 | 1.90 |
| P1 | 1 | 0.329 0.488 0.566 | 5 | 1.307 | +3.693 | 3.23 | 0.92 |
| P2 | 1 | 0.325 0.669 0.428 | 5 | 1.301 | +3.699 | 3.16 | 0.91 |
| P3 | 1 | 0.456 0.112 0.929 | 5 | 1.302 | +3.697 | 3.19 | 0.91 |
| P4 | 1 | 0.550 0.381 0.077 | 5 | 1.298 | +3.702 | 3.17 | 0.91 |
| P5 | 1 | 0.006 0.154 0.569 | 5 | 1.304 | +3.696 | 3.22 | 0.92 |
| P6 | 1 | 0.986 0.340 0.432 | 5 | 1.303 | +3.697 | 3.21 | 0.92 |
| P7 | 1 | 0.121 0.785 0.932 | 5 | 1.301 | +3.699 | 3.19 | 0.91 |
| P8 | 1 | 0.213 0.060 0.070 | 5 | 1.298 | +3.702 | 3.18 | 0.91 |
| P9 | 1 | 0.664 0.827 0.564 | 5 | 1.302 | +3.698 | 3.22 | 0.92 |
| P10 | 1 | 0.668 0.009 0.424 | 5 | 1.300 | +3.700 | 3.16 | 0.91 |
| P11 | 1 | 0.784 0.445 0.936 | 5 | 1.307 | +3.693 | 3.22 | 0.92 |
| P12 | 1 | 0.880 0.721 0.071 | 5 | 1.300 | +3.700 | 3.18 | 0.91 |
| O1 | 1 | 0.695 0.434 0.180 | 6 | 7.503 | -1.503 | 17.54 | 1.61 |
| O2 | 1 | 0.424 0.160 0.827 | 6 | 7.517 | -1.517 | 18.15 | 1.63 |
| O3 | 1 | 0.293 0.552 0.328 | 6 | 7.503 | -1.503 | 17.72 | 1.62 |
| O4 | 1 | 0.264 0.495 0.671 | 6 | 7.508 | -1.508 | 17.81 | 1.62 |
| O5 | 1 | 0.259 0.104 0.964 | 6 | 7.574 | -1.574 | 14.47 | 1.51 |
| O6 | 1 | 0.576 0.225 0.034 | 6 | 7.561 | -1.561 | 14.01 | 1.50 |
| O7 | 1 | 0.207 0.373 0.463 | 6 | 7.557 | -1.557 | 14.29 | 1.51 |
| O8 | 1 | 0.278 0.624 0.534 | 6 | 7.573 | -1.573 | 14.24 | 1.50 |
| O9 | 1 | 0.895 0.465 0.441 | 6 | 7.490 | -1.490 | 16.74 | 1.59 |
| O10 | 1 | 0.546 0.988 0.930 | 6 | 7.510 | -1.510 | 17.91 | 1.62 |
| O11 | 1 | 0.684 0.743 0.069 | 6 | 7.503 | -1.503 | 17.22 | 1.60 |
| O12 | 1 | 0.523 0.467 0.560 | 6 | 7.502 | -1.502 | 17.18 | 1.60 |
| O13 | 1 | 0.358 0.122 0.172 | 6 | 7.503 | -1.503 | 18.02 | 1.63 |
| O14 | 1 | 0.084 0.832 0.830 | 6 | 7.511 | -1.511 | 17.92 | 1.62 |
| O15 | 1 | 0.944 0.230 0.326 | 6 | 7.501 | -1.501 | 18.40 | 1.64 |
| O16 | 1 | 0.942 0.155 0.673 | 6 | 7.514 | -1.514 | 18.60 | 1.64 |
| O17 | 1 | 0.925 0.771 0.967 | 6 | 7.575 | -1.575 | 14.47 | 1.51 |
| O18 | 1 | 0.238 0.902 0.036 | 6 | 7.560 | -1.560 | 14.04 | 1.50 |
| O19 | 1 | 0.887 0.038 0.465 | 6 | 7.560 | -1.560 | 13.60 | 1.48 |
| O20 | 1 | 0.947 0.288 0.537 | 6 | 7.573 | -1.573 | 14.07 | 1.50 |
| O21 | 1 | 0.581 0.135 0.427 | 6 | 7.498 | -1.498 | 17.12 | 1.60 |
| O22 | 1 | 0.216 0.663 0.934 | 6 | 7.501 | -1.501 | 17.22 | 1.60 |
| O23 | 1 | 0.354 0.401 0.079 | 6 | 7.504 | -1.504 | 17.41 | 1.61 |
| O24 | 1 | 0.201 0.136 0.563 | 6 | 7.499 | -1.499 | 17.07 | 1.60 |
| O25 | 1 | 0.024 0.782 0.173 | 6 | 7.492 | -1.492 | 16.64 | 1.58 |
| O26 | 1 | 0.743 0.487 0.831 | 6 | 7.514 | -1.514 | 17.99 | 1.63 |
| O27 | 1 | 0.636 0.899 0.318 | 6 | 7.497 | -1.497 | 17.19 | 1.60 |
| O28 | 1 | 0.601 0.842 0.671 | 6 | 7.513 | -1.513 | 18.40 | 1.64 |
| O29 | 1 | 0.592 0.438 0.976 | 6 | 7.575 | -1.575 | 14.28 | 1.50 |
| O30 | 1 | 0.907 0.564 0.036 | 6 | 7.560 | -1.560 | 14.37 | 1.51 |
| O31 | 1 | 0.544 0.707 0.465 | 6 | 7.560 | -1.560 | 13.92 | 1.49 |
| O32 | 1 | 0.610 0.958 0.524 | 6 | 7.575 | -1.575 | 14.33 | 1.51 |
| O33 | 1 | 0.232 0.792 0.427 | 6 | 7.493 | -1.493 | 16.59 | 1.58 |
| O34 | 1 | 0.877 0.322 0.939 | 6 | 7.509 | -1.509 | 17.98 | 1.63 |
| O35 | 1 | 0.017 0.082 0.069 | 6 | 7.511 | -1.511 | 18.17 | 1.63 |
| O36 | 1 | 0.859 0.804 0.560 | 6 | 7.491 | -1.491 | 16.55 | 1.58 |

For an error bar the charges were found again in r²SCAN with lighter settings: 500 eV, a 2×1×1 mesh, a grid of 90×128×150 points and no rVV10.

```
* Integrated atomic properties
# Integrable properties 1 to 4
# Id   cp   ncp   Name  Z   mult     Volume            Pop             Lap          electrons
  1    1    1      O    8   --   1.17992020E+02  9.44904273E+00 -6.08222383E-01  7.49432749E+00
  2    2    2      O    8   --   1.22056410E+02  9.51420742E+00 -5.67212407E-01  7.50895770E+00
  3    3    3      O    8   --   1.19124979E+02  9.46393004E+00 -2.78242303E+00  7.49304867E+00
  4    4    4      O    8   --   1.19744025E+02  9.44604689E+00 -4.94395520E-01  7.50024124E+00
  5    5    5      O    8   --   9.76001366E+01  9.50646681E+00  1.67006547E+00  7.56759177E+00
  6    6    6      O    8   --   9.47904678E+01  9.65011626E+00  3.79417447E-01  7.55746553E+00
  7    7    7      O    8   --   9.66090276E+01  9.48013527E+00 -4.10943639E-01  7.55230593E+00
  8    8    8      O    8   --   9.62678204E+01  9.96592047E+00  1.65830452E+00  7.56875652E+00
  9    9    9      O    8   --   1.12947127E+02  9.41397068E+00 -7.82828035E-01  7.48366005E+00
  10   10   10     O    8   --   1.20917940E+02  9.45521098E+00 -1.12630796E-01  7.50433095E+00
  11   11   11     O    8   --   1.16199531E+02  9.44236011E+00 -7.57067744E-01  7.49797575E+00
  12   12   12     O    8   --   1.15972764E+02  9.63626524E+00 -1.63853814E-01  7.49613655E+00
  13   13   13     O    8   --   1.21144053E+02  9.45476460E+00 -1.52205783E+00  7.49452204E+00
  14   14   14     O    8   --   1.20489176E+02  9.41055290E+00  6.71345819E-01  7.50280202E+00
  15   15   15     O    8   --   1.23790535E+02  9.51522429E+00 -1.41565074E-01  7.49276515E+00
  16   16   16     O    8   --   1.25119744E+02  9.61942514E+00  1.35169453E-01  7.50692984E+00
  17   17   17     O    8   --   9.75996413E+01  9.58633659E+00  1.57271044E+00  7.56923045E+00
  18   18   18     O    8   --   9.49703446E+01  9.47377554E+00 -4.54945818E-02  7.55704890E+00
  19   19   19     O    8   --   9.19260717E+01  9.67477986E+00  2.25456283E-01  7.55330544E+00
  20   20   20     O    8   --   9.51518939E+01  9.52985363E+00  1.66009206E+00  7.56893552E+00
  21   21   21     O    8   --   1.15604111E+02  9.53783697E+00 -2.68823741E-02  7.49195971E+00
  22   22   22     O    8   --   1.16179706E+02  9.49634159E+00 -7.75248192E-01  7.49457680E+00
  23   23   23     O    8   --   1.17507883E+02  9.56521238E+00  6.91075330E-02  7.49682502E+00
  24   24   24     O    8   --   1.15129594E+02  9.45221628E+00 -6.17116290E-02  7.49252939E+00
  25   25   25     O    8   --   1.11813251E+02  9.76935026E+00 -1.46220847E+00  7.48298806E+00
  26   26   26     O    8   --   1.20921122E+02  9.48199876E+00  6.00980697E-02  7.50526631E+00
  27   27   27     O    8   --   1.15550807E+02  9.51731612E+00 -2.22536321E-01  7.48768771E+00
  28   28   28     O    8   --   1.23649726E+02  9.50213872E+00 -1.97678595E+00  7.50478629E+00
  29   29   29     O    8   --   9.63707873E+01  9.56181366E+00  5.31675982E-01  7.56944141E+00
  30   30   30     O    8   --   9.73478098E+01  9.50030818E+00  4.71555945E-02  7.55653254E+00
  31   31   31     O    8   --   9.40817048E+01  9.54475536E+00  5.67033905E-01  7.55447518E+00
  32   32   32     O    8   --   9.69086281E+01  9.53585593E+00  7.71379929E-01  7.57041131E+00
  33   33   33     O    8   --   1.12024171E+02  9.50527161E+00  3.44579406E-01  7.48704725E+00
  34   34   34     O    8   --   1.21372072E+02  9.57634518E+00  2.48251147E-01  7.50337131E+00
  35   35   35     O    8   --   1.22636723E+02  9.42028280E+00 -4.54898219E-01  7.50551661E+00
  36   36   36     O    8   --   1.11648046E+02  9.58810794E+00 -1.96363622E+00  7.48541388E+00
  37   37   37     P    15  --   2.20199083E+01  1.08082376E+01  7.14162553E-01  1.32549924E+00
  38   38   38     P    15  --   2.17089476E+01  1.09806878E+01 -1.40203633E+00  1.32350619E+00
  39   39   39     P    15  --   2.18605620E+01  1.11807040E+01 -2.83832002E-01  1.32259454E+00
  40   40   40     P    15  --   2.16994164E+01  1.07665856E+01 -4.58823174E-01  1.31946006E+00
  41   41   41     P    15  --   2.19541151E+01  1.06549869E+01 -5.40142690E-01  1.32244975E+00
  42   42   42     P    15  --   2.20371823E+01  1.09849216E+01 -8.91366125E-01  1.32375882E+00
  43   43   43     P    15  --   2.18640085E+01  1.12045553E+01 -1.21878934E+00  1.32150147E+00
  44   44   44     P    15  --   2.17431903E+01  1.08069571E+01  2.05113982E-01  1.31818348E+00
  45   45   45     P    15  --   2.19988477E+01  1.16000228E+01  3.28938711E+00  1.31967831E+00
  46   46   46     P    15  --   2.17318646E+01  1.10665149E+01 -1.31747964E+00  1.32262877E+00
  47   47   47     P    15  --   2.20347390E+01  1.08084648E+01 -1.66248860E-01  1.32657072E+00
  48   48   48     P    15  --   2.17608677E+01  1.08134363E+01  2.97852406E-01  1.32002194E+00
  49   49   49     K    19  --   1.36413825E+02  1.76068279E+01  1.66506658E-01  8.10760150E+00
  50   50   50     K    19  --   1.35224489E+02  1.86969554E+01  1.29059361E+00  8.10831139E+00
  51   51   51     K    19  --   1.37451643E+02  1.72925561E+01  1.20251838E-01  8.10521488E+00
  52   52   52     K    19  --   1.38687089E+02  1.79223718E+01  2.75021599E-01  8.10490781E+00
  53   53   53     Rb   37  --   1.69548832E+02  3.47724403E+01 -4.03356960E-01  8.10661361E+00
  54   54   54     Rb   37  --   1.70730304E+02  3.56444012E+01  8.66297410E-01  8.10693511E+00
  55   55   55     Rb   37  --   1.73961011E+02  3.44957265E+01  8.18750895E-02  8.10369870E+00
  56   56   56     Rb   37  --   1.71930874E+02  3.46738778E+01 -7.24684692E-01  8.10580591E+00
  57   57   57     Tl   81  --   1.92306736E+02  7.37606614E+01  1.88042202E+00  1.41597440E+01
  58   58   58     Tl   81  --   1.97367401E+02  7.64690746E+01 -4.21519666E-02  1.41579267E+01
  59   59   59     Tl   81  --   1.95842350E+02  7.36688179E+01  6.32936387E-01  1.41530847E+01
  60   60   60     Tl   81  --   1.93358108E+02  7.74128341E+01  2.34925028E+00  1.41551407E+01
------------------------------------------------------------------------------------------------
  Sum                            6.26439616E+03  9.87336157E+02 -4.13136192E-12  4.08000005E+02
```

critic2 took 7.7 s, reading the grids included, with 16 threads (AMD EPYC).

Then they were found with those settings in the hybrid HSE06.

```
       N       E                     dE             d eps       ncg     rms          rms(c)
DAV:   1    -0.501294941273E+03   -0.50129E+03   -0.52847E+00  1120   0.844E+00    0.713E+00
DAV:   2    -0.501353163856E+03   -0.58223E-01   -0.49402E-01  1616   0.291E+00    0.791E+00
DAV:   3    -0.501352210394E+03    0.95346E-03   -0.75580E-02  1656   0.104E+00    0.702E+00
DAV:   4    -0.501351028815E+03    0.11816E-02   -0.17633E-02  1216   0.480E-01    0.556E+00
DAV:   5    -0.501349933152E+03    0.10957E-02   -0.50064E-03   640   0.267E-01    0.445E+00
DAV:   6    -0.501349205141E+03    0.72801E-03   -0.26102E-03   640   0.229E-01    0.344E+00
DAV:   7    -0.501348815239E+03    0.38990E-03   -0.17438E-03   608   0.224E-01    0.265E+00
DAV:   8    -0.501348626264E+03    0.18898E-03   -0.11895E-03   544   0.211E-01    0.198E+00
DAV:   9    -0.501348568848E+03    0.57416E-04   -0.10058E-03   520   0.197E-01    0.148E+00
DAV:  10    -0.501348575977E+03   -0.71292E-05   -0.84293E-04   520   0.176E-01    0.110E+00
DAV:  11    -0.501348606893E+03   -0.30916E-04   -0.67204E-04   520   0.165E-01    0.818E-01
DAV:  12    -0.501348644562E+03   -0.37668E-04   -0.53662E-04   496   0.140E-01    0.607E-01
DAV:  13    -0.501348678675E+03   -0.34114E-04   -0.40686E-04   496   0.130E-01    0.449E-01
DAV:  14    -0.501348707359E+03   -0.28683E-04   -0.31487E-04   496   0.107E-01
   1 F= -.50134871E+03 E0= -.50134871E+03  d E =-.258052E-22
```

```
* Integrated atomic properties
# Integrable properties 1 to 4
# Id   cp   ncp   Name  Z   mult     Volume            Pop             Lap          electrons
  1    1    1      O    8   --   1.18043707E+02  9.45125271E+00 -6.64506511E-01  7.49649354E+00
  2    2    2      O    8   --   1.21956565E+02  9.51363294E+00 -5.66164462E-01  7.50762636E+00
  3    3    3      O    8   --   1.19242293E+02  9.46688154E+00 -2.60278213E+00  7.49610890E+00
  4    4    4      O    8   --   1.19817775E+02  9.44842733E+00 -4.14605021E-01  7.50262997E+00
  5    5    5      O    8   --   9.75495239E+01  9.50232060E+00  1.65332202E+00  7.56297933E+00
  6    6    6      O    8   --   9.47298301E+01  9.64571684E+00  3.78542999E-01  7.55270839E+00
  7    7    7      O    8   --   9.65985684E+01  9.47623332E+00 -3.83776169E-01  7.54863266E+00
  8    8    8      O    8   --   9.62596297E+01  9.96183155E+00  1.61764848E+00  7.56511106E+00
  9    9    9      O    8   --   1.13150592E+02  9.41823385E+00 -7.95516807E-01  7.48832116E+00
  10   10   10     O    8   --   1.20834264E+02  9.45457869E+00 -6.09714605E-02  7.50302016E+00
  11   11   11     O    8   --   1.16264913E+02  9.44484993E+00 -7.83993989E-01  7.50023693E+00
  12   12   12     O    8   --   1.16037422E+02  9.63823152E+00 -2.13970823E-01  7.49838936E+00
  13   13   13     O    8   --   1.21192852E+02  9.45692718E+00 -1.46706991E+00  7.49631597E+00
  14   14   14     O    8   --   1.20515275E+02  9.41264042E+00  6.61100125E-01  7.50444388E+00
  15   15   15     O    8   --   1.23847091E+02  9.51759509E+00 -1.65411873E-01  7.49504852E+00
  16   16   16     O    8   --   1.25057100E+02  9.61961926E+00  1.46010406E-01  7.50658477E+00
  17   17   17     O    8   --   9.75550262E+01  9.58227876E+00  1.53029317E+00  7.56493055E+00
  18   18   18     O    8   --   9.50062096E+01  9.47046628E+00 -1.77977632E-02  7.55372752E+00
  19   19   19     O    8   --   9.19730594E+01  9.67152434E+00  2.56839653E-01  7.55037963E+00
  20   20   20     O    8   --   9.51701754E+01  9.52641127E+00  1.63847288E+00  7.56563164E+00
  21   21   21     O    8   --   1.15693610E+02  9.54049737E+00 -2.72699658E-02  7.49441673E+00
  22   22   22     O    8   --   1.16268825E+02  9.49864207E+00 -7.78098842E-01  7.49684722E+00
  23   23   23     O    8   --   1.17588006E+02  9.56768528E+00  4.89583898E-02  7.49885735E+00
  24   24   24     O    8   --   1.15216465E+02  9.45453683E+00 -7.23107634E-02  7.49476454E+00
  25   25   25     O    8   --   1.12139528E+02  9.77602049E+00 -1.39340682E+00  7.49011110E+00
  26   26   26     O    8   --   1.20951871E+02  9.48328379E+00  2.29915911E-02  7.50637918E+00
  27   27   27     O    8   --   1.15781614E+02  9.52240889E+00 -2.49441490E-01  7.49316795E+00
  28   28   28     O    8   --   1.23621362E+02  9.50303554E+00 -1.92998770E+00  7.50542237E+00
  29   29   29     O    8   --   9.63342019E+01  9.55756744E+00  5.07254097E-01  7.56504299E+00
  30   30   30     O    8   --   9.73456540E+01  9.49651922E+00  4.45730500E-02  7.55271230E+00
  31   31   31     O    8   --   9.41201313E+01  9.54161825E+00  5.82731938E-01  7.55169371E+00
  32   32   32     O    8   --   9.68676705E+01  9.53176324E+00  7.74041991E-01  7.56636983E+00
  33   33   33     O    8   --   1.12255221E+02  9.50994951E+00  3.40944557E-01  7.49217077E+00
  34   34   34     O    8   --   1.21277818E+02  9.57609181E+00  2.43730621E-01  7.50214261E+00
  35   35   35     O    8   --   1.22556024E+02  9.42038427E+00 -4.67293704E-01  7.50474364E+00
  36   36   36     O    8   --   1.11866977E+02  9.59290367E+00 -1.94686013E+00  7.49057019E+00
  37   37   37     P    15  --   2.19929942E+01  1.08170867E+01  7.02045496E-01  1.33436769E+00
  38   38   38     P    15  --   2.17040635E+01  1.09903173E+01 -1.39733984E+00  1.33308145E+00
  39   39   39     P    15  --   2.18512022E+01  1.11901787E+01 -3.17495249E-01  1.33196241E+00
  40   40   40     P    15  --   2.16847745E+01  1.07759299E+01 -4.32572276E-01  1.32872121E+00
  41   41   41     P    15  --   2.19309899E+01  1.06639903E+01 -5.38770696E-01  1.33147192E+00
  42   42   42     P    15  --   2.20079574E+01  1.09940868E+01 -8.82824554E-01  1.33290393E+00
  43   43   43     P    15  --   2.18597626E+01  1.12143853E+01 -1.22158817E+00  1.33126564E+00
  44   44   44     P    15  --   2.17232891E+01  1.08160697E+01  2.23646277E-01  1.32727520E+00
  45   45   45     P    15  --   2.19825205E+01  1.16093178E+01  3.27907559E+00  1.32900336E+00
  46   46   46     P    15  --   2.17235762E+01  1.10761190E+01 -1.31380502E+00  1.33216861E+00
  47   47   47     P    15  --   2.20173133E+01  1.08176528E+01 -1.64589776E-01  1.33575555E+00
  48   48   48     P    15  --   2.17429838E+01  1.08229039E+01  3.07405067E-01  1.32936592E+00
  49   49   49     K    19  --   1.36661347E+02  1.76040909E+01  1.74304721E-01  8.10509006E+00
  50   50   50     K    19  --   1.35457272E+02  1.86941785E+01  1.30843822E+00  8.10607977E+00
  51   51   51     K    19  --   1.37711260E+02  1.72898375E+01  1.14495137E-01  8.10258153E+00
  52   52   52     K    19  --   1.38941701E+02  1.79195522E+01  2.37442107E-01  8.10173763E+00
  53   53   53     Rb   37  --   1.69696308E+02  3.47693246E+01 -3.91586008E-01  8.10363740E+00
  54   54   54     Rb   37  --   1.70884817E+02  3.56414493E+01  8.14963856E-01  8.10416261E+00
  55   55   55     Rb   37  --   1.74149856E+02  3.44928865E+01  8.64449452E-02  8.10038753E+00
  56   56   56     Rb   37  --   1.72096405E+02  3.46708185E+01 -6.42096887E-01  8.10266031E+00
  57   57   57     Tl   81  --   1.91573785E+02  7.37362324E+01  1.80857576E+00  1.41364665E+01
  58   58   58     Tl   81  --   1.96615842E+02  7.64438492E+01 -1.06951414E-01  1.41339537E+01
  59   59   59     Tl   81  --   1.95082330E+02  7.36442273E+01  5.59665488E-01  1.41293615E+01
  60   60   60     Tl   81  --   1.92616962E+02  7.73885864E+01  2.34689758E+00  1.41318104E+01
------------------------------------------------------------------------------------------------
  Sum                            6.26439616E+03  9.87335633E+02  5.15143483E-13  4.08000005E+02
```

The error bar is the root of the sum of the squares of the two changes in each element's mean. It covers the settings and the choice between these two functionals, and not the choice of how to divide space.

| Element | First run (e) | Lighter settings (e) | HSE06 (e) | ± |
| --- | --- | --- | --- | --- |
| Rb | +0.894 | +0.894 | +0.897 | 0.003 |
| K | +0.893 | +0.893 | +0.896 | 0.003 |
| Tl | +0.842 | +0.844 | +0.867 | 0.024 |
| P | +3.698 | +3.678 | +3.669 | 0.022 |
| O | -1.525 | -1.518 | -1.518 | 0.006 |

Hirshfeld's rule divides space otherwise. It shares the density at each point among the atoms in proportion to their free, neutral densities, and usually gives smaller charges. Here it was applied to the smooth valence density of the first run.

```
* Integrated atomic properties
# Integrable properties 1 to 4
# Id   cp   ncp   Name  Z   mult     Volume            Pop             Lap          electrons
  1    1    1      O    8   --   7.03367495E+01  8.34111122E+00 -2.36530219E+00  6.31667086E+00
  2    2    2      O    8   --   7.13518821E+01  8.41875815E+00 -2.40363171E+00  6.31899862E+00
  3    3    3      O    8   --   7.13522300E+01  8.35825717E+00 -2.33202099E+00  6.32001450E+00
  4    4    4      O    8   --   7.08144438E+01  8.31389225E+00 -2.37021747E+00  6.31707420E+00
  5    5    5      O    8   --   5.69942130E+01  8.18506015E+00 -3.03072433E+00  6.14940551E+00
  6    6    6      O    8   --   5.61196516E+01  8.14646325E+00 -3.03268189E+00  6.14671626E+00
  7    7    7      O    8   --   5.73253360E+01  8.19900644E+00 -3.00979453E+00  6.15420417E+00
  8    8    8      O    8   --   5.72584108E+01  8.16838929E+00 -2.98547940E+00  6.16196356E+00
  9    9    9      O    8   --   6.76745675E+01  8.30883077E+00 -2.37998431E+00  6.30258173E+00
  10   10   10     O    8   --   7.15188966E+01  8.34323095E+00 -2.37037057E+00  6.31836232E+00
  11   11   11     O    8   --   6.97627947E+01  8.32338915E+00 -2.34944176E+00  6.31544801E+00
  12   12   12     O    8   --   6.94438345E+01  8.30668922E+00 -2.36465096E+00  6.31428039E+00
  13   13   13     O    8   --   7.13022663E+01  8.33738512E+00 -2.36427084E+00  6.31309178E+00
  14   14   14     O    8   --   7.07691394E+01  8.36432774E+00 -2.37350093E+00  6.31722390E+00
  15   15   15     O    8   --   7.24249020E+01  8.31471147E+00 -2.35992052E+00  6.30940892E+00
  16   16   16     O    8   --   7.28168814E+01  8.31879134E+00 -2.38272645E+00  6.31846497E+00
  17   17   17     O    8   --   5.72880135E+01  8.17090437E+00 -3.00415645E+00  6.15601016E+00
  18   18   18     O    8   --   5.65530636E+01  8.16401862E+00 -2.99757775E+00  6.15515479E+00
  19   19   19     O    8   --   5.55993323E+01  8.18416414E+00 -3.01041232E+00  6.15598218E+00
  20   20   20     O    8   --   5.61783431E+01  8.19160012E+00 -3.01815763E+00  6.15385635E+00
  21   21   21     O    8   --   6.97383455E+01  8.33874592E+00 -2.35437134E+00  6.31252769E+00
  22   22   22     O    8   --   6.98115774E+01  8.29704590E+00 -2.34894463E+00  6.31876553E+00
  23   23   23     O    8   --   7.02713303E+01  8.40032724E+00 -2.37037909E+00  6.31158072E+00
  24   24   24     O    8   --   6.92377043E+01  8.30616268E+00 -2.36020670E+00  6.31416649E+00
  25   25   25     O    8   --   6.73159096E+01  8.30011433E+00 -2.37369364E+00  6.30692252E+00
  26   26   26     O    8   --   7.08994421E+01  8.32785912E+00 -2.38062429E+00  6.31980734E+00
  27   27   27     O    8   --   6.93231348E+01  8.34383500E+00 -2.35283191E+00  6.31368371E+00
  28   28   28     O    8   --   7.21833225E+01  8.36577797E+00 -2.36913610E+00  6.31953790E+00
  29   29   29     O    8   --   5.69998852E+01  8.16828733E+00 -3.01387100E+00  6.15606963E+00
  30   30   30     O    8   --   5.77725197E+01  8.19409655E+00 -3.00047110E+00  6.15842075E+00
  31   31   31     O    8   --   5.64851959E+01  8.21502409E+00 -3.00566944E+00  6.15948011E+00
  32   32   32     O    8   --   5.71056270E+01  8.16835805E+00 -3.00324609E+00  6.15789733E+00
  33   33   33     O    8   --   6.80800853E+01  8.47478586E+00 -2.37519360E+00  6.31163656E+00
  34   34   34     O    8   --   7.16859855E+01  8.30791149E+00 -2.36113816E+00  6.31683477E+00
  35   35   35     O    8   --   7.23359218E+01  8.36502092E+00 -2.34989869E+00  6.31914327E+00
  36   36   36     O    8   --   6.75402271E+01  8.29914366E+00 -2.36383066E+00  6.30731959E+00
  37   37   37     P    15  --   1.07025564E+02  1.41744973E+01  5.84545731E+00  4.57386712E+00
  38   38   38     P    15  --   1.05788578E+02  1.45392043E+01  5.89462890E+00  4.57929338E+00
  39   39   39     P    15  --   1.06925437E+02  1.43472421E+01  5.82190145E+00  4.56623889E+00
  40   40   40     P    15  --   1.05894998E+02  1.43716081E+01  5.84113347E+00  4.56989670E+00
  41   41   41     P    15  --   1.06333752E+02  1.43849420E+01  5.84055047E+00  4.57292457E+00
  42   42   42     P    15  --   1.06728895E+02  1.44559127E+01  5.85355722E+00  4.56631513E+00
  43   43   43     P    15  --   1.06735859E+02  1.55149230E+01  5.81273697E+00  4.56835697E+00
  44   44   44     P    15  --   1.07060741E+02  1.45694128E+01  5.82341670E+00  4.56730566E+00
  45   45   45     P    15  --   1.06461614E+02  1.44030617E+01  5.84028696E+00  4.56786170E+00
  46   46   46     P    15  --   1.05693525E+02  1.44800985E+01  5.87811581E+00  4.57754434E+00
  47   47   47     P    15  --   1.08315274E+02  1.43644834E+01  5.82735046E+00  4.57113376E+00
  48   48   48     P    15  --   1.06396004E+02  1.44405521E+01  5.86183334E+00  4.57840502E+00
  49   49   49     K    19  --   1.96948883E+02  1.86835699E+01  2.11099122E+00  8.70236245E+00
  50   50   50     K    19  --   1.94940455E+02  1.82157396E+01  2.13930456E+00  8.70879983E+00
  51   51   51     K    19  --   1.98266286E+02  2.11282853E+01  2.10984194E+00  8.70201126E+00
  52   52   52     K    19  --   1.99205634E+02  1.85958310E+01  2.00851619E+00  8.67733423E+00
  53   53   53     Rb   37  --   2.24356999E+02  3.57766439E+01  2.16761751E+00  8.68489231E+00
  54   54   54     Rb   37  --   2.26520449E+02  3.51404923E+01  2.15606052E+00  8.68463718E+00
  55   55   55     Rb   37  --   2.29794928E+02  3.61024243E+01  2.12010174E+00  8.67253761E+00
  56   56   56     Rb   37  --   2.27235384E+02  3.53751625E+01  2.13803004E+00  8.67703522E+00
  57   57   57     Tl   81  --   2.27390258E+02  7.35881804E+01  1.51103342E+00  1.45717407E+01
  58   58   58     Tl   81  --   2.30955143E+02  8.62297900E+01  1.36861004E+00  1.45360179E+01
  59   59   59     Tl   81  --   2.30605728E+02  7.46971467E+01  1.43933865E+00  1.45450087E+01
  60   60   60     Tl   81  --   2.29144609E+02  7.54961129E+01  1.47811462E+00  1.45597720E+01
------------------------------------------------------------------------------------------------
  Sum                            6.26439616E+03  1.00140679E+03  1.99853467E-11  4.08000000E+02
```

critic2 took 27.2 s, reading the grids included, with 16 threads (AMD EPYC).

| Element | Valence | Mean N | Hirshfeld charge (e) | Bader charge (e) |
| --- | --- | --- | --- | --- |
| Rb | 9 | 8.680 | +0.320 | +0.894 |
| K | 9 | 8.698 | +0.302 | +0.893 |
| Tl | 15 | 14.553 | +0.447 | +0.842 |
| P | 5 | 4.572 | +0.428 | +3.698 |
| O | 6 | 6.262 | -0.262 | -1.525 |

The nominal charges are oxidation states that were assumed with the composition, and not calculated, so they need not be this structure's. Against them the mean Bader charges are Rb +0.89 for +1 (89%), K +0.89 for +1 (89%), Tl +0.84 for +1 (84%), P +3.70 for +5 (74%) and O -1.52 for -2 (76%).

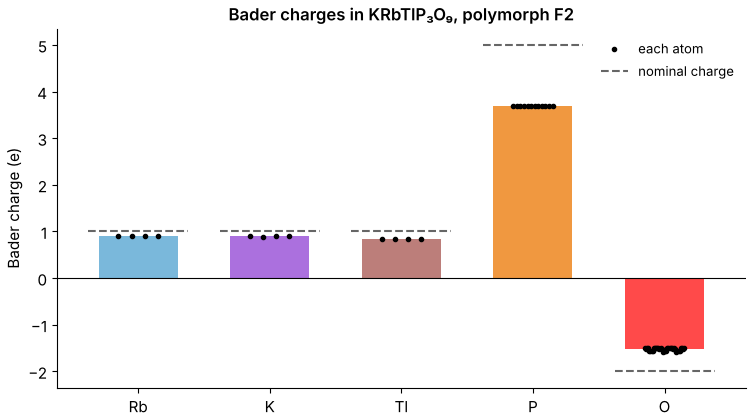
Ordering F2-895 (P1). The Bader charge of each atom (dots) and each element's mean (bars), with the assumed nominal charges (dashed).

Neighbours are pairs with no third atom in the sphere that they span, and within 1.2 times either atom's nearest distance, with each distance scaled by the two covalent radii. A contact with under a fifth of the density of the densest one between the same elements is left out, as is one whose line dips twice. Along each pair's straight line the density of all electrons was interpolated, and its least value found. That lies close to the bond critical point of an unbent bond. It is low where closed shells touch, and higher where electrons are shared. Its place divides the distance into two radii.

| Pair | Distance (Å) | In the cell | Least density (e/Å³) | First radius (Å) | Second radius (Å) |
| --- | --- | --- | --- | --- | --- |
| P3–O2 | 1.485 | 1 | 1.702 | 0.61 | 0.88 |
| P3–O10 | 1.485 | 1 | 1.704 | 0.61 | 0.88 |
| P12–O11 | 1.485 | 1 | 1.703 | 0.61 | 0.88 |
| P2–O3 | 1.486 | 1 | 1.700 | 0.61 | 0.88 |
| P4–O1 | 1.486 | 1 | 1.700 | 0.61 | 0.88 |
| P6–O15 | 1.486 | 1 | 1.700 | 0.61 | 0.88 |
| P8–O35 | 1.486 | 1 | 1.699 | 0.61 | 0.88 |
| P9–O28 | 1.486 | 1 | 1.704 | 0.61 | 0.88 |
| P10–O21 | 1.486 | 1 | 1.701 | 0.61 | 0.88 |
| P11–O26 | 1.486 | 1 | 1.700 | 0.61 | 0.88 |
| P11–O34 | 1.486 | 1 | 1.702 | 0.61 | 0.88 |
| P1–O12 | 1.487 | 1 | 1.698 | 0.61 | 0.88 |
| P1–O4 | 1.487 | 1 | 1.697 | 0.61 | 0.88 |
| P5–O24 | 1.487 | 1 | 1.697 | 0.61 | 0.88 |
| P7–O14 | 1.487 | 1 | 1.696 | 0.61 | 0.88 |
| P7–O22 | 1.487 | 1 | 1.697 | 0.61 | 0.88 |
| P10–O27 | 1.487 | 1 | 1.699 | 0.61 | 0.88 |
| P2–O33 | 1.488 | 1 | 1.693 | 0.61 | 0.88 |
| P4–O23 | 1.488 | 1 | 1.694 | 0.61 | 0.88 |
| P5–O16 | 1.488 | 1 | 1.690 | 0.61 | 0.88 |
| P8–O13 | 1.488 | 1 | 1.694 | 0.61 | 0.88 |
| P12–O25 | 1.488 | 1 | 1.693 | 0.61 | 0.88 |
| P6–O9 | 1.490 | 1 | 1.685 | 0.61 | 0.88 |
| P9–O36 | 1.490 | 1 | 1.688 | 0.61 | 0.88 |
| P10–O19 | 1.610 | 1 | 1.242 | 0.64 | 0.97 |
| P4–O6 | 1.611 | 1 | 1.239 | 0.64 | 0.97 |
| P3–O6 | 1.612 | 1 | 1.237 | 0.64 | 0.97 |
| P5–O20 | 1.612 | 1 | 1.241 | 0.64 | 0.97 |
| P2–O31 | 1.613 | 1 | 1.233 | 0.65 | 0.97 |
| P7–O17 | 1.613 | 1 | 1.237 | 0.65 | 0.97 |
| P9–O32 | 1.613 | 1 | 1.237 | 0.65 | 0.97 |
| P5–O19 | 1.614 | 1 | 1.231 | 0.65 | 0.97 |
| P6–O7 | 1.614 | 1 | 1.235 | 0.65 | 0.97 |
| P8–O18 | 1.615 | 1 | 1.231 | 0.65 | 0.97 |
| P3–O5 | 1.616 | 1 | 1.229 | 0.65 | 0.97 |
| P7–O18 | 1.616 | 1 | 1.229 | 0.65 | 0.97 |
| P9–O31 | 1.616 | 1 | 1.225 | 0.65 | 0.97 |
| P11–O29 | 1.616 | 1 | 1.230 | 0.65 | 0.97 |
| P12–O30 | 1.616 | 1 | 1.229 | 0.65 | 0.97 |
| P1–O8 | 1.617 | 1 | 1.230 | 0.65 | 0.97 |
| P1–O7 | 1.617 | 1 | 1.225 | 0.65 | 0.97 |
| P12–O17 | 1.618 | 1 | 1.221 | 0.65 | 0.97 |
| P4–O29 | 1.619 | 1 | 1.220 | 0.65 | 0.97 |
| P10–O32 | 1.620 | 1 | 1.214 | 0.65 | 0.97 |
| P6–O20 | 1.621 | 1 | 1.213 | 0.65 | 0.97 |
| P11–O30 | 1.621 | 1 | 1.215 | 0.65 | 0.97 |
| P2–O8 | 1.622 | 1 | 1.218 | 0.65 | 0.97 |
| P8–O5 | 1.622 | 1 | 1.215 | 0.65 | 0.97 |
| Tl2–O9 | 2.705 | 1 | 0.184 | 1.43 | 1.27 |
| Tl1–O36 | 2.812 | 1 | 0.150 | 1.49 | 1.32 |
| Tl4–O11 | 2.812 | 1 | 0.139 | 1.52 | 1.29 |
| Tl1–O33 | 2.813 | 1 | 0.151 | 1.49 | 1.32 |
| Tl3–O24 | 2.820 | 1 | 0.148 | 1.49 | 1.33 |
| Tl4–O22 | 2.833 | 1 | 0.144 | 1.50 | 1.33 |
| Tl3–O33 | 2.858 | 1 | 0.126 | 1.54 | 1.31 |
| Tl3–O25 | 2.863 | 1 | 0.126 | 1.55 | 1.32 |
| Tl3–O21 | 2.874 | 1 | 0.137 | 1.52 | 1.35 |
| Tl4–O27 | 2.881 | 1 | 0.121 | 1.56 | 1.33 |
| Tl4–O23 | 2.887 | 1 | 0.133 | 1.53 | 1.36 |
| Tl4–O25 | 2.907 | 1 | 0.124 | 1.57 | 1.34 |
| Tl4–O3 | 2.997 | 1 | 0.108 | 1.62 | 1.38 |
| Tl4–O18 | 3.155 | 1 | 0.071 | 1.70 | 1.45 |
| Rb2–O10 | 2.818 | 1 | 0.113 | 1.49 | 1.32 |
| Rb4–O24 | 2.839 | 1 | 0.107 | 1.50 | 1.33 |
| Rb1–O36 | 2.844 | 1 | 0.106 | 1.51 | 1.34 |
| Rb1–O14 | 2.844 | 1 | 0.107 | 1.51 | 1.34 |
| Rb3–O22 | 2.857 | 1 | 0.103 | 1.51 | 1.34 |
| Rb4–O2 | 2.865 | 1 | 0.102 | 1.52 | 1.35 |
| Rb3–O4 | 2.874 | 1 | 0.099 | 1.52 | 1.35 |
| Rb2–O26 | 2.891 | 1 | 0.103 | 1.53 | 1.36 |
| Rb2–O28 | 2.897 | 1 | 0.095 | 1.54 | 1.36 |
| Rb4–O12 | 2.898 | 1 | 0.104 | 1.54 | 1.36 |
| Rb1–O24 | 2.903 | 1 | 0.105 | 1.54 | 1.36 |
| Rb2–O22 | 2.906 | 1 | 0.102 | 1.54 | 1.37 |
| Rb4–O21 | 2.906 | 1 | 0.101 | 1.54 | 1.37 |
| Rb4–O26 | 2.907 | 1 | 0.102 | 1.54 | 1.37 |
| Rb2–O11 | 2.910 | 1 | 0.100 | 1.54 | 1.37 |
| Rb1–O28 | 2.916 | 1 | 0.099 | 1.55 | 1.37 |
| Rb1–O33 | 2.925 | 1 | 0.097 | 1.55 | 1.37 |
| Rb3–O34 | 2.927 | 1 | 0.100 | 1.52 | 1.40 |
| Rb3–O2 | 2.943 | 1 | 0.093 | 1.56 | 1.38 |
| Rb2–O4 | 2.961 | 1 | 0.092 | 1.57 | 1.39 |
| Rb3–O23 | 2.961 | 1 | 0.091 | 1.57 | 1.39 |
| Rb1–O2 | 2.969 | 1 | 0.091 | 1.57 | 1.40 |
| Rb4–O16 | 2.970 | 1 | 0.089 | 1.57 | 1.40 |
| Rb3–O16 | 2.996 | 1 | 0.085 | 1.59 | 1.41 |
| Rb2–O17 | 3.080 | 1 | 0.064 | 1.63 | 1.45 |
| Rb3–O29 | 3.104 | 1 | 0.061 | 1.65 | 1.46 |
| Rb1–O8 | 3.108 | 1 | 0.061 | 1.65 | 1.46 |
| Rb4–O32 | 3.117 | 1 | 0.060 | 1.65 | 1.46 |
| K2–O21 | 2.744 | 1 | 0.100 | 1.40 | 1.34 |
| K1–O23 | 2.768 | 1 | 0.094 | 1.41 | 1.36 |
| K2–O12 | 2.769 | 1 | 0.102 | 1.41 | 1.36 |
| K4–O34 | 2.787 | 1 | 0.091 | 1.42 | 1.37 |
| K1–O3 | 2.788 | 1 | 0.090 | 1.42 | 1.37 |
| K3–O35 | 2.794 | 1 | 0.089 | 1.42 | 1.37 |
| K1–O1 | 2.798 | 1 | 0.095 | 1.43 | 1.37 |
| K2–O13 | 2.801 | 1 | 0.088 | 1.43 | 1.37 |
| K4–O35 | 2.803 | 1 | 0.096 | 1.43 | 1.37 |
| K1–O34 | 2.807 | 1 | 0.095 | 1.43 | 1.38 |
| K1–O35 | 2.807 | 1 | 0.097 | 1.43 | 1.38 |
| K3–O10 | 2.820 | 1 | 0.093 | 1.44 | 1.38 |
| K3–O15 | 2.821 | 1 | 0.083 | 1.44 | 1.38 |
| K2–O9 | 2.825 | 1 | 0.093 | 1.44 | 1.38 |
| K4–O16 | 2.837 | 1 | 0.080 | 1.45 | 1.39 |
| K4–O10 | 2.842 | 1 | 0.090 | 1.42 | 1.42 |
| K2–O1 | 2.844 | 1 | 0.089 | 1.45 | 1.39 |
| K2–O3 | 2.849 | 1 | 0.085 | 1.45 | 1.40 |
| K3–O11 | 2.856 | 1 | 0.086 | 1.43 | 1.43 |
| K3–O27 | 2.856 | 1 | 0.085 | 1.46 | 1.40 |
| K4–O14 | 2.861 | 1 | 0.084 | 1.46 | 1.40 |
| K3–O13 | 2.901 | 1 | 0.076 | 1.48 | 1.42 |
| K1–O15 | 2.928 | 1 | 0.073 | 1.46 | 1.46 |
| K4–O28 | 2.936 | 1 | 0.071 | 1.47 | 1.47 |
| K3–O6 | 2.990 | 1 | 0.058 | 1.52 | 1.47 |
| K1–O30 | 3.097 | 1 | 0.046 | 1.58 | 1.52 |
| Tl1–Tl4 | 3.863 | 1 | 0.041 | 1.93 | 1.93 |
| Tl3–Tl4 | 3.997 | 1 | 0.031 | 2.00 | 2.00 |
| Rb2–Tl2 | 3.907 | 1 | 0.026 | 1.88 | 2.03 |
| Rb3–Tl2 | 4.019 | 1 | 0.021 | 1.93 | 2.09 |
| K1–Tl1 | 3.961 | 1 | 0.018 | 1.82 | 2.14 |
| K3–Tl3 | 3.973 | 1 | 0.017 | 1.79 | 2.19 |
| Rb1–Rb2 | 3.905 | 1 | 0.017 | 1.95 | 1.95 |
| Rb3–Rb4 | 4.066 | 1 | 0.013 | 2.03 | 2.03 |
| K4–Rb4 | 3.913 | 1 | 0.012 | 1.88 | 2.03 |
| K4–Rb1 | 3.999 | 1 | 0.012 | 1.92 | 2.08 |
| K1–K2 | 3.897 | 1 | 0.011 | 1.95 | 1.95 |
| K2–K3 | 4.002 | 1 | 0.010 | 2.00 | 2.00 |

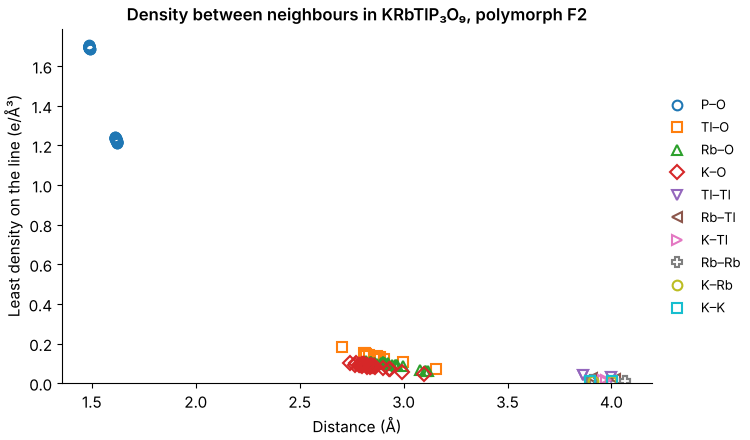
Ordering F2-895 (P1). The least electron density on the straight line between each pair of neighbours, against their distance.

This is the density in e/Å³ along the densest contact of each pair of elements, against the share of the way from the first atom to the second.

| Share | P–O, 1.49 Å | Tl–O, 2.71 Å | Rb–O, 2.82 Å | K–O, 2.77 Å | Tl–Tl, 3.86 Å | Rb–Tl, 3.91 Å | K–Tl, 3.96 Å | Rb–Rb, 3.91 Å | K–Rb, 3.91 Å | K–K, 3.90 Å |
| --- | --- | --- | --- | --- | --- | --- | --- | --- | --- | --- |
| 0.15 | 47 | 24.3 | 10.1 | 4.69 | 8.39 | 3.05 | 2.9 | 3.06 | 2.98 | 3 |
| 0.20 | 19.2 | 10.7 | 3.36 | 3.3 | 2.56 | 1.52 | 1.24 | 1.52 | 1.3 | 1.32 |
| 0.25 | 7.53 | 4.61 | 1.99 | 1.96 | 0.893 | 0.689 | 0.45 | 0.691 | 0.482 | 0.492 |
| 0.30 | 3.32 | 2.02 | 1.17 | 1.01 | 0.366 | 0.285 | 0.157 | 0.285 | 0.17 | 0.174 |
| 0.35 | 2 | 0.953 | 0.647 | 0.499 | 0.168 | 0.116 | 0.0571 | 0.115 | 0.0609 | 0.0627 |
| 0.40 | 1.71 | 0.493 | 0.344 | 0.247 | 0.0848 | 0.05 | 0.0256 | 0.0475 | 0.0244 | 0.0251 |
| 0.45 | 1.78 | 0.285 | 0.189 | 0.137 | 0.05 | 0.0286 | 0.0183 | 0.0232 | 0.0136 | 0.0133 |
| 0.50 | 2.01 | 0.198 | 0.123 | 0.103 | 0.0405 | 0.0273 | 0.0219 | 0.0173 | 0.0132 | 0.0106 |
| 0.55 | 2.35 | 0.187 | 0.116 | 0.119 | 0.0496 | 0.041 | 0.0359 | 0.0233 | 0.0212 | 0.0133 |
| 0.60 | 2.8 | 0.243 | 0.164 | 0.186 | 0.0839 | 0.0773 | 0.0693 | 0.0479 | 0.0462 | 0.0252 |
| 0.65 | 3.4 | 0.387 | 0.287 | 0.329 | 0.167 | 0.158 | 0.144 | 0.116 | 0.113 | 0.0628 |
| 0.70 | 4.17 | 0.692 | 0.55 | 0.619 | 0.365 | 0.349 | 0.322 | 0.287 | 0.282 | 0.174 |
| 0.75 | 5.11 | 1.32 | 1.11 | 1.21 | 0.893 | 0.851 | 0.792 | 0.694 | 0.685 | 0.491 |
| 0.80 | 6.24 | 2.5 | 2.21 | 2.36 | 2.56 | 2.44 | 2.29 | 1.53 | 1.51 | 1.32 |
| 0.85 | 9.22 | 4.54 | 4.21 | 4.39 | 8.39 | 8.06 | 7.67 | 3.06 | 3.04 | 3 |

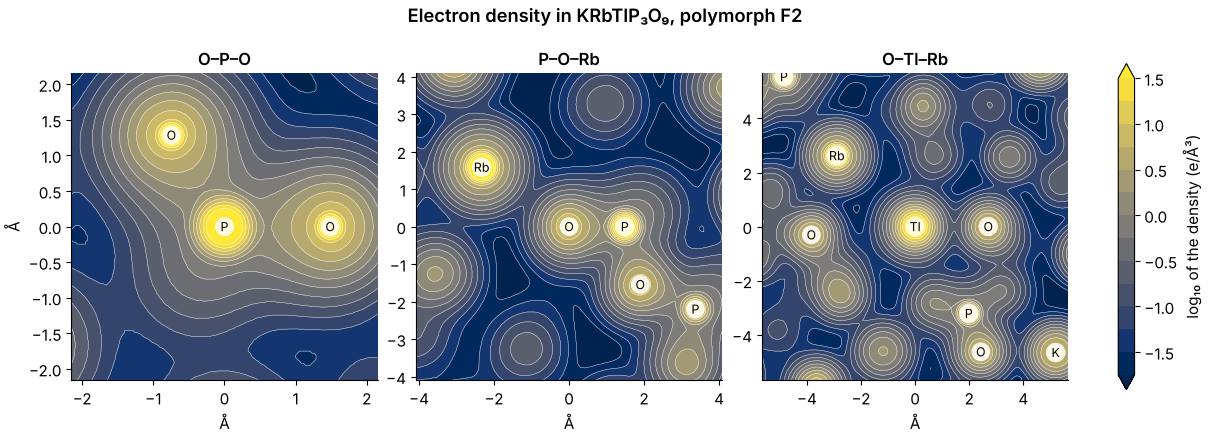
Ordering F2-895 (P1). The density of all electrons in planes through O–P–O, P–O–Rb and O–Tl–Rb, with contours a quarter of a decade apart. Atoms within 0.35 Å of a plane are labelled.

The electron localisation function, ELF, is near 1 where electrons pair, 0.5 in a uniform gas, and near 0 between closed shells. It was found from the smooth valence orbitals on a grid of 48×64×80 points, so it is only qualitative near a nucleus, and means nothing inside the cores. These are its values along the same lines.

| Share | P–O | Tl–O | Rb–O | K–O | Tl–Tl | Rb–Tl | K–Tl | Rb–Rb | K–Rb | K–K |
| --- | --- | --- | --- | --- | --- | --- | --- | --- | --- | --- |
| 0.25 | 0.30 | 0.16 | 0.89 | 0.87 | 0.41 | 0.86 | 0.77 | 0.86 | 0.79 | 0.79 |
| 0.30 | 0.49 | 0.27 | 0.88 | 0.84 | 0.42 | 0.74 | 0.49 | 0.75 | 0.57 | 0.56 |
| 0.35 | 0.65 | 0.36 | 0.83 | 0.70 | 0.36 | 0.43 | 0.11 | 0.50 | 0.19 | 0.19 |
| 0.40 | 0.75 | 0.32 | 0.61 | 0.36 | 0.23 | 0.08 | 0.01 | 0.12 | 0.02 | 0.02 |
| 0.45 | 0.80 | 0.19 | 0.24 | 0.07 | 0.07 | 0.01 | 0.01 | 0.01 | 0.00 | 0.00 |
| 0.50 | 0.83 | 0.09 | 0.04 | 0.03 | 0.03 | 0.02 | 0.02 | 0.00 | 0.00 | 0.00 |
| 0.55 | 0.84 | 0.10 | 0.04 | 0.07 | 0.06 | 0.09 | 0.09 | 0.01 | 0.02 | 0.00 |
| 0.60 | 0.83 | 0.25 | 0.18 | 0.36 | 0.22 | 0.30 | 0.27 | 0.13 | 0.15 | 0.02 |
| 0.65 | 0.80 | 0.56 | 0.55 | 0.67 | 0.36 | 0.40 | 0.38 | 0.51 | 0.51 | 0.18 |
| 0.70 | 0.74 | 0.78 | 0.78 | 0.81 | 0.42 | 0.43 | 0.42 | 0.76 | 0.75 | 0.56 |
| 0.75 | 0.64 | 0.85 | 0.85 | 0.86 | 0.41 | 0.42 | 0.42 | 0.87 | 0.86 | 0.79 |

| Pair | Mean ELF where the density is least |
| --- | --- |
| P–O | 0.79 |
| Tl–O | 0.06 |
| Rb–O | 0.03 |
| K–O | 0.02 |
| Tl–Tl | 0.03 |
| Rb–Tl | 0.01 |
| K–Tl | 0.01 |
| Rb–Rb | 0.00 |
| K–Rb | 0.00 |
| K–K | 0.00 |

Its maxima above 0.6 that lie over 0.45 Å from every nucleus mark bonding pairs, lone pairs, or the closed outer shell of an anion or a cation. One this close to a heavy atom can lie inside its core. In a void with almost no density the function is unreliable. Those over 0.5 Å beyond the nearest atom's covalent radius aren't listed. This is the highest beside each site.

| Nearest site | ELF | Fractional position | Distance (Å) | Next nearest | Its distance (Å) |
| --- | --- | --- | --- | --- | --- |
| Rb2 | 0.90 | 0.500 0.656 0.862 | 0.76 | O22 | 2.45 |
| Rb4 | 0.90 | 0.646 0.281 0.638 | 0.80 | O12 | 2.52 |
| Rb1 | 0.90 | 0.292 0.953 0.638 | 0.78 | O24 | 2.41 |
| Rb3 | 0.90 | 0.167 0.312 0.850 | 0.75 | O2 | 2.56 |
| O8 | 0.89 | 0.229 0.656 0.562 | 0.61 | P1 | 1.94 |
| O7 | 0.89 | 0.250 0.344 0.425 | 0.65 | P1 | 1.98 |
| O30 | 0.89 | 0.979 0.547 0.062 | 0.64 | P11 | 1.98 |
| O17 | 0.89 | 0.854 0.781 0.938 | 0.62 | P12 | 1.93 |
| O31 | 0.89 | 0.583 0.656 0.450 | 0.62 | P2 | 1.91 |
| O29 | 0.89 | 0.521 0.453 0.950 | 0.62 | P4 | 1.93 |
| O6 | 0.89 | 0.604 0.203 0.075 | 0.62 | P4 | 1.91 |
| O32 | 0.89 | 0.542 0.984 0.538 | 0.62 | P10 | 1.93 |
| O5 | 0.89 | 0.188 0.094 0.925 | 0.63 | P8 | 1.94 |
| O18 | 0.89 | 0.312 0.891 0.050 | 0.58 | P7 | 1.92 |
| O20 | 0.89 | 0.875 0.312 0.550 | 0.64 | P6 | 1.92 |
| O19 | 0.89 | 0.938 0.000 0.438 | 0.64 | P5 | 1.95 |
| K1 | 0.88 | 0.958 0.328 0.150 | 0.69 | O1 | 2.34 |
| K4 | 0.88 | 0.833 0.984 0.850 | 0.70 | O14 | 2.51 |
| K3 | 0.88 | 0.625 0.000 0.150 | 0.69 | O13 | 2.43 |
| K2 | 0.88 | 0.604 0.312 0.325 | 0.69 | O21 | 2.53 |
| O23 | 0.87 | 0.312 0.391 0.112 | 0.59 | P4 | 1.91 |
| O36 | 0.87 | 0.917 0.844 0.588 | 0.57 | P9 | 1.84 |
| O21 | 0.87 | 0.583 0.172 0.400 | 0.58 | P10 | 1.91 |
| O13 | 0.87 | 0.438 0.109 0.175 | 0.61 | P8 | 1.88 |
| O28 | 0.87 | 0.521 0.844 0.675 | 0.61 | P9 | 1.90 |
| O9 | 0.87 | 0.812 0.469 0.425 | 0.61 | P6 | 1.92 |
| O24 | 0.87 | 0.271 0.172 0.588 | 0.61 | P5 | 1.94 |
| O22 | 0.87 | 0.208 0.609 0.900 | 0.61 | P7 | 1.94 |
| O1 | 0.87 | 0.771 0.422 0.188 | 0.58 | P4 | 1.90 |
| O34 | 0.87 | 0.896 0.297 0.975 | 0.58 | P11 | 1.92 |
| O33 | 0.87 | 0.250 0.844 0.462 | 0.59 | P2 | 1.89 |
| O3 | 0.87 | 0.333 0.500 0.325 | 0.63 | P2 | 1.91 |
| O27 | 0.87 | 0.646 0.906 0.275 | 0.59 | P10 | 1.88 |
| O15 | 0.87 | 0.875 0.203 0.300 | 0.57 | P6 | 1.91 |
| O12 | 0.87 | 0.562 0.469 0.525 | 0.58 | P1 | 1.92 |
| O10 | 0.87 | 0.542 0.953 0.962 | 0.62 | P3 | 1.92 |
| O2 | 0.87 | 0.417 0.219 0.825 | 0.63 | P3 | 1.92 |
| O4 | 0.87 | 0.229 0.453 0.688 | 0.60 | P1 | 1.94 |
| O11 | 0.87 | 0.625 0.734 0.025 | 0.63 | P12 | 1.90 |
| O16 | 0.87 | 0.875 0.172 0.688 | 0.58 | P5 | 1.92 |
| O35 | 0.87 | 0.958 0.062 0.025 | 0.62 | P8 | 1.88 |
| O26 | 0.87 | 0.688 0.516 0.812 | 0.57 | P11 | 1.93 |
| O14 | 0.87 | 0.021 0.859 0.812 | 0.59 | P7 | 1.92 |
| O25 | 0.87 | 0.104 0.781 0.175 | 0.60 | P12 | 1.89 |

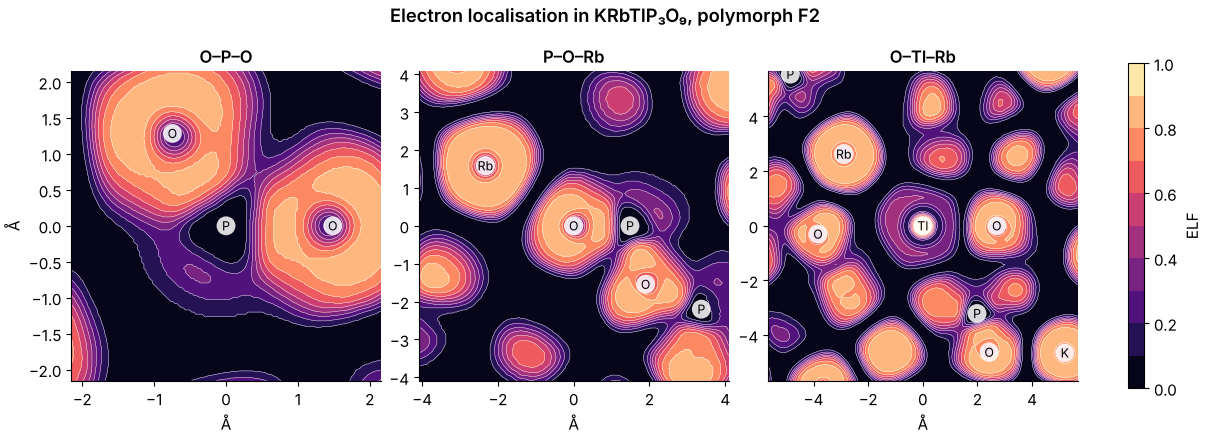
Ordering F2-895 (P1). The electron localisation function of the valence electrons in planes through O–P–O, P–O–Rb and O–Tl–Rb. Atoms within 0.35 Å of a plane are labelled, and values inside their cores mean nothing. Any specks or ragged edges where the density is low are numerical noise.

VASP averages an electron's electrostatic energy in the smooth density over a small sphere round each nucleus. Between atoms of one element, a lower energy tends to bind the core electrons more tightly. It isn't a core level, which also feels exchange and correlation, and the true shape of the atom's own shells inside its sphere. So calculated core levels can split by more or less. These are VASP's values in eV, with the atoms in order of atomic number.

```
 average (electrostatic) potential at core
       1-120.6355       2-120.6305       3-120.7249       4-120.7452       5-122.7049
       6-122.7039       7-122.7942       8-122.8006       9-120.7781      10-120.5814
      11-120.6298      12-120.6891      13-120.6563      14-120.7021      15-120.7315
      16-120.7553      17-122.7580      18-122.7060      19-122.8005      20-122.8068
      21-120.7017      22-120.6816      23-120.6466      24-120.7076      25-120.7272
      26-120.6344      27-120.7580      28-120.7563      29-122.7303      30-122.7471
      31-122.8132      32-122.8288      33-120.7571      34-120.5993      35-120.6024
      36-120.8156      37-136.8784      38-136.9039      39-136.7664      40-136.8038
      41-136.8943      42-136.9123      43-136.8454      44-136.8034      45-136.9459
      46-136.8883      47-136.7985      48-136.8363      49 -82.1163      50 -82.0789
      51 -82.1573      52 -82.2992      53 -56.8191      54 -56.7846      55 -56.8606
      56 -56.7912      57 -54.8453      58 -55.0100      59 -54.9399      60 -54.8619
```

| Site | Energy at the core (eV) | Below the element's mean (eV) | Madelung potential of the Bader charges (V) | Of the nominal charges (V) |
| --- | --- | --- | --- | --- |
| Rb1 | -56.819 | +0.01 | -9.34 | -11.31 |
| Rb2 | -56.785 | -0.03 | -9.35 | -11.30 |
| K1 | -82.116 | -0.05 | -9.78 | -11.95 |
| K2 | -82.079 | -0.08 | -9.90 | -12.16 |
| Rb3 | -56.861 | +0.05 | -9.23 | -11.11 |
| K3 | -82.157 | -0.01 | -9.76 | -11.90 |
| Rb4 | -56.791 | -0.02 | -9.37 | -11.35 |
| K4 | -82.299 | +0.14 | -9.71 | -11.79 |
| Tl1 | -54.845 | -0.07 | -8.95 | -11.19 |
| Tl2 | -55.010 | +0.10 | -9.03 | -11.26 |
| Tl3 | -54.940 | +0.03 | -9.02 | -11.25 |
| Tl4 | -54.862 | -0.05 | -9.01 | -11.20 |
| P1 | -136.878 | +0.02 | -42.41 | -56.21 |
| P2 | -136.904 | +0.05 | -42.42 | -56.18 |
| P3 | -136.766 | -0.09 | -42.55 | -56.31 |
| P4 | -136.804 | -0.05 | -42.42 | -56.15 |
| P5 | -136.894 | +0.04 | -42.51 | -56.29 |
| P6 | -136.912 | +0.06 | -42.50 | -56.42 |
| P7 | -136.845 | -0.01 | -42.49 | -56.19 |
| P8 | -136.803 | -0.05 | -42.46 | -56.21 |
| P9 | -136.946 | +0.09 | -42.59 | -56.39 |
| P10 | -136.888 | +0.03 | -42.52 | -56.35 |
| P11 | -136.798 | -0.06 | -42.35 | -56.03 |
| P12 | -136.836 | -0.02 | -42.39 | -56.11 |
| O1 | -120.635 | -0.75 | +21.64 | +29.00 |
| O2 | -120.630 | -0.75 | +21.69 | +28.97 |
| O3 | -120.725 | -0.66 | +21.65 | +29.06 |
| O4 | -120.745 | -0.64 | +21.58 | +28.99 |
| O5 | -122.705 | +1.32 | +27.63 | +36.95 |
| O6 | -122.704 | +1.32 | +27.68 | +37.13 |
| O7 | -122.794 | +1.41 | +27.53 | +37.01 |
| O8 | -122.801 | +1.42 | +27.60 | +36.97 |
| O9 | -120.778 | -0.61 | +20.74 | +28.04 |
| O10 | -120.581 | -0.80 | +21.25 | +28.43 |
| O11 | -120.630 | -0.75 | +21.13 | +28.45 |
| O12 | -120.689 | -0.70 | +21.08 | +28.37 |
| O13 | -120.656 | -0.73 | +21.57 | +28.89 |
| O14 | -120.702 | -0.68 | +21.66 | +29.04 |
| O15 | -120.731 | -0.65 | +21.41 | +28.67 |
| O16 | -120.755 | -0.63 | +21.65 | +28.92 |
| O17 | -122.758 | +1.37 | +27.78 | +37.18 |
| O18 | -122.706 | +1.32 | +27.60 | +37.12 |
| O19 | -122.800 | +1.42 | +27.64 | +37.16 |
| O20 | -122.807 | +1.42 | +27.67 | +37.05 |
| O21 | -120.702 | -0.68 | +21.10 | +28.35 |
| O22 | -120.682 | -0.70 | +21.18 | +28.56 |
| O23 | -120.647 | -0.74 | +21.26 | +28.54 |
| O24 | -120.708 | -0.68 | +21.06 | +28.37 |
| O25 | -120.727 | -0.66 | +21.43 | +29.01 |
| O26 | -120.634 | -0.75 | +21.72 | +29.15 |
| O27 | -120.758 | -0.63 | +21.43 | +28.87 |
| O28 | -120.756 | -0.63 | +21.60 | +28.87 |
| O29 | -122.730 | +1.35 | +27.78 | +37.23 |
| O30 | -122.747 | +1.36 | +27.68 | +37.25 |
| O31 | -122.813 | +1.43 | +27.63 | +37.17 |
| O32 | -122.829 | +1.44 | +27.69 | +37.04 |
| O33 | -120.757 | -0.63 | +20.91 | +28.30 |
| O34 | -120.599 | -0.79 | +21.37 | +28.66 |
| O35 | -120.602 | -0.78 | +21.28 | +28.41 |
| O36 | -120.816 | -0.57 | +20.85 | +28.24 |

The Madelung potentials are Ewald sums over point charges at the other nuclei. A higher one binds electrons more tightly, but it leaves out the atom's own charge and the shapes of its neighbours, so it need not follow small shifts. Their energy, E = ½ Σ qV, is -27.28 eV per atom with the Bader charges and -48.16 with the nominal ones.

### Ordering F2-1592 (P1)

The cell has 60 atoms, and these vectors in Å, which fix the axes x, y and z and all fractional coordinates: a₁ = (7.4902, 0.0241, -0.0305); a₂ = (-0.5029, 10.3632, 0.0380); a₃ = (-2.3699, -3.4245, 11.9640). The density is that of r²SCAN+rVV10 in VASP at 600 eV, on a 3×2×2 mesh of k-points, and is tabulated on a grid of 108×150×192 points.

```
       N       E                     dE             d eps       ncg     rms          rms(c)
DAV:   1    -0.760171125142E+03   -0.76017E+03   -0.14314E+01  7048   0.274E+01    0.223E+01
DAV:   2    -0.760142566696E+03    0.28558E-01   -0.32419E+00  6768   0.966E+00    0.168E+01
DAV:   3    -0.760089232401E+03    0.53334E-01   -0.20380E+00  7808   0.111E+01    0.992E+00
DAV:   4    -0.759967416745E+03    0.12182E+00   -0.69149E-01  6872   0.634E+00    0.185E+00
DAV:   5    -0.759982959835E+03   -0.15543E-01   -0.17605E-01  7704   0.125E+00    0.361E+00
DAV:   6    -0.759980501566E+03    0.24583E-02   -0.32061E-02  8176   0.903E-01    0.507E+00
DAV:   7    -0.759977974947E+03    0.25266E-02   -0.53752E-02  8112   0.114E+00    0.516E+00
DAV:   8    -0.760056240402E+03   -0.78265E-01   -0.22477E-01  7752   0.284E+00    0.117E+01
DAV:   9    -0.760085474299E+03   -0.29234E-01   -0.73009E-02  6808   0.969E-01    0.129E+01
DAV:  10    -0.760078038611E+03    0.74357E-02   -0.67102E-03  8144   0.481E-01    0.144E+01
DAV:  11    -0.760111907752E+03   -0.33869E-01   -0.10437E-02  7656   0.637E-01    0.175E+01
DAV:  12    -0.760144312089E+03   -0.32404E-01   -0.13575E-02  7936   0.546E-01    0.196E+01
DAV:  13    -0.760105915475E+03    0.38397E-01   -0.96636E-03  7352   0.626E-01    0.179E+01
DAV:  14    -0.760110410688E+03   -0.44952E-02   -0.15778E-03  6200   0.172E-01    0.182E+01
DAV:  15    -0.760111741696E+03   -0.13310E-02   -0.12957E-04  4648   0.396E-02    0.182E+01
DAV:  16    -0.760081303316E+03    0.30438E-01   -0.73887E-03  7400   0.557E-01    0.168E+01
DAV:  17    -0.760005402875E+03    0.75900E-01   -0.89101E-02  7704   0.167E+00    0.122E+01
DAV:  18    -0.759961429635E+03    0.43973E-01   -0.15442E-01  8000   0.205E+00    0.581E+00
DAV:  19    -0.759961003888E+03    0.42575E-03   -0.17312E-02  6688   0.452E-01    0.476E+00
DAV:  20    -0.759960709295E+03    0.29459E-03   -0.16679E-03  7360   0.152E-01    0.357E+00
DAV:  21    -0.759960604433E+03    0.10486E-03   -0.28375E-04  6168   0.645E-02    0.346E+00
DAV:  22    -0.759959989885E+03    0.61455E-03   -0.28170E-04  6224   0.844E-02    0.261E+00
DAV:  23    -0.759958715160E+03    0.12747E-02   -0.17100E-03  7248   0.247E-01    0.790E-01
DAV:  24    -0.759959224262E+03   -0.50910E-03   -0.31139E-03  7544   0.329E-01    0.923E-01
DAV:  25    -0.759959593320E+03   -0.36906E-03   -0.75565E-04  7504   0.119E-01    0.797E-01
DAV:  26    -0.759959651310E+03   -0.57990E-04   -0.47158E-05  3880   0.324E-02    0.777E-01
DAV:  27    -0.759960527250E+03   -0.87594E-03   -0.72803E-04  7056   0.143E-01    0.883E-01
DAV:  28    -0.759959933696E+03    0.59355E-03   -0.16208E-04  5624   0.895E-02    0.786E-01
DAV:  29    -0.759958391979E+03    0.15417E-02   -0.32679E-03  7288   0.310E-01    0.417E-01
DAV:  30    -0.759958221895E+03    0.17008E-03   -0.99924E-04  7304   0.121E-01    0.212E-01
DAV:  31    -0.759958161810E+03    0.60085E-04   -0.13652E-04  5352   0.688E-02    0.243E-01
DAV:  32    -0.759958148765E+03    0.13045E-04   -0.68315E-05  4080   0.361E-02
   1 F= -.75995815E+03 E0= -.75995815E+03  d E =-.197721E-85
```

This is critic2's table, with the atoms in order of atomic number. Volumes are in bohr³, each of 0.14818 Å³. The last column has the valence electrons in each basin, and the columns cp, ncp and mult, which label the sites, aren't used. Nor are Pop and Lap, the sums of the whole density and its Laplacian, which the cusps spoil.

```
* Integrated atomic properties
# Integrable properties 1 to 4
# Id   cp   ncp   Name  Z   mult     Volume            Pop             Lap          electrons
  1    1    1      O    8   --   1.17420126E+02  9.49179139E+00 -2.94734961E+00  7.49931562E+00
  2    2    2      O    8   --   1.23360879E+02  9.52305920E+00  1.70933250E-01  7.51618891E+00
  3    3    3      O    8   --   1.18257664E+02  9.54657439E+00  3.03765492E-01  7.50313779E+00
  4    4    4      O    8   --   1.23771108E+02  9.52186796E+00  3.46759538E-02  7.50586925E+00
  5    5    5      O    8   --   9.78982219E+01  9.61949564E+00 -5.56086654E-01  7.57468876E+00
  6    6    6      O    8   --   9.72909911E+01  9.54872357E+00 -2.27462506E-01  7.55989478E+00
  7    7    7      O    8   --   9.25692490E+01  9.54129023E+00 -3.45488801E-01  7.55805977E+00
  8    8    8      O    8   --   9.55412586E+01  9.55376374E+00  1.44074601E-01  7.57247774E+00
  9    9    9      O    8   --   1.12264270E+02  9.46733967E+00 -9.57998163E-01  7.49098405E+00
  10   10   10     O    8   --   1.16393482E+02  9.60928412E+00 -5.48112432E-01  7.50364734E+00
  11   11   11     O    8   --   1.16285724E+02  9.46070817E+00 -4.73905196E-01  7.50040087E+00
  12   12   12     O    8   --   1.17162761E+02  9.54187017E+00  1.74565968E+00  7.49973180E+00
  13   13   13     O    8   --   1.17741566E+02  9.49379571E+00  4.65801608E-01  7.49882942E+00
  14   14   14     O    8   --   1.21043271E+02  9.49425512E+00  2.89454082E+00  7.51476096E+00
  15   15   15     O    8   --   1.21711955E+02  9.48950189E+00 -4.43493275E-02  7.50137397E+00
  16   16   16     O    8   --   1.25359591E+02  9.55657781E+00 -7.92002418E-02  7.51543898E+00
  17   17   17     O    8   --   9.46255741E+01  9.56659275E+00  1.18856723E+00  7.57617539E+00
  18   18   18     O    8   --   9.35689370E+01  9.59680606E+00 -4.66089577E-01  7.56052282E+00
  19   19   19     O    8   --   9.34524744E+01  9.56659243E+00 -5.21188833E-02  7.55985025E+00
  20   20   20     O    8   --   9.68567846E+01  9.60365595E+00  1.03838981E+00  7.57386833E+00
  21   21   21     O    8   --   1.11490364E+02  9.46625401E+00 -8.83659705E-02  7.49406131E+00
  22   22   22     O    8   --   1.16551282E+02  9.55618641E+00 -1.06591233E+00  7.49980226E+00
  23   23   23     O    8   --   1.22528802E+02  9.48473421E+00 -6.54328524E-01  7.51109269E+00
  24   24   24     O    8   --   1.15202798E+02  9.46434193E+00  1.04390095E+00  7.50025002E+00
  25   25   25     O    8   --   1.15160304E+02  9.51606096E+00 -4.38961339E+00  7.49891903E+00
  26   26   26     O    8   --   1.21756690E+02  9.53241848E+00 -8.49301523E-01  7.50912244E+00
  27   27   27     O    8   --   1.18850612E+02  9.53231814E+00  5.31033885E-03  7.50108509E+00
  28   28   28     O    8   --   1.21367085E+02  9.51102630E+00 -2.12505122E+00  7.50994119E+00
  29   29   29     O    8   --   9.85938370E+01  9.60919007E+00  7.53831915E-01  7.57338534E+00
  30   30   30     O    8   --   9.65404376E+01  9.63532051E+00  5.11047824E-02  7.55989867E+00
  31   31   31     O    8   --   9.42079867E+01  9.56872424E+00  4.74003167E-02  7.55847758E+00
  32   32   32     O    8   --   9.78583589E+01  9.55374639E+00  3.09825937E-01  7.57551893E+00
  33   33   33     O    8   --   1.12357132E+02  9.58079254E+00  2.31300796E+00  7.49394916E+00
  34   34   34     O    8   --   1.21968923E+02  9.51224473E+00 -7.46181154E-01  7.50794754E+00
  35   35   35     O    8   --   1.21851642E+02  9.54456363E+00 -1.20339709E+00  7.51145594E+00
  36   36   36     O    8   --   1.16571401E+02  9.48107971E+00  1.82367089E-01  7.49798434E+00
  37   37   37     P    15  --   2.17473642E+01  1.13204046E+01  4.33221206E-01  1.30698832E+00
  38   38   38     P    15  --   2.12132851E+01  1.10023628E+01  4.32081034E-01  1.30060074E+00
  39   39   39     P    15  --   2.15827392E+01  1.10287830E+01 -7.71213204E-02  1.30486738E+00
  40   40   40     P    15  --   2.15644280E+01  1.09921845E+01  8.68814927E-02  1.30104959E+00
  41   41   41     P    15  --   2.17233171E+01  1.09432618E+01  1.36448278E-01  1.30153125E+00
  42   42   42     P    15  --   2.14144201E+01  1.10691915E+01 -5.60752780E-02  1.30137255E+00
  43   43   43     P    15  --   2.14659618E+01  1.12746808E+01 -1.03849943E-01  1.30091456E+00
  44   44   44     P    15  --   2.15885115E+01  1.16003498E+01  1.71484545E+00  1.29868761E+00
  45   45   45     P    15  --   2.19363988E+01  1.10162696E+01 -4.54099969E-01  1.30598167E+00
  46   46   46     P    15  --   2.14554569E+01  1.10601720E+01  3.99152268E-01  1.29900767E+00
  47   47   47     P    15  --   2.17415263E+01  1.17896724E+01  1.35601200E+00  1.30650743E+00
  48   48   48     P    15  --   2.13041904E+01  1.10043384E+01  1.60342558E-01  1.29649371E+00
  49   49   49     K    19  --   1.38422697E+02  1.76872257E+01 -1.14536222E-01  8.10596942E+00
  50   50   50     K    19  --   1.37198570E+02  1.81818225E+01 -8.56724219E-02  8.10690389E+00
  51   51   51     K    19  --   1.38048858E+02  1.77651645E+01 -1.02225975E-01  8.10683721E+00
  52   52   52     K    19  --   1.35387293E+02  1.78600968E+01 -3.62785734E-02  8.10736203E+00
  53   53   53     Rb   37  --   1.69297348E+02  6.29093017E+01 -6.42187213E-01  8.10802330E+00
  54   54   54     Rb   37  --   1.72900081E+02  3.47056694E+01 -1.82023975E+00  8.10623954E+00
  55   55   55     Rb   37  --   1.72678033E+02  3.45319716E+01  1.04520643E-01  8.10542592E+00
  56   56   56     Rb   37  --   1.71421539E+02  3.49454000E+01 -3.18753981E-01  8.10690094E+00
  57   57   57     Tl   81  --   1.92703503E+02  8.65817946E+01  4.27364249E+00  1.41615290E+01
  58   58   58     Tl   81  --   1.95299048E+02  7.58679167E+01  5.17598484E-01  1.41573862E+01
  59   59   59     Tl   81  --   1.96829318E+02  8.41893042E+01  2.88136570E+00  1.41591435E+01
  60   60   60     Tl   81  --   1.94808184E+02  7.41055644E+01 -3.55791611E+00  1.41561690E+01
------------------------------------------------------------------------------------------------
  Sum                            6.26916561E+03  1.03677545E+03 -2.36166642E-12  4.08000001E+02
```

critic2 took 11.1 s, reading the grids included, with 16 threads (AMD EPYC).

The basins hold 408.000 of the cell's 408 valence electrons, and fill 928.99 of its 928.99 Å³. An atom's charge is the valence count that the calculation gives it, less the electrons N in its basin. Its radius is that of a sphere of the basin's volume.

| Site | Atoms | Fractional position | Valence | N | Charge (e) | Volume (Å³) | Radius (Å) |
| --- | --- | --- | --- | --- | --- | --- | --- |
| Rb1 | 1 | 0.223 0.913 0.662 | 9 | 8.108 | +0.892 | 25.09 | 1.82 |
| K1 | 1 | 0.054 0.357 0.160 | 9 | 8.106 | +0.894 | 20.51 | 1.70 |
| K2 | 1 | 0.882 0.581 0.660 | 9 | 8.107 | +0.893 | 20.33 | 1.69 |
| K3 | 1 | 0.192 0.377 0.843 | 9 | 8.107 | +0.893 | 20.46 | 1.70 |
| K4 | 1 | 0.725 0.028 0.160 | 9 | 8.107 | +0.893 | 20.06 | 1.69 |
| Rb2 | 1 | 0.565 0.249 0.665 | 9 | 8.106 | +0.894 | 25.62 | 1.83 |
| Rb3 | 1 | 0.858 0.041 0.841 | 9 | 8.105 | +0.895 | 25.59 | 1.83 |
| Rb4 | 1 | 0.381 0.695 0.164 | 9 | 8.107 | +0.893 | 25.40 | 1.82 |
| Tl1 | 1 | 0.871 0.687 0.337 | 15 | 14.162 | +0.838 | 28.56 | 1.90 |
| Tl2 | 1 | 0.515 0.707 0.842 | 15 | 14.157 | +0.843 | 28.94 | 1.90 |
| Tl3 | 1 | 0.537 0.355 0.340 | 15 | 14.159 | +0.841 | 29.17 | 1.91 |
| Tl4 | 1 | 0.208 0.028 0.342 | 15 | 14.156 | +0.844 | 28.87 | 1.90 |
| P1 | 1 | 0.323 0.493 0.570 | 5 | 1.307 | +3.693 | 3.22 | 0.92 |
| P2 | 1 | 0.319 0.673 0.429 | 5 | 1.301 | +3.699 | 3.14 | 0.91 |
| P3 | 1 | 0.454 0.110 0.930 | 5 | 1.305 | +3.695 | 3.20 | 0.91 |
| P4 | 1 | 0.553 0.383 0.068 | 5 | 1.301 | +3.699 | 3.20 | 0.91 |
| P5 | 1 | 0.004 0.162 0.571 | 5 | 1.302 | +3.699 | 3.22 | 0.92 |
| P6 | 1 | 0.987 0.345 0.431 | 5 | 1.301 | +3.699 | 3.17 | 0.91 |
| P7 | 1 | 0.117 0.773 0.926 | 5 | 1.301 | +3.699 | 3.18 | 0.91 |
| P8 | 1 | 0.222 0.047 0.071 | 5 | 1.299 | +3.701 | 3.20 | 0.91 |
| P9 | 1 | 0.661 0.821 0.565 | 5 | 1.306 | +3.694 | 3.25 | 0.92 |
| P10 | 1 | 0.668 0.010 0.429 | 5 | 1.299 | +3.701 | 3.18 | 0.91 |
| P11 | 1 | 0.797 0.448 0.933 | 5 | 1.306 | +3.694 | 3.22 | 0.92 |
| P12 | 1 | 0.877 0.725 0.069 | 5 | 1.296 | +3.704 | 3.16 | 0.91 |
| O1 | 1 | 0.697 0.441 0.170 | 6 | 7.499 | -1.499 | 17.40 | 1.61 |
| O2 | 1 | 0.416 0.157 0.827 | 6 | 7.516 | -1.516 | 18.28 | 1.63 |
| O3 | 1 | 0.277 0.559 0.326 | 6 | 7.503 | -1.503 | 17.52 | 1.61 |
| O4 | 1 | 0.249 0.497 0.672 | 6 | 7.506 | -1.506 | 18.34 | 1.64 |
| O5 | 1 | 0.261 0.100 0.967 | 6 | 7.575 | -1.575 | 14.51 | 1.51 |
| O6 | 1 | 0.578 0.225 0.032 | 6 | 7.560 | -1.560 | 14.42 | 1.51 |
| O7 | 1 | 0.206 0.377 0.465 | 6 | 7.558 | -1.558 | 13.72 | 1.49 |
| O8 | 1 | 0.273 0.627 0.535 | 6 | 7.572 | -1.572 | 14.16 | 1.50 |
| O9 | 1 | 0.896 0.471 0.439 | 6 | 7.491 | -1.491 | 16.64 | 1.58 |
| O10 | 1 | 0.545 0.986 0.931 | 6 | 7.504 | -1.504 | 17.25 | 1.60 |
| O11 | 1 | 0.681 0.744 0.065 | 6 | 7.500 | -1.500 | 17.23 | 1.60 |
| O12 | 1 | 0.518 0.473 0.569 | 6 | 7.500 | -1.500 | 17.36 | 1.61 |
| O13 | 1 | 0.374 0.099 0.170 | 6 | 7.499 | -1.499 | 17.45 | 1.61 |
| O14 | 1 | 0.081 0.816 0.821 | 6 | 7.515 | -1.515 | 17.94 | 1.62 |
| O15 | 1 | 0.947 0.235 0.326 | 6 | 7.501 | -1.501 | 18.04 | 1.63 |
| O16 | 1 | 0.942 0.168 0.677 | 6 | 7.515 | -1.515 | 18.58 | 1.64 |
| O17 | 1 | 0.924 0.770 0.964 | 6 | 7.576 | -1.576 | 14.02 | 1.50 |
| O18 | 1 | 0.241 0.888 0.028 | 6 | 7.561 | -1.561 | 13.87 | 1.49 |
| O19 | 1 | 0.886 0.042 0.470 | 6 | 7.560 | -1.560 | 13.85 | 1.49 |
| O20 | 1 | 0.942 0.293 0.535 | 6 | 7.574 | -1.574 | 14.35 | 1.51 |
| O21 | 1 | 0.578 0.136 0.434 | 6 | 7.494 | -1.494 | 16.52 | 1.58 |
| O22 | 1 | 0.204 0.648 0.929 | 6 | 7.500 | -1.500 | 17.27 | 1.60 |
| O23 | 1 | 0.357 0.403 0.067 | 6 | 7.511 | -1.511 | 18.16 | 1.63 |
| O24 | 1 | 0.198 0.144 0.566 | 6 | 7.500 | -1.500 | 17.07 | 1.60 |
| O25 | 1 | 0.017 0.789 0.172 | 6 | 7.499 | -1.499 | 17.06 | 1.60 |
| O26 | 1 | 0.765 0.492 0.829 | 6 | 7.509 | -1.509 | 18.04 | 1.63 |
| O27 | 1 | 0.636 0.901 0.323 | 6 | 7.501 | -1.501 | 17.61 | 1.61 |
| O28 | 1 | 0.594 0.832 0.669 | 6 | 7.510 | -1.510 | 17.98 | 1.63 |
| O29 | 1 | 0.599 0.433 0.964 | 6 | 7.573 | -1.573 | 14.61 | 1.52 |
| O30 | 1 | 0.907 0.567 0.038 | 6 | 7.560 | -1.560 | 14.31 | 1.51 |
| O31 | 1 | 0.539 0.705 0.462 | 6 | 7.559 | -1.559 | 13.96 | 1.49 |
| O32 | 1 | 0.613 0.956 0.529 | 6 | 7.575 | -1.575 | 14.50 | 1.51 |
| O33 | 1 | 0.232 0.800 0.431 | 6 | 7.494 | -1.494 | 16.65 | 1.58 |
| O34 | 1 | 0.894 0.328 0.938 | 6 | 7.508 | -1.508 | 18.07 | 1.63 |
| O35 | 1 | 0.031 0.072 0.078 | 6 | 7.511 | -1.511 | 18.06 | 1.63 |
| O36 | 1 | 0.854 0.796 0.561 | 6 | 7.498 | -1.498 | 17.27 | 1.60 |

For an error bar the charges were found again in r²SCAN with lighter settings: 500 eV, a 2×1×1 mesh, a grid of 90×128×150 points and no rVV10.

```
* Integrated atomic properties
# Integrable properties 1 to 4
# Id   cp   ncp   Name  Z   mult     Volume            Pop             Lap          electrons
  1    1    1      O    8   --   1.17000658E+02  9.42869132E+00 -1.41078113E+00  7.49059577E+00
  2    2    2      O    8   --   1.22848955E+02  9.53519854E+00  5.24582653E-02  7.50819222E+00
  3    3    3      O    8   --   1.17881217E+02  9.55512057E+00  5.71810757E-01  7.49415097E+00
  4    4    4      O    8   --   1.23245765E+02  9.44726991E+00 -6.58727147E-01  7.49802721E+00
  5    5    5      O    8   --   9.78827186E+01  9.56077980E+00  1.33028290E+00  7.56882205E+00
  6    6    6      O    8   --   9.75924744E+01  9.71623562E+00  6.87027045E-01  7.55681626E+00
  7    7    7      O    8   --   9.27145104E+01  9.49894679E+00 -1.28406635E-01  7.55271393E+00
  8    8    8      O    8   --   9.56359229E+01  9.52475380E+00  1.11150489E+00  7.56726228E+00
  9    9    9      O    8   --   1.12348194E+02  9.46757791E+00  6.67708552E-01  7.48468033E+00
  10   10   10     O    8   --   1.16512506E+02  9.49557294E+00  7.61992854E-01  7.49839245E+00
  11   11   11     O    8   --   1.16240636E+02  9.49010588E+00 -1.15861223E+00  7.49498947E+00
  12   12   12     O    8   --   1.17132950E+02  9.41152395E+00 -3.06131757E-01  7.49417703E+00
  13   13   13     O    8   --   1.17211142E+02  9.43740478E+00  3.30819546E-01  7.48960650E+00
  14   14   14     O    8   --   1.20541589E+02  9.48791382E+00 -5.33729914E-03  7.50636023E+00
  15   15   15     O    8   --   1.21277737E+02  9.57194840E+00 -1.05156781E-01  7.49241504E+00
  16   16   16     O    8   --   1.24871486E+02  9.44611770E+00 -1.01424914E+00  7.50742322E+00
  17   17   17     O    8   --   9.46502911E+01  9.52642810E+00  6.81608718E-01  7.56985137E+00
  18   18   18     O    8   --   9.39345888E+01  9.53566514E+00  1.11067294E+00  7.55784552E+00
  19   19   19     O    8   --   9.36122121E+01  9.49733413E+00  7.03281847E-01  7.55365388E+00
  20   20   20     O    8   --   9.70038559E+01  9.54005738E+00  1.50778722E+00  7.56907754E+00
  21   21   21     O    8   --   1.11551458E+02  9.56668863E+00  3.46218501E-01  7.48746755E+00
  22   22   22     O    8   --   1.16624259E+02  9.47662024E+00  7.41757296E-01  7.49477332E+00
  23   23   23     O    8   --   1.22544138E+02  9.52765161E+00  3.73667603E-01  7.50463590E+00
  24   24   24     O    8   --   1.15148480E+02  9.48878282E+00 -3.20035105E-01  7.49308927E+00
  25   25   25     O    8   --   1.14760774E+02  9.49542829E+00 -1.27392584E+00  7.48999805E+00
  26   26   26     O    8   --   1.21371651E+02  9.59009085E+00  2.19744151E-01  7.50203654E+00
  27   27   27     O    8   --   1.18391481E+02  9.45660378E+00 -2.05754521E-01  7.49199762E+00
  28   28   28     O    8   --   1.20808470E+02  9.41445027E+00 -6.97389699E-01  7.50164313E+00
  29   29   29     O    8   --   9.85669347E+01  9.52565632E+00  2.23127218E+00  7.56764696E+00
  30   30   30     O    8   --   9.67982405E+01  9.51496420E+00  3.10086941E-01  7.55736691E+00
  31   31   31     O    8   --   9.43770009E+01  9.51522154E+00 -8.06509973E-01  7.55356807E+00
  32   32   32     O    8   --   9.80315203E+01  9.56161290E+00  6.40704570E-01  7.57083279E+00
  33   33   33     O    8   --   1.12410892E+02  9.45848820E+00 -3.29352336E-01  7.48763668E+00
  34   34   34     O    8   --   1.21995875E+02  9.47120999E+00  3.46217989E-02  7.50252771E+00
  35   35   35     O    8   --   1.21803875E+02  9.46878309E+00 -2.34009475E+00  7.50592054E+00
  36   36   36     O    8   --   1.16493405E+02  9.59519352E+00  7.45735704E-01  7.49113185E+00
  37   37   37     P    15  --   2.19942066E+01  1.11822753E+01  6.42499182E-01  1.32512567E+00
  38   38   38     P    15  --   2.15643459E+01  1.09514749E+01 -1.00799299E+00  1.32193418E+00
  39   39   39     P    15  --   2.18870760E+01  1.10680473E+01 -8.94409673E-01  1.32522993E+00
  40   40   40     P    15  --   2.18841216E+01  1.14385303E+01 -2.86957724E+00  1.32244962E+00
  41   41   41     P    15  --   2.20021136E+01  1.07923109E+01  3.01819793E-01  1.32130539E+00
  42   42   42     P    15  --   2.17760880E+01  1.13945658E+01 -1.80904497E+00  1.32260543E+00
  43   43   43     P    15  --   2.17598609E+01  1.11789545E+01 -9.15251832E-01  1.32110087E+00
  44   44   44     P    15  --   2.18958944E+01  1.17824186E+01  6.60216792E-02  1.31891162E+00
  45   45   45     P    15  --   2.21998720E+01  1.08987957E+01  4.51107207E-01  1.32529962E+00
  46   46   46     P    15  --   2.18294576E+01  1.14077152E+01 -1.82891359E+00  1.32153476E+00
  47   47   47     P    15  --   2.20387585E+01  1.10706636E+01 -3.36617024E-01  1.32632257E+00
  48   48   48     P    15  --   2.15867244E+01  1.10154218E+01  2.41153035E-01  1.31608030E+00
  49   49   49     K    19  --   1.38508920E+02  1.85907774E+01 -6.05274299E-01  8.10476450E+00
  50   50   50     K    19  --   1.37284332E+02  1.75831242E+01 -7.65995222E-01  8.10573388E+00
  51   51   51     K    19  --   1.38183165E+02  1.74977378E+01  2.52554774E-01  8.10684787E+00
  52   52   52     K    19  --   1.35482133E+02  1.77748333E+01  1.09056178E+00  8.10624959E+00
  53   53   53     Rb   37  --   1.69361865E+02  3.64863567E+01  1.13513115E+00  8.10731192E+00
  54   54   54     Rb   37  --   1.72946545E+02  3.80775637E+01 -9.62114641E-01  8.10594512E+00
  55   55   55     Rb   37  --   1.72859660E+02  3.61391609E+01 -2.91237564E-01  8.10590496E+00
  56   56   56     Rb   37  --   1.71355265E+02  3.44759335E+01 -6.75526747E-01  8.10524866E+00
  57   57   57     Tl   81  --   1.92496649E+02  7.30671699E+01  1.76255503E+00  1.41591621E+01
  58   58   58     Tl   81  --   1.95227181E+02  7.41306673E+01 -8.68134564E-02  1.41566370E+01
  59   59   59     Tl   81  --   1.96619438E+02  7.33724318E+01  2.70701443E+00  1.41570303E+01
  60   60   60     Tl   81  --   1.94604078E+02  7.33266196E+01 -1.94876344E-03  1.41539439E+01
------------------------------------------------------------------------------------------------
  Sum                            6.26916561E+03  9.87005643E+02 -1.40843567E-11  4.08000006E+02
```

critic2 took 6.9 s, reading the grids included, with 16 threads (AMD EPYC).

Then they were found with those settings in the hybrid HSE06.

```
       N       E                     dE             d eps       ncg     rms          rms(c)
DAV:   1    -0.501281113623E+03   -0.50128E+03   -0.52854E+00  1136   0.854E+00    0.761E+00
DAV:   2    -0.501340158509E+03   -0.59045E-01   -0.49763E-01  1600   0.295E+00    0.813E+00
DAV:   3    -0.501339026710E+03    0.11318E-02   -0.74454E-02  1656   0.105E+00    0.715E+00
DAV:   4    -0.501337551953E+03    0.14748E-02   -0.16596E-02  1208   0.497E-01    0.558E+00
DAV:   5    -0.501336267114E+03    0.12848E-02   -0.46199E-03   648   0.280E-01    0.445E+00
DAV:   6    -0.501335429983E+03    0.83713E-03   -0.24632E-03   640   0.241E-01    0.341E+00
DAV:   7    -0.501334964863E+03    0.46512E-03   -0.17338E-03   608   0.238E-01    0.262E+00
DAV:   8    -0.501334733357E+03    0.23151E-03   -0.13229E-03   520   0.217E-01    0.196E+00
DAV:   9    -0.501334642966E+03    0.90391E-04   -0.11125E-03   536   0.213E-01    0.146E+00
DAV:  10    -0.501334629533E+03    0.13433E-04   -0.99377E-04   536   0.185E-01    0.109E+00
DAV:  11    -0.501334644486E+03   -0.14953E-04   -0.76303E-04   496   0.179E-01    0.811E-01
DAV:  12    -0.501334672828E+03   -0.28342E-04   -0.64810E-04   512   0.147E-01    0.599E-01
DAV:  13    -0.501334699498E+03   -0.26669E-04   -0.47603E-04   496   0.142E-01    0.443E-01
DAV:  14    -0.501334723662E+03   -0.24164E-04   -0.38439E-04   496   0.113E-01
   1 F= -.50133472E+03 E0= -.50133472E+03  d E =-.335731E-34
```

```
* Integrated atomic properties
# Integrable properties 1 to 4
# Id   cp   ncp   Name  Z   mult     Volume            Pop             Lap          electrons
  1    1    1      O    8   --   1.17164001E+02  9.43245066E+00 -1.18111183E+00  7.49447566E+00
  2    2    2      O    8   --   1.22703869E+02  9.53518131E+00  2.59632649E-02  7.50645907E+00
  3    3    3      O    8   --   1.18045985E+02  9.55801089E+00  5.10382331E-01  7.49815465E+00
  4    4    4      O    8   --   1.23333750E+02  9.45038825E+00 -6.25905210E-01  7.50077448E+00
  5    5    5      O    8   --   9.78309560E+01  9.55713921E+00  1.28015625E+00  7.56401744E+00
  6    6    6      O    8   --   9.75255751E+01  9.71212157E+00  6.91640546E-01  7.55203269E+00
  7    7    7      O    8   --   9.27732283E+01  9.49570901E+00 -1.50931927E-01  7.55026625E+00
  8    8    8      O    8   --   9.56212179E+01  9.52062669E+00  1.07032142E+00  7.56374235E+00
  9    9    9      O    8   --   1.12562810E+02  9.47188354E+00  6.26275788E-01  7.48999940E+00
  10   10   10     O    8   --   1.16531146E+02  9.49752489E+00  7.43593916E-01  7.49907933E+00
  11   11   11     O    8   --   1.16322773E+02  9.49269145E+00 -1.20059579E+00  7.49734924E+00
  12   12   12     O    8   --   1.17243957E+02  9.41409757E+00 -3.70700078E-01  7.49703602E+00
  13   13   13     O    8   --   1.17379727E+02  9.44115203E+00  3.40708877E-01  7.49349500E+00
  14   14   14     O    8   --   1.20486009E+02  9.48849749E+00  1.24970782E-02  7.50595735E+00
  15   15   15     O    8   --   1.21424690E+02  9.57491364E+00 -7.29966323E-02  7.49631190E+00
  16   16   16     O    8   --   1.24804785E+02  9.44695447E+00 -9.91207341E-01  7.50734256E+00
  17   17   17     O    8   --   9.46725989E+01  9.52344188E+00  6.77773882E-01  7.56626079E+00
  18   18   18     O    8   --   9.38828975E+01  9.53133280E+00  1.07841237E+00  7.55325597E+00
  19   19   19     O    8   --   9.36707426E+01  9.49391524E+00  7.22915995E-01  7.55097003E+00
  20   20   20     O    8   --   9.69579078E+01  9.53585396E+00  1.49125758E+00  7.56517107E+00
  21   21   21     O    8   --   1.11777165E+02  9.57114142E+00  2.94747887E-01  7.49266026E+00
  22   22   22     O    8   --   1.16684161E+02  9.47919385E+00  7.65345581E-01  7.49632870E+00
  23   23   23     O    8   --   1.22482022E+02  9.52783731E+00  3.80153539E-01  7.50401591E+00
  24   24   24     O    8   --   1.15237848E+02  9.49112996E+00 -3.55786219E-01  7.49545028E+00
  25   25   25     O    8   --   1.14955231E+02  9.49917390E+00 -1.14980099E+00  7.49421273E+00
  26   26   26     O    8   --   1.21366180E+02  9.59212699E+00  2.42168483E-01  7.50282942E+00
  27   27   27     O    8   --   1.18531552E+02  9.45916226E+00 -2.11063475E-01  7.49567639E+00
  28   28   28     O    8   --   1.20907422E+02  9.41724895E+00 -7.28548967E-01  7.50420414E+00
  29   29   29     O    8   --   9.85407999E+01  9.52234018E+00  2.20387083E+00  7.56332384E+00
  30   30   30     O    8   --   9.67513254E+01  9.51086660E+00  2.88380317E-01  7.55285686E+00
  31   31   31     O    8   --   9.44472063E+01  9.51182988E+00 -7.89662356E-01  7.55120658E+00
  32   32   32     O    8   --   9.80012349E+01  9.55748417E+00  5.85987141E-01  7.56712689E+00
  33   33   33     O    8   --   1.12646747E+02  9.46280965E+00 -3.50358434E-01  7.49300436E+00
  34   34   34     O    8   --   1.21880711E+02  9.47149109E+00  3.02371798E-03  7.50098595E+00
  35   35   35     O    8   --   1.21739865E+02  9.46905046E+00 -2.31626561E+00  7.50547831E+00
  36   36   36     O    8   --   1.16578327E+02  9.59728120E+00  7.60914866E-01  7.49380930E+00
  37   37   37     P    15  --   2.19704416E+01  1.11910183E+01  6.28785011E-01  1.33399593E+00
  38   38   38     P    15  --   2.15617937E+01  1.09608347E+01 -9.82959426E-01  1.33146731E+00
  39   39   39     P    15  --   2.18735225E+01  1.10774209E+01 -8.74709974E-01  1.33444718E+00
  40   40   40     P    15  --   2.18599723E+01  1.14477373E+01 -2.86646760E+00  1.33151865E+00
  41   41   41     P    15  --   2.19717382E+01  1.08009977E+01  2.97735601E-01  1.33007326E+00
  42   42   42     P    15  --   2.17633476E+01  1.14038952E+01 -1.79434791E+00  1.33205403E+00
  43   43   43     P    15  --   2.17589968E+01  1.11886728E+01 -9.46003516E-01  1.33070352E+00
  44   44   44     P    15  --   2.18725572E+01  1.17917332E+01  1.14581623E-01  1.32811577E+00
  45   45   45     P    15  --   2.21636191E+01  1.09073334E+01  4.56617686E-01  1.33398903E+00
  46   46   46     P    15  --   2.18174962E+01  1.14171236E+01 -1.78513698E+00  1.33106832E+00
  47   47   47     P    15  --   2.20201303E+01  1.10799005E+01 -3.61238725E-01  1.33540481E+00
  48   48   48     P    15  --   2.15747320E+01  1.10249261E+01  2.36148996E-01  1.32551614E+00
  49   49   49     K    19  --   1.38791509E+02  1.85883345E+01 -6.60412195E-01  8.10262927E+00
  50   50   50     K    19  --   1.37550565E+02  1.75804309E+01 -7.44685333E-01  8.10337947E+00
  51   51   51     K    19  --   1.38399274E+02  1.74952226E+01  2.41389113E-01  8.10276412E+00
  52   52   52     K    19  --   1.35727682E+02  1.77721327E+01  1.08155474E+00  8.10415192E+00
  53   53   53     Rb   37  --   1.69497327E+02  3.64834382E+01  1.16356746E+00  8.10414236E+00
  54   54   54     Rb   37  --   1.73090313E+02  3.80747482E+01 -8.50750001E-01  8.10217673E+00
  55   55   55     Rb   37  --   1.72955983E+02  3.61364097E+01 -2.41549903E-01  8.10105957E+00
  56   56   56     Rb   37  --   1.71568237E+02  3.44731075E+01 -5.70915910E-01  8.10336872E+00
  57   57   57     Tl   81  --   1.91758059E+02  7.30417667E+01  1.65600554E+00  1.41363629E+01
  58   58   58     Tl   81  --   1.94389128E+02  7.41057307E+01 -9.09785239E-02  1.41311574E+01
  59   59   59     Tl   81  --   1.95891212E+02  7.33471313E+01  2.52122643E+00  1.41340596E+01
  60   60   60     Tl   81  --   1.93871552E+02  7.33015361E+01  7.09869814E-02  1.41310785E+01
------------------------------------------------------------------------------------------------
  Sum                            6.26916561E+03  9.87005637E+02  4.62670180E-12  4.08000006E+02
```

The error bar is the root of the sum of the squares of the two changes in each element's mean. It covers the settings and the choice between these two functionals, and not the choice of how to divide space.

| Element | First run (e) | Lighter settings (e) | HSE06 (e) | ± |
| --- | --- | --- | --- | --- |
| Rb | +0.893 | +0.894 | +0.897 | 0.003 |
| K | +0.893 | +0.894 | +0.897 | 0.003 |
| Tl | +0.841 | +0.843 | +0.867 | 0.024 |
| P | +3.698 | +3.678 | +3.668 | 0.022 |
| O | -1.525 | -1.518 | -1.518 | 0.006 |

Hirshfeld's rule divides space otherwise. It shares the density at each point among the atoms in proportion to their free, neutral densities, and usually gives smaller charges. Here it was applied to the smooth valence density of the first run.

```
* Integrated atomic properties
# Integrable properties 1 to 4
# Id   cp   ncp   Name  Z   mult     Volume            Pop             Lap          electrons
  1    1    1      O    8   --   6.97737319E+01  8.31435020E+00 -2.36974716E+00  6.31116113E+00
  2    2    2      O    8   --   7.17044798E+01  8.33701453E+00 -2.38633579E+00  6.31980203E+00
  3    3    3      O    8   --   7.08449424E+01  8.37543511E+00 -2.35226340E+00  6.32153077E+00
  4    4    4      O    8   --   7.18990701E+01  8.33727195E+00 -2.37064955E+00  6.31084767E+00
  5    5    5      O    8   --   5.72208872E+01  8.20861504E+00 -3.03213553E+00  6.15178387E+00
  6    6    6      O    8   --   5.74314249E+01  8.15234846E+00 -3.01439875E+00  6.15134260E+00
  7    7    7      O    8   --   5.61082578E+01  8.15446495E+00 -2.98471722E+00  6.15876546E+00
  8    8    8      O    8   --   5.68979013E+01  8.15269083E+00 -2.98542356E+00  6.15916227E+00
  9    9    9      O    8   --   6.77590362E+01  8.29340575E+00 -2.36543350E+00  6.30612303E+00
  10   10   10     O    8   --   6.93360784E+01  8.42806521E+00 -2.40244965E+00  6.31168098E+00
  11   11   11     O    8   --   6.98070633E+01  8.28499303E+00 -2.34905658E+00  6.31385211E+00
  12   12   12     O    8   --   7.04536310E+01  8.37074300E+00 -2.34971645E+00  6.31791689E+00
  13   13   13     O    8   --   6.97102377E+01  8.31701069E+00 -2.35592945E+00  6.31135887E+00
  14   14   14     O    8   --   7.14382457E+01  8.31501547E+00 -2.35725367E+00  6.32499013E+00
  15   15   15     O    8   --   7.20002628E+01  8.31607741E+00 -2.33848821E+00  6.31758622E+00
  16   16   16     O    8   --   7.23490943E+01  8.36866353E+00 -2.39503040E+00  6.31726868E+00
  17   17   17     O    8   --   5.59025224E+01  8.15527350E+00 -3.02072647E+00  6.15240137E+00
  18   18   18     O    8   --   5.63282639E+01  8.20616358E+00 -3.01268420E+00  6.15750241E+00
  19   19   19     O    8   --   5.62233255E+01  8.17588631E+00 -3.00852549E+00  6.15661651E+00
  20   20   20     O    8   --   5.69603737E+01  8.19631123E+00 -3.01517903E+00  6.15427736E+00
  21   21   21     O    8   --   6.73966489E+01  8.29143021E+00 -2.37168996E+00  6.30816902E+00
  22   22   22     O    8   --   6.97639004E+01  8.37887144E+00 -2.37091360E+00  6.31191520E+00
  23   23   23     O    8   --   7.26130721E+01  8.30485883E+00 -2.33845034E+00  6.32083953E+00
  24   24   24     O    8   --   6.91747424E+01  8.28867765E+00 -2.36397334E+00  6.31371334E+00
  25   25   25     O    8   --   6.90711519E+01  8.33848361E+00 -2.37399384E+00  6.31050327E+00
  26   26   26     O    8   --   7.08233111E+01  8.34818776E+00 -2.38002840E+00  6.31436128E+00
  27   27   27     O    8   --   7.09672566E+01  8.36106093E+00 -2.34279342E+00  6.31919335E+00
  28   28   28     O    8   --   7.08353739E+01  8.32678889E+00 -2.37799499E+00  6.31495858E+00
  29   29   29     O    8   --   5.76574084E+01  8.20373761E+00 -3.01468709E+00  6.15603451E+00
  30   30   30     O    8   --   5.72510897E+01  8.24014976E+00 -3.02750322E+00  6.15246117E+00
  31   31   31     O    8   --   5.66284436E+01  8.18032860E+00 -3.00365775E+00  6.15770769E+00
  32   32   32     O    8   --   5.73996111E+01  8.14777438E+00 -3.00652549E+00  6.15734383E+00
  33   33   33     O    8   --   6.78678720E+01  8.40561220E+00 -2.39022199E+00  6.30774240E+00
  34   34   34     O    8   --   7.17427127E+01  8.33143881E+00 -2.35961681E+00  6.31695506E+00
  35   35   35     O    8   --   7.22212358E+01  8.36522174E+00 -2.34026719E+00  6.32172167E+00
  36   36   36     O    8   --   6.98317376E+01  8.30543876E+00 -2.36130685E+00  6.31158398E+00
  37   37   37     P    15  --   1.06345121E+02  1.45473946E+01  5.84019905E+00  4.57051982E+00
  38   38   38     P    15  --   1.04782229E+02  1.42460220E+01  5.89486890E+00  4.58049511E+00
  39   39   39     P    15  --   1.07352924E+02  1.42550906E+01  5.83471861E+00  4.56947218E+00
  40   40   40     P    15  --   1.07829595E+02  1.42248331E+01  5.82508524E+00  4.57088339E+00
  41   41   41     P    15  --   1.07097251E+02  1.41733345E+01  5.84176024E+00  4.56924979E+00
  42   42   42     P    15  --   1.05564790E+02  1.43053750E+01  5.86912651E+00  4.57384401E+00
  43   43   43     P    15  --   1.05614055E+02  1.45077609E+01  5.85251653E+00  4.57157557E+00
  44   44   44     P    15  --   1.07383113E+02  1.48332071E+01  5.82364222E+00  4.56885378E+00
  45   45   45     P    15  --   1.08153112E+02  1.42432765E+01  5.84306022E+00  4.57033397E+00
  46   46   46     P    15  --   1.06430303E+02  1.42987715E+01  5.86287595E+00  4.57411701E+00
  47   47   47     P    15  --   1.07355092E+02  1.50114912E+01  5.82215351E+00  4.56625607E+00
  48   48   48     P    15  --   1.05482829E+02  1.42446348E+01  5.85258792E+00  4.57353281E+00
  49   49   49     K    19  --   2.00675653E+02  1.82925808E+01  2.10180706E+00  8.70161455E+00
  50   50   50     K    19  --   1.97383216E+02  1.87860591E+01  2.10034279E+00  8.70133439E+00
  51   51   51     K    19  --   1.99177221E+02  1.83517047E+01  2.03925688E+00  8.68485765E+00
  52   52   52     K    19  --   1.96309078E+02  1.84766966E+01  2.14473140E+00  8.71356771E+00
  53   53   53     Rb   37  --   2.24243909E+02  6.34967297E+01  2.17542176E+00  8.68777976E+00
  54   54   54     Rb   37  --   2.28366487E+02  3.52818655E+01  2.14378659E+00  8.67615311E+00
  55   55   55     Rb   37  --   2.28294288E+02  3.50978806E+01  2.10084543E+00  8.66555004E+00
  56   56   56     Rb   37  --   2.27136590E+02  3.55458365E+01  2.21781976E+00  8.69878274E+00
  57   57   57     Tl   81  --   2.27395240E+02  8.69770260E+01  1.47018822E+00  1.45622353E+01
  58   58   58     Tl   81  --   2.29048656E+02  7.62356150E+01  1.36844709E+00  1.45322163E+01
  59   59   59     Tl   81  --   2.30854574E+02  8.45716878E+01  1.42583856E+00  1.45468954E+01
  60   60   60     Tl   81  --   2.29495889E+02  7.44927165E+01  1.43868792E+00  1.45487059E+01
------------------------------------------------------------------------------------------------
  Sum                            6.26916561E+03  1.03677545E+03  7.18548598E-09  4.08000001E+02
```

critic2 took 23.2 s, reading the grids included, with 16 threads (AMD EPYC).

| Element | Valence | Mean N | Hirshfeld charge (e) | Bader charge (e) |
| --- | --- | --- | --- | --- |
| Rb | 9 | 8.682 | +0.318 | +0.893 |
| K | 9 | 8.700 | +0.300 | +0.893 |
| Tl | 15 | 14.547 | +0.452 | +0.841 |
| P | 5 | 4.572 | +0.428 | +3.698 |
| O | 6 | 6.262 | -0.262 | -1.525 |

The nominal charges are oxidation states that were assumed with the composition, and not calculated, so they need not be this structure's. Against them the mean Bader charges are Rb +0.89 for +1 (89%), K +0.89 for +1 (89%), Tl +0.84 for +1 (84%), P +3.70 for +5 (74%) and O -1.52 for -2 (76%).

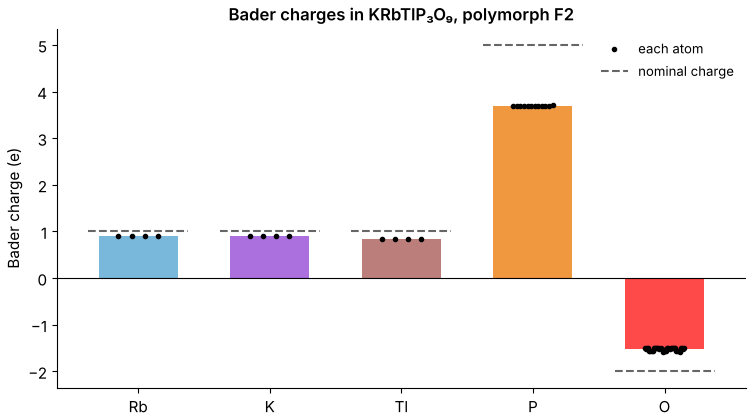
Ordering F2-1592 (P1). The Bader charge of each atom (dots) and each element's mean (bars), with the assumed nominal charges (dashed).

Neighbours are pairs with no third atom in the sphere that they span, and within 1.2 times either atom's nearest distance, with each distance scaled by the two covalent radii. A contact with under a fifth of the density of the densest one between the same elements is left out, as is one whose line dips twice. Along each pair's straight line the density of all electrons was interpolated, and its least value found. That lies close to the bond critical point of an unbent bond. It is low where closed shells touch, and higher where electrons are shared. Its place divides the distance into two radii.

| Pair | Distance (Å) | In the cell | Least density (e/Å³) | First radius (Å) | Second radius (Å) |
| --- | --- | --- | --- | --- | --- |
| P9–O28 | 1.485 | 1 | 1.704 | 0.61 | 0.88 |
| P4–O23 | 1.486 | 1 | 1.702 | 0.61 | 0.88 |
| P7–O14 | 1.486 | 1 | 1.702 | 0.61 | 0.88 |
| P8–O35 | 1.486 | 1 | 1.701 | 0.61 | 0.88 |
| P10–O27 | 1.486 | 1 | 1.703 | 0.61 | 0.88 |
| P11–O34 | 1.486 | 1 | 1.702 | 0.61 | 0.88 |
| P12–O25 | 1.486 | 1 | 1.701 | 0.61 | 0.88 |
| P3–O2 | 1.487 | 1 | 1.697 | 0.61 | 0.88 |
| P3–O10 | 1.487 | 1 | 1.696 | 0.61 | 0.88 |
| P4–O1 | 1.487 | 1 | 1.697 | 0.61 | 0.88 |
| P5–O16 | 1.487 | 1 | 1.698 | 0.61 | 0.88 |
| P5–O24 | 1.487 | 1 | 1.699 | 0.61 | 0.88 |
| P8–O13 | 1.487 | 1 | 1.699 | 0.61 | 0.88 |
| P9–O36 | 1.487 | 1 | 1.698 | 0.61 | 0.88 |
| P1–O12 | 1.488 | 1 | 1.694 | 0.61 | 0.88 |
| P1–O4 | 1.488 | 1 | 1.693 | 0.61 | 0.88 |
| P2–O3 | 1.488 | 1 | 1.694 | 0.61 | 0.88 |
| P6–O15 | 1.488 | 1 | 1.694 | 0.61 | 0.88 |
| P7–O22 | 1.488 | 1 | 1.696 | 0.61 | 0.88 |
| P10–O21 | 1.488 | 1 | 1.691 | 0.61 | 0.88 |
| P12–O11 | 1.488 | 1 | 1.695 | 0.61 | 0.88 |
| P2–O33 | 1.489 | 1 | 1.689 | 0.61 | 0.88 |
| P11–O26 | 1.489 | 1 | 1.689 | 0.61 | 0.88 |
| P6–O9 | 1.490 | 1 | 1.689 | 0.61 | 0.88 |
| P5–O20 | 1.611 | 1 | 1.244 | 0.64 | 0.97 |
| P6–O7 | 1.611 | 1 | 1.245 | 0.64 | 0.97 |
| P2–O31 | 1.612 | 1 | 1.240 | 0.64 | 0.97 |
| P7–O17 | 1.612 | 1 | 1.240 | 0.64 | 0.97 |
| P10–O19 | 1.612 | 1 | 1.238 | 0.64 | 0.97 |
| P12–O30 | 1.613 | 1 | 1.234 | 0.65 | 0.97 |
| P3–O5 | 1.614 | 1 | 1.238 | 0.65 | 0.97 |
| P7–O18 | 1.614 | 1 | 1.228 | 0.65 | 0.97 |
| P3–O6 | 1.615 | 1 | 1.233 | 0.65 | 0.97 |
| P8–O18 | 1.615 | 1 | 1.225 | 0.65 | 0.97 |
| P9–O32 | 1.615 | 1 | 1.228 | 0.65 | 0.97 |
| P4–O6 | 1.616 | 1 | 1.230 | 0.65 | 0.97 |
| P1–O8 | 1.617 | 1 | 1.227 | 0.65 | 0.97 |
| P2–O8 | 1.617 | 1 | 1.227 | 0.65 | 0.97 |
| P5–O19 | 1.617 | 1 | 1.224 | 0.65 | 0.97 |
| P11–O30 | 1.617 | 1 | 1.226 | 0.65 | 0.97 |
| P12–O17 | 1.617 | 1 | 1.224 | 0.65 | 0.97 |
| P10–O32 | 1.618 | 1 | 1.222 | 0.65 | 0.97 |
| P1–O7 | 1.619 | 1 | 1.222 | 0.65 | 0.97 |
| P6–O20 | 1.619 | 1 | 1.219 | 0.65 | 0.97 |
| P11–O29 | 1.619 | 1 | 1.225 | 0.65 | 0.97 |
| P9–O31 | 1.621 | 1 | 1.214 | 0.65 | 0.97 |
| P8–O5 | 1.622 | 1 | 1.216 | 0.65 | 0.97 |
| P4–O29 | 1.625 | 1 | 1.205 | 0.65 | 0.97 |
| Tl3–O9 | 2.806 | 1 | 0.155 | 1.49 | 1.32 |
| Rb1–O14 | 2.827 | 1 | 0.111 | 1.50 | 1.33 |
| Rb2–O24 | 2.834 | 1 | 0.108 | 1.50 | 1.33 |
| Rb4–O11 | 2.853 | 1 | 0.104 | 1.51 | 1.34 |
| Rb2–O2 | 2.860 | 1 | 0.103 | 1.52 | 1.34 |
| Rb4–O27 | 2.862 | 1 | 0.102 | 1.52 | 1.35 |
| Rb1–O33 | 2.872 | 1 | 0.109 | 1.52 | 1.35 |
| Rb1–O36 | 2.876 | 1 | 0.099 | 1.52 | 1.35 |
| Rb2–O21 | 2.877 | 1 | 0.107 | 1.52 | 1.35 |
| Rb3–O16 | 2.878 | 1 | 0.099 | 1.53 | 1.35 |
| Rb3–O10 | 2.885 | 1 | 0.108 | 1.53 | 1.36 |
| Rb3–O34 | 2.886 | 1 | 0.098 | 1.53 | 1.36 |
| Rb2–O12 | 2.887 | 1 | 0.107 | 1.53 | 1.36 |
| Rb4–O22 | 2.924 | 1 | 0.098 | 1.55 | 1.37 |
| Rb3–O14 | 2.927 | 1 | 0.097 | 1.55 | 1.38 |
| Rb1–O28 | 2.932 | 1 | 0.095 | 1.55 | 1.38 |
| Rb4–O23 | 2.941 | 1 | 0.096 | 1.56 | 1.38 |
| Rb1–O2 | 2.942 | 1 | 0.096 | 1.56 | 1.38 |
| Rb2–O26 | 2.950 | 1 | 0.094 | 1.56 | 1.39 |
| Rb1–O24 | 2.951 | 1 | 0.095 | 1.53 | 1.42 |
| Rb4–O25 | 2.952 | 1 | 0.091 | 1.56 | 1.39 |
| Rb3–O35 | 2.955 | 1 | 0.092 | 1.57 | 1.39 |
| Rb2–O16 | 2.967 | 1 | 0.089 | 1.57 | 1.39 |
| Rb4–O3 | 2.969 | 1 | 0.091 | 1.57 | 1.40 |
| Rb3–O28 | 2.982 | 1 | 0.087 | 1.58 | 1.40 |
| Rb4–O18 | 3.063 | 1 | 0.067 | 1.62 | 1.44 |
| Rb1–O8 | 3.065 | 1 | 0.066 | 1.62 | 1.44 |
| Rb3–O5 | 3.087 | 1 | 0.064 | 1.64 | 1.45 |
| Rb2–O32 | 3.157 | 1 | 0.055 | 1.67 | 1.48 |
| K3–O22 | 2.728 | 1 | 0.103 | 1.39 | 1.34 |
| K4–O35 | 2.761 | 1 | 0.096 | 1.41 | 1.35 |
| K2–O9 | 2.764 | 1 | 0.103 | 1.41 | 1.35 |
| K1–O34 | 2.766 | 1 | 0.103 | 1.41 | 1.36 |
| K1–O3 | 2.777 | 1 | 0.092 | 1.42 | 1.36 |
| K4–O13 | 2.778 | 1 | 0.098 | 1.42 | 1.36 |
| K2–O26 | 2.791 | 1 | 0.089 | 1.42 | 1.37 |
| K4–O15 | 2.793 | 1 | 0.088 | 1.42 | 1.37 |
| K2–O12 | 2.804 | 1 | 0.087 | 1.43 | 1.37 |
| K3–O23 | 2.811 | 1 | 0.094 | 1.43 | 1.38 |
| K3–O34 | 2.816 | 1 | 0.095 | 1.44 | 1.38 |
| K2–O36 | 2.826 | 1 | 0.092 | 1.44 | 1.38 |
| K1–O23 | 2.830 | 1 | 0.082 | 1.44 | 1.39 |
| K3–O4 | 2.848 | 1 | 0.079 | 1.45 | 1.40 |
| K1–O35 | 2.850 | 1 | 0.087 | 1.45 | 1.40 |
| K4–O11 | 2.859 | 1 | 0.087 | 1.43 | 1.43 |
| K1–O1 | 2.863 | 1 | 0.082 | 1.46 | 1.40 |
| K4–O10 | 2.865 | 1 | 0.083 | 1.46 | 1.40 |
| K2–O14 | 2.875 | 1 | 0.083 | 1.47 | 1.41 |
| K3–O2 | 2.879 | 1 | 0.080 | 1.47 | 1.41 |
| K4–O27 | 2.882 | 1 | 0.080 | 1.47 | 1.41 |
| K3–O16 | 2.900 | 1 | 0.078 | 1.45 | 1.45 |
| K2–O4 | 2.909 | 1 | 0.074 | 1.48 | 1.43 |
| K1–O15 | 2.925 | 1 | 0.073 | 1.46 | 1.46 |
| K4–O6 | 3.041 | 1 | 0.051 | 1.55 | 1.49 |
| K2–O20 | 3.096 | 1 | 0.046 | 1.58 | 1.52 |
| K1–O30 | 3.110 | 1 | 0.044 | 1.59 | 1.52 |
| Rb4–Tl1 | 3.913 | 1 | 0.026 | 1.88 | 2.03 |
| Rb1–Tl2 | 3.948 | 1 | 0.024 | 1.90 | 2.05 |
| Rb4–Tl4 | 4.020 | 1 | 0.021 | 1.93 | 2.09 |
| K1–Tl3 | 3.894 | 1 | 0.020 | 1.75 | 2.14 |
| K4–Tl4 | 3.903 | 1 | 0.020 | 1.80 | 2.11 |
| K2–Tl2 | 3.967 | 1 | 0.018 | 1.79 | 2.18 |
| K1–Tl1 | 4.036 | 1 | 0.016 | 1.82 | 2.22 |
| K4–Tl3 | 4.044 | 1 | 0.016 | 1.86 | 2.18 |
| Rb2–Rb3 | 3.929 | 1 | 0.016 | 1.96 | 1.96 |
| Rb1–Rb3 | 3.948 | 1 | 0.016 | 1.97 | 1.97 |
| K3–Rb2 | 3.984 | 1 | 0.011 | 1.91 | 2.07 |
| K2–K3 | 4.014 | 1 | 0.009 | 2.01 | 2.01 |

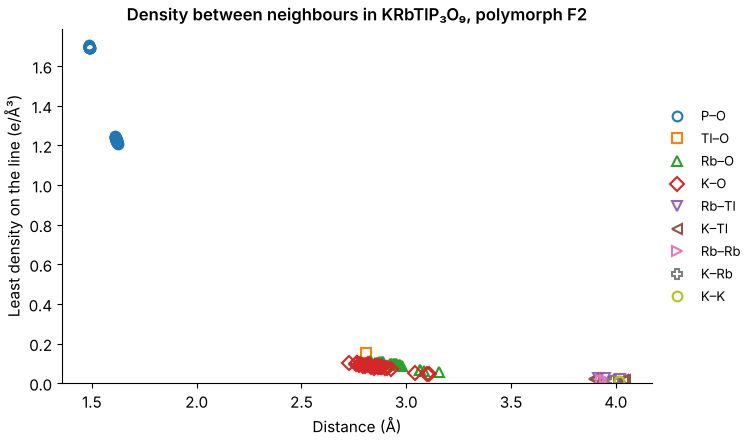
Ordering F2-1592 (P1). The least electron density on the straight line between each pair of neighbours, against their distance.

This is the density in e/Å³ along the densest contact of each pair of elements, against the share of the way from the first atom to the second.

| Share | P–O, 1.48 Å | Tl–O, 2.81 Å | Rb–O, 2.83 Å | K–O, 2.76 Å | Rb–Tl, 3.91 Å | K–Tl, 3.89 Å | Rb–Rb, 3.93 Å | K–Rb, 3.98 Å | K–K, 4.01 Å |
| --- | --- | --- | --- | --- | --- | --- | --- | --- | --- |
| 0.15 | 47.4 | 21.9 | 9.91 | 4.7 | 3.04 | 3.01 | 3.01 | 2.87 | 2.82 |
| 0.20 | 19.2 | 9.42 | 3.33 | 3.31 | 1.52 | 1.32 | 1.5 | 1.21 | 1.18 |
| 0.25 | 7.54 | 3.94 | 1.97 | 1.96 | 0.684 | 0.494 | 0.675 | 0.438 | 0.419 |
| 0.30 | 3.32 | 1.7 | 1.16 | 1.02 | 0.282 | 0.175 | 0.277 | 0.151 | 0.143 |
| 0.35 | 2 | 0.795 | 0.639 | 0.503 | 0.114 | 0.0646 | 0.111 | 0.0537 | 0.0505 |
| 0.40 | 1.71 | 0.41 | 0.339 | 0.249 | 0.0495 | 0.0286 | 0.0457 | 0.0219 | 0.0203 |
| 0.45 | 1.78 | 0.238 | 0.186 | 0.138 | 0.0287 | 0.0203 | 0.0222 | 0.0126 | 0.0111 |
| 0.50 | 2.01 | 0.166 | 0.121 | 0.104 | 0.0276 | 0.0246 | 0.0164 | 0.0121 | 0.00902 |
| 0.55 | 2.35 | 0.158 | 0.114 | 0.12 | 0.0413 | 0.041 | 0.0221 | 0.019 | 0.011 |
| 0.60 | 2.8 | 0.207 | 0.161 | 0.188 | 0.0772 | 0.0789 | 0.0455 | 0.0405 | 0.0202 |
| 0.65 | 3.4 | 0.334 | 0.282 | 0.333 | 0.157 | 0.162 | 0.111 | 0.1 | 0.0504 |
| 0.70 | 4.17 | 0.603 | 0.541 | 0.625 | 0.346 | 0.355 | 0.277 | 0.255 | 0.143 |
| 0.75 | 5.1 | 1.17 | 1.09 | 1.23 | 0.842 | 0.863 | 0.675 | 0.633 | 0.42 |
| 0.80 | 6.22 | 2.27 | 2.19 | 2.38 | 2.42 | 2.47 | 1.5 | 1.44 | 1.18 |
| 0.85 | 9.24 | 4.25 | 4.17 | 4.42 | 8.01 | 8.16 | 3.01 | 2.92 | 2.83 |

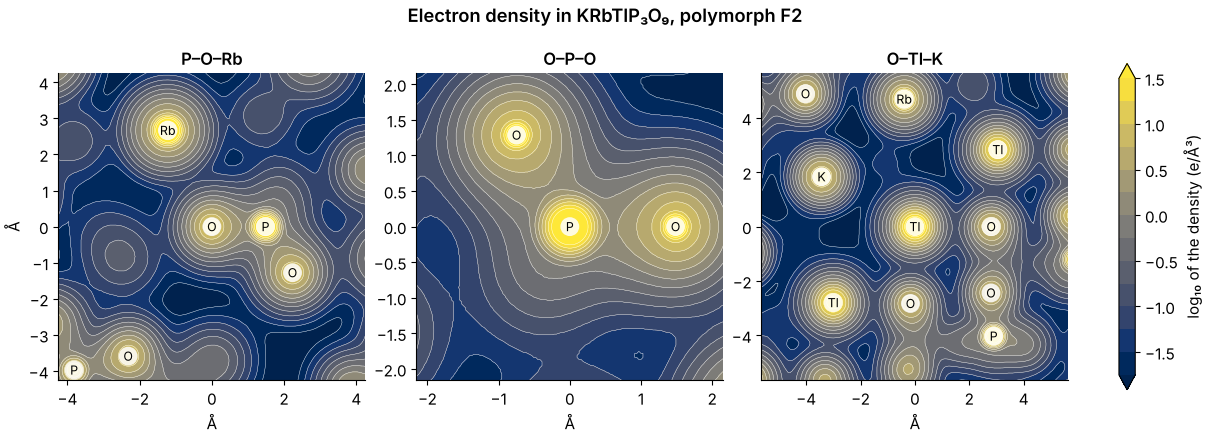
Ordering F2-1592 (P1). The density of all electrons in planes through P–O–Rb, O–P–O and O–Tl–K, with contours a quarter of a decade apart. Atoms within 0.35 Å of a plane are labelled.

The electron localisation function, ELF, is near 1 where electrons pair, 0.5 in a uniform gas, and near 0 between closed shells. It was found from the smooth valence orbitals on a grid of 48×64×80 points, so it is only qualitative near a nucleus, and means nothing inside the cores. These are its values along the same lines.

| Share | P–O | Tl–O | Rb–O | K–O | Rb–Tl | K–Tl | Rb–Rb | K–Rb | K–K |
| --- | --- | --- | --- | --- | --- | --- | --- | --- | --- |
| 0.25 | 0.29 | 0.18 | 0.89 | 0.87 | 0.86 | 0.79 | 0.86 | 0.77 | 0.77 |
| 0.30 | 0.49 | 0.30 | 0.88 | 0.84 | 0.74 | 0.54 | 0.75 | 0.52 | 0.50 |
| 0.35 | 0.65 | 0.37 | 0.82 | 0.70 | 0.43 | 0.15 | 0.49 | 0.15 | 0.13 |
| 0.40 | 0.75 | 0.31 | 0.61 | 0.36 | 0.07 | 0.01 | 0.12 | 0.01 | 0.01 |
| 0.45 | 0.80 | 0.18 | 0.23 | 0.07 | 0.01 | 0.01 | 0.01 | 0.00 | 0.00 |
| 0.50 | 0.83 | 0.09 | 0.04 | 0.03 | 0.02 | 0.02 | 0.00 | 0.00 | 0.00 |
| 0.55 | 0.83 | 0.09 | 0.04 | 0.07 | 0.09 | 0.13 | 0.01 | 0.01 | 0.00 |
| 0.60 | 0.83 | 0.23 | 0.18 | 0.36 | 0.29 | 0.33 | 0.12 | 0.11 | 0.01 |
| 0.65 | 0.80 | 0.54 | 0.54 | 0.67 | 0.39 | 0.40 | 0.49 | 0.45 | 0.13 |
| 0.70 | 0.74 | 0.75 | 0.78 | 0.81 | 0.42 | 0.43 | 0.75 | 0.74 | 0.51 |
| 0.75 | 0.63 | 0.84 | 0.85 | 0.86 | 0.42 | 0.42 | 0.86 | 0.86 | 0.77 |

| Pair | Mean ELF where the density is least |
| --- | --- |
| P–O | 0.79 |
| Tl–O | 0.08 |
| Rb–O | 0.03 |
| K–O | 0.02 |
| Rb–Tl | 0.01 |
| K–Tl | 0.01 |
| Rb–Rb | 0.00 |
| K–Rb | 0.00 |
| K–K | 0.00 |

Its maxima above 0.6 that lie over 0.45 Å from every nucleus mark bonding pairs, lone pairs, or the closed outer shell of an anion or a cation. One this close to a heavy atom can lie inside its core. In a void with almost no density the function is unreliable. Those over 0.5 Å beyond the nearest atom's covalent radius aren't listed. This is the highest beside each site.

| Nearest site | ELF | Fractional position | Distance (Å) | Next nearest | Its distance (Å) |
| --- | --- | --- | --- | --- | --- |
| Rb2 | 0.90 | 0.646 0.281 0.650 | 0.75 | O16 | 2.56 |
| Rb3 | 0.90 | 0.833 0.984 0.862 | 0.74 | O10 | 2.47 |
| Rb1 | 0.90 | 0.292 0.953 0.638 | 0.80 | O24 | 2.46 |
| Rb4 | 0.90 | 0.292 0.656 0.138 | 0.74 | O25 | 2.57 |
| O20 | 0.89 | 0.896 0.328 0.562 | 0.61 | P6 | 1.95 |
| O5 | 0.89 | 0.208 0.141 0.950 | 0.64 | P3 | 1.93 |
| O30 | 0.89 | 0.958 0.547 0.075 | 0.64 | P11 | 1.96 |
| O31 | 0.89 | 0.583 0.656 0.450 | 0.62 | P9 | 1.92 |
| O7 | 0.89 | 0.250 0.328 0.450 | 0.63 | P1 | 1.95 |
| O32 | 0.89 | 0.583 0.000 0.562 | 0.62 | P10 | 1.94 |
| O29 | 0.89 | 0.542 0.469 0.950 | 0.61 | P4 | 1.92 |
| O8 | 0.89 | 0.208 0.656 0.550 | 0.62 | P2 | 1.92 |
| O17 | 0.89 | 0.875 0.812 0.950 | 0.62 | P7 | 1.94 |
| O18 | 0.89 | 0.312 0.875 0.050 | 0.60 | P8 | 1.91 |
| O6 | 0.89 | 0.625 0.203 0.062 | 0.57 | P3 | 1.90 |
| O19 | 0.89 | 0.938 0.000 0.450 | 0.63 | P5 | 1.93 |
| K1 | 0.88 | 0.979 0.312 0.138 | 0.67 | O35 | 2.48 |
| K2 | 0.88 | 0.958 0.609 0.650 | 0.68 | O4 | 2.52 |
| K4 | 0.88 | 0.646 0.984 0.138 | 0.69 | O13 | 2.46 |
| K3 | 0.88 | 0.188 0.312 0.850 | 0.70 | O2 | 2.41 |
| O13 | 0.87 | 0.458 0.094 0.175 | 0.63 | P8 | 1.95 |
| O21 | 0.87 | 0.562 0.172 0.475 | 0.59 | P10 | 1.89 |
| O33 | 0.87 | 0.229 0.844 0.475 | 0.63 | P2 | 1.91 |
| O22 | 0.87 | 0.167 0.594 0.900 | 0.60 | P7 | 1.87 |
| O11 | 0.87 | 0.646 0.781 0.100 | 0.61 | P12 | 1.93 |
| O4 | 0.87 | 0.167 0.500 0.675 | 0.63 | P1 | 1.92 |
| O1 | 0.87 | 0.771 0.422 0.175 | 0.59 | P4 | 1.86 |
| O28 | 0.87 | 0.521 0.844 0.675 | 0.58 | P9 | 1.88 |
| O15 | 0.87 | 0.875 0.203 0.300 | 0.61 | P6 | 1.93 |
| O35 | 0.87 | 0.979 0.047 0.100 | 0.61 | P8 | 1.92 |
| O12 | 0.87 | 0.583 0.516 0.588 | 0.61 | P1 | 1.92 |
| O24 | 0.87 | 0.271 0.156 0.600 | 0.61 | P5 | 1.97 |
| O36 | 0.87 | 0.917 0.812 0.600 | 0.59 | P9 | 1.89 |
| O27 | 0.87 | 0.625 0.906 0.275 | 0.62 | P10 | 1.93 |
| O14 | 0.87 | 0.042 0.859 0.812 | 0.57 | P7 | 1.89 |
| O25 | 0.87 | 0.083 0.766 0.188 | 0.58 | P12 | 1.88 |
| O9 | 0.87 | 0.896 0.516 0.475 | 0.56 | P6 | 1.91 |
| O34 | 0.87 | 0.896 0.297 0.975 | 0.63 | P11 | 1.92 |
| O23 | 0.87 | 0.312 0.391 0.100 | 0.62 | P4 | 1.92 |
| O16 | 0.87 | 0.875 0.188 0.688 | 0.58 | P5 | 1.88 |
| O10 | 0.87 | 0.562 0.969 0.975 | 0.62 | P3 | 1.87 |
| O2 | 0.87 | 0.375 0.203 0.825 | 0.58 | P3 | 1.86 |
| O3 | 0.87 | 0.208 0.531 0.300 | 0.58 | P2 | 1.91 |
| O26 | 0.87 | 0.812 0.531 0.812 | 0.62 | P11 | 1.95 |

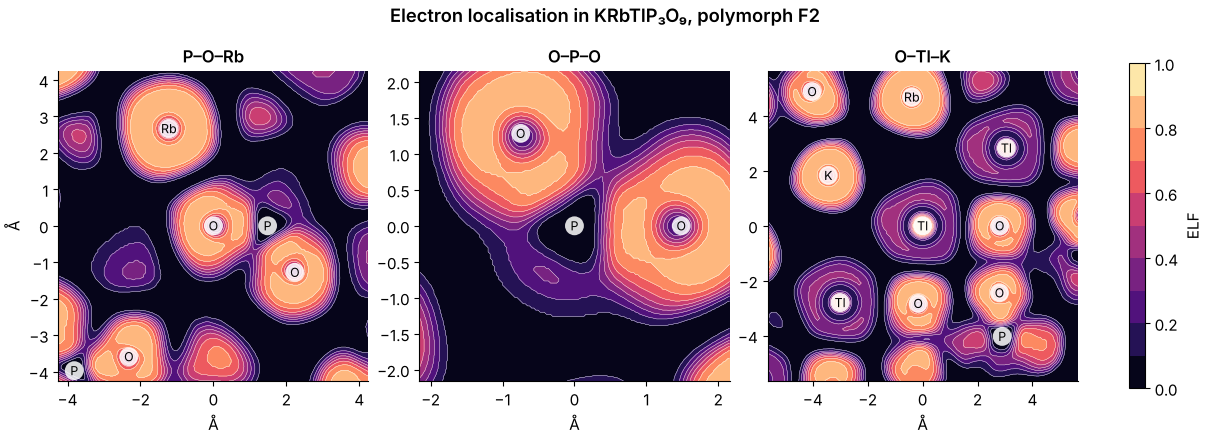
Ordering F2-1592 (P1). The electron localisation function of the valence electrons in planes through P–O–Rb, O–P–O and O–Tl–K. Atoms within 0.35 Å of a plane are labelled, and values inside their cores mean nothing. Any specks or ragged edges where the density is low are numerical noise.

VASP averages an electron's electrostatic energy in the smooth density over a small sphere round each nucleus. Between atoms of one element, a lower energy tends to bind the core electrons more tightly. It isn't a core level, which also feels exchange and correlation, and the true shape of the atom's own shells inside its sphere. So calculated core levels can split by more or less. These are VASP's values in eV, with the atoms in order of atomic number.

```
 average (electrostatic) potential at core
       1-120.6561       2-120.6822       3-120.7793       4-120.7265       5-122.7485
       6-122.7329       7-122.7744       8-122.7991       9-120.7555      10-120.6493
      11-120.7094      12-120.7097      13-120.6554      14-120.6961      15-120.7679
      16-120.7369      17-122.7655      18-122.7346      19-122.7981      20-122.7933
      21-120.7394      22-120.6842      23-120.6035      24-120.7031      25-120.6728
      26-120.7221      27-120.7342      28-120.6703      29-122.7367      30-122.7553
      31-122.8170      32-122.7945      33-120.7749      34-120.6309      35-120.6235
      36-120.7105      37-136.8885      38-136.9313      39-136.8210      40-136.8026
      41-136.8774      42-136.9086      43-136.8503      44-136.8186      45-136.8663
      46-136.8899      47-136.8476      48-136.8428      49 -82.2082      50 -82.2004
      51 -82.2231      52 -82.0978      53 -56.7837      54 -56.8475      55 -56.9024
      56 -56.7776      57 -54.8308      58 -54.9291      59 -54.9433      60 -54.9160
```

| Site | Energy at the core (eV) | Below the element's mean (eV) | Madelung potential of the Bader charges (V) | Of the nominal charges (V) |
| --- | --- | --- | --- | --- |
| Rb1 | -56.784 | -0.04 | -9.36 | -11.31 |
| K1 | -82.208 | +0.03 | -9.72 | -11.85 |
| K2 | -82.200 | +0.02 | -9.87 | -11.98 |
| K3 | -82.223 | +0.04 | -9.81 | -11.92 |
| K4 | -82.098 | -0.08 | -9.90 | -12.10 |
| Rb2 | -56.847 | +0.02 | -9.37 | -11.36 |
| Rb3 | -56.902 | +0.07 | -9.22 | -11.12 |
| Rb4 | -56.778 | -0.05 | -9.15 | -11.09 |
| Tl1 | -54.831 | -0.07 | -9.01 | -11.29 |
| Tl2 | -54.929 | +0.02 | -9.04 | -11.22 |
| Tl3 | -54.943 | +0.04 | -8.90 | -11.15 |
| Tl4 | -54.916 | +0.01 | -9.04 | -11.32 |
| P1 | -136.888 | +0.03 | -42.38 | -56.15 |
| P2 | -136.931 | +0.07 | -42.37 | -56.12 |
| P3 | -136.821 | -0.04 | -42.42 | -56.15 |
| P4 | -136.803 | -0.06 | -42.31 | -56.01 |
| P5 | -136.877 | +0.02 | -42.61 | -56.40 |
| P6 | -136.909 | +0.05 | -42.46 | -56.30 |
| P7 | -136.850 | -0.01 | -42.56 | -56.29 |
| P8 | -136.819 | -0.04 | -42.45 | -56.19 |
| P9 | -136.866 | 0.00 | -42.54 | -56.34 |
| P10 | -136.890 | +0.03 | -42.60 | -56.44 |
| P11 | -136.848 | -0.01 | -42.39 | -56.15 |
| P12 | -136.843 | -0.02 | -42.45 | -56.18 |
| O1 | -120.656 | -0.73 | +21.61 | +29.09 |
| O2 | -120.682 | -0.71 | +21.72 | +29.03 |
| O3 | -120.779 | -0.61 | +21.75 | +29.18 |
| O4 | -120.727 | -0.66 | +21.51 | +28.92 |
| O5 | -122.749 | +1.36 | +27.69 | +37.05 |
| O6 | -122.733 | +1.34 | +27.63 | +37.11 |
| O7 | -122.774 | +1.38 | +27.62 | +37.18 |
| O8 | -122.799 | +1.41 | +27.67 | +37.08 |
| O9 | -120.755 | -0.63 | +20.87 | +28.21 |
| O10 | -120.649 | -0.74 | +21.16 | +28.50 |
| O11 | -120.709 | -0.68 | +21.13 | +28.42 |
| O12 | -120.710 | -0.68 | +21.08 | +28.42 |
| O13 | -120.655 | -0.73 | +21.54 | +28.98 |
| O14 | -120.696 | -0.69 | +21.65 | +28.95 |
| O15 | -120.768 | -0.62 | +21.46 | +28.78 |
| O16 | -120.737 | -0.65 | +21.59 | +28.80 |
| O17 | -122.766 | +1.38 | +27.78 | +37.19 |
| O18 | -122.735 | +1.34 | +27.67 | +37.17 |
| O19 | -122.798 | +1.41 | +27.58 | +37.07 |
| O20 | -122.793 | +1.40 | +27.66 | +37.00 |
| O21 | -120.739 | -0.65 | +20.93 | +28.25 |
| O22 | -120.684 | -0.71 | +21.15 | +28.48 |
| O23 | -120.603 | -0.79 | +21.41 | +28.65 |
| O24 | -120.703 | -0.69 | +21.06 | +28.36 |
| O25 | -120.673 | -0.72 | +21.55 | +28.98 |
| O26 | -120.722 | -0.67 | +21.59 | +28.98 |
| O27 | -120.734 | -0.66 | +21.49 | +28.83 |
| O28 | -120.670 | -0.72 | +21.52 | +28.93 |
| O29 | -122.737 | +1.35 | +27.65 | +37.04 |
| O30 | -122.755 | +1.37 | +27.71 | +37.22 |
| O31 | -122.817 | +1.43 | +27.60 | +37.15 |
| O32 | -122.794 | +1.40 | +27.66 | +37.02 |
| O33 | -120.775 | -0.62 | +20.97 | +28.33 |
| O34 | -120.631 | -0.76 | +21.23 | +28.43 |
| O35 | -120.624 | -0.77 | +21.36 | +28.55 |
| O36 | -120.710 | -0.68 | +20.90 | +28.21 |

The Madelung potentials are Ewald sums over point charges at the other nuclei. A higher one binds electrons more tightly, but it leaves out the atom's own charge and the shapes of its neighbours, so it need not follow small shifts. Their energy, E = ½ Σ qV, is -27.28 eV per atom with the Bader charges and -48.15 with the nominal ones.

### Means over the orderings

The weights are scaled to add to one: 0.412, 0.359 and 0.230. The spread is the weighted standard deviation.

| Element | Bader charge (e) | Spread between orderings (e) | Volume (Å³) |
| --- | --- | --- | --- |
| Rb | +0.893 | 0.000 | 25.53 |
| K | +0.892 | 0.001 | 20.24 |
| Tl | +0.842 | 0.001 | 28.85 |
| P | +3.698 | 0.000 | 3.19 |
| O | -1.525 | 0.000 | 16.44 |

| Pair | Distance (Å) | Least density (e/Å³) | Orderings that have it |
| --- | --- | --- | --- |
| P–O | 1.552 | 1.463 | F2-229 (P1), F2-895 (P1) and F2-1592 (P1) |
| Tl–O | 2.857 | 0.137 | F2-229 (P1), F2-895 (P1) and F2-1592 (P1) |
| Rb–O | 2.938 | 0.093 | F2-229 (P1), F2-895 (P1) and F2-1592 (P1) |
| K–O | 2.838 | 0.087 | F2-229 (P1), F2-895 (P1) and F2-1592 (P1) |
| Tl–Tl | 3.924 | 0.036 | F2-229 (P1) and F2-895 (P1) |
| Rb–Tl | 3.961 | 0.024 | F2-229 (P1), F2-895 (P1) and F2-1592 (P1) |
| K–Tl | 3.972 | 0.018 | F2-229 (P1), F2-895 (P1) and F2-1592 (P1) |
| Rb–Rb | 3.968 | 0.015 | F2-229 (P1), F2-895 (P1) and F2-1592 (P1) |
| K–Rb | 3.962 | 0.012 | F2-229 (P1), F2-895 (P1) and F2-1592 (P1) |
| K–K | 3.970 | 0.010 | F2-229 (P1), F2-895 (P1) and F2-1592 (P1) |

## Thermal expansion and heat capacity of polymorph F2

The phonons here are calculated in the learned interatomic potential that was used for the structure search.

A harmonic crystal doesn't expand. A real one does because its frequencies change with strain, so that straining it can lower the phonons' free energy at the cost of some elastic energy. Two routes are taken. The first expands to first order about the static structure, which gives every direction. The second finds the least of the free energy over several volumes, which also gives the bulk modulus against temperature, but it keeps the static shape of the cell at each volume. Neither includes the change of frequency that the phonons' own amplitudes bring.

Polymorph F2 is an ensemble of orderings. The values are for ordering F2-229 (P1, 60 atoms), ordering F2-895 (P1, 60 atoms) and ordering F2-1592 (P1, 60 atoms), which stand for 40%, 35% and 22% of its weight at 300 K, each for itself and for any uncalculated orderings that are assigned to it. Its values are their averages with those weights, scaled to add up to one, at every temperature, and a spread is their weighted standard deviation. Each is a periodic ordering, so disorder within a crystal isn't included.

### Ordering F2-229

The ordering (P1, 60 atoms) was taken from DFT and relaxed again in the learned potential, since phonons need a structure at rest in the forces that are used. Its volume went from 15.477 to 15.604 Å³ per atom, a change of 0.8%, and the furthest that an atom moved within the cell was 0.039 Å. The conventional cell is then a = 7.500, b = 10.437 and c = 12.688 Å, with α = 105.4°, β = 100.5° and γ = 92.9°.

The force constants come from moving each of the 60 atoms of the primitive cell by ±0.02 Å along three axes, in a supercell of 2940 atoms whose shortest repeat is 37.7 Å. On a mesh of 8×6×6 wave vectors, which avoids Γ, the frequencies reach 39.68 THz and average 13.63 THz. As interpolated, the lowest is imaginary, at 0.13i THz, and the 0.00% of the modes that are imaginary or under 0.1 THz are left out of every sum.

The softest interpolated modes were calculated again in supercells that hold their wave vectors, which are given in the conventional cell's reciprocal axes.

| q | Atoms in the supercell | Lowest mode as interpolated (THz) | Calculated directly (THz) |
| --- | --- | --- | --- |
| (−1/10, −1/10, 1/10) | 600 | 0.18i | 0.32 |
| (1/8, 1/8, −1/8) | 480 | 0.15i | 0.39 |

The mesh's modes are spread as follows, per atom of the crystal. Each mode is divided among the elements by their shares of its kinetic energy.

| Frequency (THz) | All | P | Rb | K | O | Tl |
| --- | --- | --- | --- | --- | --- | --- |
| 0.00 to 1.32 | 0.1493 | 0.0091 | 0.0094 | 0.0033 | 0.0166 | 0.1108 |
| 1.32 to 2.65 | 0.3850 | 0.0509 | 0.1096 | 0.0290 | 0.1157 | 0.0798 |
| 2.65 to 3.97 | 0.3851 | 0.0527 | 0.0746 | 0.1106 | 0.1390 | 0.0082 |
| 3.97 to 5.29 | 0.2139 | 0.0173 | 0.0050 | 0.0551 | 0.1355 | 0.0009 |
| 5.29 to 6.61 | 0.0667 | 0.0035 | 0.0005 | 0.0007 | 0.0620 | 0.0000 |
| 6.61 to 7.94 | 0.0653 | 0.0050 | 0.0003 | 0.0005 | 0.0594 | 0.0001 |
| 7.94 to 9.26 | 0.1347 | 0.0109 | 0.0001 | 0.0002 | 0.1235 | 0.0000 |
| 9.26 to 10.58 | 0.1586 | 0.0205 | 0.0001 | 0.0002 | 0.1378 | 0.0000 |
| 10.58 to 11.91 | 0.1088 | 0.0182 | 0.0000 | 0.0001 | 0.0905 | 0.0000 |
| 11.91 to 13.23 | 0.1014 | 0.0212 | 0.0000 | 0.0001 | 0.0801 | 0.0000 |
| 13.23 to 14.55 | 0.0427 | 0.0071 | 0.0000 | 0.0000 | 0.0355 | 0.0000 |
| 14.55 to 15.87 | 0.1590 | 0.0593 | 0.0001 | 0.0001 | 0.0994 | 0.0000 |
| 15.87 to 17.20 | 0.0916 | 0.0179 | 0.0000 | 0.0000 | 0.0736 | 0.0000 |
| 17.20 to 18.52 | 0.1380 | 0.0301 | 0.0000 | 0.0000 | 0.1077 | 0.0000 |
| 18.52 to 19.84 | 0.0252 | 0.0098 | 0.0000 | 0.0000 | 0.0155 | 0.0000 |
| 19.84 to 21.17 | 0.0490 | 0.0215 | 0.0000 | 0.0000 | 0.0275 | 0.0000 |
| 21.17 to 22.49 | 0.0378 | 0.0192 | 0.0000 | 0.0000 | 0.0186 | 0.0000 |
| 22.49 to 23.81 | 0.0446 | 0.0248 | 0.0000 | 0.0000 | 0.0197 | 0.0000 |
| 23.81 to 25.14 | 0.0434 | 0.0255 | 0.0000 | 0.0000 | 0.0179 | 0.0000 |
| 26.46 to 27.78 | 0.0350 | 0.0046 | 0.0000 | 0.0000 | 0.0303 | 0.0000 |
| 27.78 to 29.10 | 0.0411 | 0.0071 | 0.0000 | 0.0000 | 0.0340 | 0.0000 |
| 29.10 to 30.43 | 0.0612 | 0.0107 | 0.0000 | 0.0000 | 0.0505 | 0.0000 |
| 30.43 to 31.75 | 0.0627 | 0.0051 | 0.0000 | 0.0000 | 0.0577 | 0.0000 |
| 31.75 to 33.07 | 0.0461 | 0.0123 | 0.0000 | 0.0000 | 0.0337 | 0.0000 |
| 33.07 to 34.40 | 0.1167 | 0.0317 | 0.0000 | 0.0000 | 0.0850 | 0.0000 |
| 34.40 to 35.72 | 0.0373 | 0.0111 | 0.0000 | 0.0000 | 0.0262 | 0.0000 |
| 37.04 to 38.36 | 0.1103 | 0.0509 | 0.0000 | 0.0000 | 0.0594 | 0.0000 |
| 38.36 to 39.69 | 0.0897 | 0.0421 | 0.0000 | 0.0000 | 0.0476 | 0.0000 |

#### Heat capacity and entropy

With x = hν/kT, a mode adds k·x²eˣ/(eˣ − 1)² to the heat capacity, k[x/(eˣ − 1) − ln(1 − e⁻ˣ)] to the entropy, and hν/2 + kT ln(1 − e⁻ˣ) to the free energy. These are averaged over the mesh, and given per atom. The mean square frequency is 325.53 THz², which corresponds to a Debye temperature of (h/k)·√(5⟨ν²⟩/3) = 1118 K.

| T (K) | Free energy (meV) | Energy (meV) | Entropy (k) | Cv (k) | Cv (J/(g K)) |
| --- | --- | --- | --- | --- | --- |
| 0 | 84.53 | 84.53 | 0.0000 | 0.0000 | 0.0000 |
| 30 | 84.39 | 84.86 | 0.1818 | 0.3652 | 0.0805 |
| 40 | 84.17 | 85.24 | 0.3102 | 0.5314 | 0.1171 |
| 50 | 83.85 | 85.76 | 0.4444 | 0.6720 | 0.1481 |
| 75 | 82.54 | 87.51 | 0.7701 | 0.9361 | 0.2063 |
| 100 | 80.55 | 89.75 | 1.0675 | 1.1337 | 0.2499 |
| 125 | 77.96 | 92.38 | 1.3387 | 1.2995 | 0.2864 |
| 150 | 74.80 | 95.33 | 1.5887 | 1.4445 | 0.3184 |
| 200 | 66.96 | 102.10 | 2.0390 | 1.6885 | 0.3721 |
| 250 | 57.30 | 109.82 | 2.4378 | 1.8867 | 0.4158 |
| 300 | 46.01 | 118.31 | 2.7967 | 2.0511 | 0.4521 |
| 350 | 33.25 | 127.46 | 3.1235 | 2.1885 | 0.4823 |
| 400 | 19.13 | 137.14 | 3.4235 | 2.3032 | 0.5076 |
| 450 | 3.78 | 147.28 | 3.7005 | 2.3988 | 0.5287 |
| 500 | −12.73 | 157.79 | 3.9575 | 2.4785 | 0.5463 |
| 600 | −48.87 | 179.70 | 4.4208 | 2.6008 | 0.5732 |
| 700 | −88.76 | 202.51 | 4.8286 | 2.6873 | 0.5923 |
| 800 | −131.96 | 225.95 | 5.1917 | 2.7499 | 0.6061 |
| 900 | −178.13 | 249.86 | 5.5184 | 2.7961 | 0.6163 |
| 1000 | −226.98 | 274.11 | 5.8149 | 2.8310 | 0.6240 |

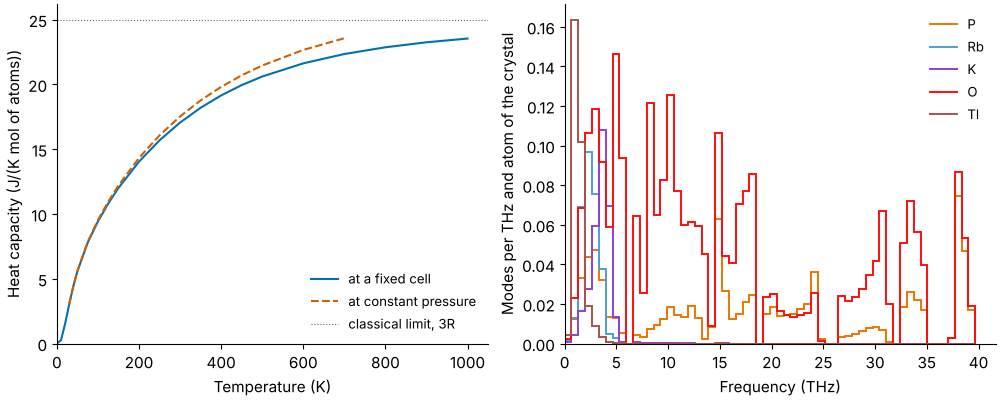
The lattice's heat capacity in ordering F2-229 (left), and the density of the phonons from which it comes, divided among the elements by their shares of each mode's kinetic energy (right). The curve at constant pressure ends before the strain from warming passes 1.7% in the mean or 3% in one direction.

#### Stiffness

The cell was strained by ±0.6% in each of the six Voigt directions, with shears as engineering strains, and its atoms were relaxed each time. x, y and z are the Cartesian axes in which the conventional cell's unit vectors are a = (1.000, 0.000, 0.000), b = (−0.051, 0.999, 0.000), c = (−0.183, −0.274, 0.944). Stresses are in GPa, and positive in tension.

| Strain | xx | yy | zz | yz | xz | xy | Energy (meV/atom) | Largest shift (Å) |
| --- | --- | --- | --- | --- | --- | --- | --- | --- |
| +xx | 0.270 | 0.139 | 0.132 | −0.001 | 0.002 | 0.019 | 0.080 | 0.021 |
| −xx | −0.287 | −0.142 | −0.137 | 0.001 | −0.002 | −0.020 | 0.087 | 0.021 |
| +yy | 0.137 | 0.326 | 0.122 | 0.000 | 0.002 | 0.045 | 0.099 | 0.020 |
| −yy | −0.143 | −0.338 | −0.129 | −0.001 | −0.002 | −0.043 | 0.102 | 0.020 |
| +zz | 0.131 | 0.121 | 0.331 | 0.001 | 0.004 | −0.007 | 0.101 | 0.012 |
| −zz | −0.138 | −0.130 | −0.349 | −0.001 | −0.004 | 0.004 | 0.101 | 0.012 |
| +yz | −0.002 | 0.000 | −0.001 | 0.107 | 0.019 | 0.001 | 0.035 | 0.016 |
| −yz | −0.001 | −0.002 | −0.003 | −0.108 | −0.019 | −0.001 | 0.035 | 0.016 |
| +xz | 0.001 | 0.002 | 0.004 | 0.019 | 0.093 | 0.001 | 0.031 | 0.017 |
| −xz | −0.002 | −0.002 | −0.004 | −0.019 | −0.093 | 0.000 | 0.027 | 0.017 |
| +xy | 0.020 | 0.044 | −0.006 | 0.001 | 0.000 | 0.105 | 0.034 | 0.010 |
| −xy | −0.020 | −0.045 | 0.005 | −0.001 | 0.000 | −0.104 | 0.034 | 0.010 |

Each column of the stiffness is the difference between two such stresses over 0.012. So C₁₁ = (0.270 − (−0.287))/0.012 = 46.4 GPa. Making the matrix symmetric and giving it the relaxed structure's symmetry changes no entry by more than 0.1 GPa.

| C (GPa) | xx | yy | zz | yz | xz | xy |
| --- | --- | --- | --- | --- | --- | --- |
| xx | 46.4 | 23.4 | 22.4 | −0.1 | 0.3 | 3.3 |
| yy | 23.4 | 55.3 | 20.9 | 0.1 | 0.3 | 7.4 |
| zz | 22.4 | 20.9 | 56.6 | 0.2 | 0.6 | −0.9 |
| yz | −0.1 | 0.1 | 0.2 | 17.9 | 3.1 | 0.1 |
| xz | 0.3 | 0.3 | 0.6 | 3.1 | 15.6 | 0.0 |
| xy | 3.3 | 7.4 | −0.9 | 0.1 | 0.0 | 17.4 |

Its least eigenvalue is 13.4 GPa, so it resists every strain. Its inverse is the compliance S, and one over the sum of S's upper left nine entries is the static bulk modulus under even pressure, 31.6 GPa.

#### Grüneisen parameters

The force constants were calculated again in each of the twelve strained cells. A mode with eigenvector e and angular frequency ω then has γᵢ = −⟨e|∂D/∂εᵢ|e⟩/(2ω²) = −∂ln ω/∂εᵢ, where D is the dynamical matrix, and its volume parameter is the mean of γ along x, y and z. The optical modes at Γ are these. Modes within 0.005 THz share their mean. No separate long-range electric term is added to the phonons, so the splitting of longitudinal from transverse optical modes is missing at Γ and rough near it.

| Mode | THz | Mostly | γ xx | γ yy | γ zz | γ volume |
| --- | --- | --- | --- | --- | --- | --- |
| 4 | 0.98 | Tl 65% | −0.17 | 0.81 | −0.96 | −0.11 |
| 5 | 1.11 | Tl 90% | 3.63 | 3.75 | 2.64 | 3.34 |
| 6 | 1.15 | Tl 82% | 1.53 | 2.33 | 2.02 | 1.96 |
| 7 | 1.19 | Tl 75% | 1.25 | 1.79 | 2.28 | 1.77 |
| 8 | 1.23 | Tl 84% | 2.61 | 2.19 | 2.43 | 2.41 |
| 9 | 1.29 | Tl 71% | 1.84 | 2.26 | 1.30 | 1.80 |
| 10 | 1.32 | Tl 87% | 3.70 | 1.22 | 2.64 | 2.52 |
| 11 | 1.37 | Tl 48% | 1.25 | 1.48 | 1.91 | 1.55 |
| 12 | 1.42 | Tl 54% | 1.12 | 1.61 | 1.80 | 1.51 |
| 13 | 1.44 | Tl 56% | 1.51 | 1.02 | 1.98 | 1.50 |
| 14 | 1.50 | Tl 66% | 2.62 | 1.50 | 2.13 | 2.08 |
| 15 | 1.57 | Tl 51% | 1.32 | 1.94 | 1.72 | 1.66 |
| 16 | 1.59 | Tl 30% | 1.13 | 1.11 | 1.63 | 1.29 |
| 17 | 1.65 | Tl 43% | 1.41 | 1.60 | 1.41 | 1.47 |
| 18 | 1.70 | Rb 33% | 1.35 | 2.01 | 1.01 | 1.46 |
| 19 | 1.82 | O 36% | 1.98 | 1.82 | 2.43 | 2.08 |
| 20 | 1.90 | O 36% | 2.75 | 1.98 | 3.50 | 2.74 |
| 21 | 1.96 | O 35% | 2.23 | 2.59 | 2.88 | 2.57 |
| 22 | 2.06 | O 44% | 2.86 | 2.39 | 2.24 | 2.50 |
| 23 | 2.11 | Rb 44% | 2.28 | 2.26 | 1.50 | 2.02 |
| 24 | 2.15 | Rb 36% | 2.21 | 2.03 | 2.26 | 2.17 |
| 25 | 2.16 | Rb 45% | 1.77 | 1.89 | 1.46 | 1.71 |
| 26 | 2.22 | O 40% | 1.95 | 1.83 | 1.77 | 1.85 |
| 27 | 2.28 | Rb 61% | 1.88 | 2.80 | 2.55 | 2.41 |
| 28 | 2.33 | O 39% | 3.05 | 0.93 | 1.73 | 1.91 |
| 29 | 2.40 | Rb 39% | 3.11 | 1.39 | 1.79 | 2.10 |
| 30 | 2.49 | O 36% | 2.06 | 2.63 | 1.66 | 2.12 |
| 31 | 2.52 | O 40% | 2.77 | 2.11 | 2.10 | 2.33 |
| 32 | 2.57 | O 41% | 2.46 | 2.00 | 2.16 | 2.21 |
| 33 | 2.63 | O 44% | 2.29 | 2.79 | 2.02 | 2.37 |
| 34 | 2.70 | O 37% | 2.90 | 2.31 | 2.59 | 2.60 |
| 35 | 2.74 | Rb 37% | 1.77 | 2.89 | 2.53 | 2.39 |
| 36 | 2.82 | O 36% | 2.38 | 1.74 | 2.35 | 2.16 |
| 37 | 2.83 | O 44% | 2.35 | 2.48 | 1.99 | 2.27 |
| 38 | 2.85 | O 36% | 3.36 | 2.40 | 1.59 | 2.45 |
| 39 | 2.93 | O 37% | 2.13 | 2.27 | 2.45 | 2.29 |
| 40 | 3.05 | O 38% | 2.07 | 2.39 | 2.48 | 2.32 |
| 41 | 3.13 | O 38% | 2.49 | 1.80 | 2.59 | 2.29 |
| 42 | 3.14 | O 49% | 2.22 | 1.80 | 2.18 | 2.07 |
| 43 | 3.22 | O 34% | 1.79 | 2.65 | 3.47 | 2.64 |
| 44 | 3.25 | O 45% | 1.43 | 2.44 | 2.24 | 2.04 |
| 45 | 3.31 | K 41% | 2.11 | 2.35 | 2.42 | 2.29 |
| 46 | 3.34 | K 44% | 1.47 | 3.12 | 3.06 | 2.55 |
| 47 | 3.39 | K 49% | 2.67 | 1.86 | 3.18 | 2.57 |
| 48 | 3.42 | O 36% | 1.97 | 3.25 | 1.93 | 2.38 |
| 49 | 3.50 | K 41% | 1.88 | 2.43 | 2.75 | 2.35 |
| 50 | 3.54 | K 46% | 2.65 | 2.03 | 2.52 | 2.40 |
| 51 | 3.59 | K 47% | 2.14 | 2.65 | 3.01 | 2.60 |
| 52 | 3.64 | K 48% | 2.07 | 3.48 | 2.91 | 2.82 |
| 53 | 3.77 | K 44% | 2.92 | 2.89 | 2.80 | 2.87 |
| 54 | 3.80 | O 47% | 1.96 | 2.48 | 1.71 | 2.05 |
| 55 | 3.94 | O 46% | 3.67 | 1.82 | 1.73 | 2.41 |
| 56 | 4.01 | K 54% | 2.23 | 2.25 | 4.22 | 2.90 |
| 57 | 4.09 | K 60% | 2.27 | 2.52 | 2.37 | 2.39 |
| 58 | 4.15 | K 62% | 2.13 | 1.26 | 3.61 | 2.34 |
| 59 | 4.23 | K 49% | 3.70 | 1.80 | 2.23 | 2.58 |
| 60 | 4.37 | K 62% | 2.10 | 1.34 | 3.72 | 2.39 |
| 61 | 4.73 | O 84% | 1.53 | 1.79 | 1.36 | 1.56 |
| 62 | 4.74 | O 79% | 1.31 | 1.76 | 1.32 | 1.46 |
| 63 | 4.83 | O 75% | 1.66 | 1.38 | 1.81 | 1.62 |
| 64 | 4.87 | O 87% | 1.35 | 1.96 | 1.32 | 1.55 |
| 65 | 4.93 | O 84% | 1.76 | 2.00 | 1.42 | 1.73 |
| 66 | 5.02 | O 85% | 1.84 | 1.61 | 1.36 | 1.60 |
| 67 | 5.04 | O 89% | 1.98 | 2.11 | 1.04 | 1.71 |
| 68 | 5.24 | O 93% | 1.62 | 2.47 | 0.81 | 1.63 |
| 69 | 5.36 | O 90% | 1.48 | 2.30 | 0.90 | 1.56 |
| 70 | 5.43 | O 89% | 1.61 | 1.90 | 0.86 | 1.46 |
| 71 | 5.58 | O 94% | 1.63 | 2.26 | 0.92 | 1.60 |
| 72 | 5.84 | O 95% | 1.49 | 2.63 | 0.85 | 1.66 |
| 73 | 6.77 | O 93% | 0.95 | 1.44 | 0.71 | 1.03 |
| 74 | 6.87 | O 91% | 0.93 | 1.47 | 0.70 | 1.04 |
| 75 | 7.94 | O 88% | 0.27 | 0.45 | 0.05 | 0.25 |
| 76 | 7.98 | O 86% | 0.29 | 0.57 | 0.13 | 0.33 |
| 77 | 7.99 | O 95% | 0.27 | 0.32 | 0.28 | 0.29 |
| 78 | 8.05 | O 86% | 0.32 | 0.51 | 0.07 | 0.30 |
| 79 | 8.10 | O 87% | 0.28 | 0.48 | 0.06 | 0.27 |
| 80 | 8.14 | O 97% | 0.21 | 0.24 | 0.36 | 0.27 |
| 81 | 8.48 | O 91% | 0.17 | 0.26 | 0.30 | 0.24 |
| 82 | 8.53 | O 92% | 0.19 | 0.19 | 0.28 | 0.22 |
| 83 | 8.54 | O 92% | 0.16 | 0.27 | 0.36 | 0.26 |
| 84 | 8.59 | O 92% | 0.17 | 0.23 | 0.32 | 0.24 |
| 85 | 9.53 | O 87% | 0.22 | 0.24 | 0.30 | 0.25 |
| 86 | 9.56 | O 87% | 0.21 | 0.22 | 0.35 | 0.26 |
| 87 | 9.62 | O 87% | 0.15 | 0.29 | 0.39 | 0.28 |
| 88 | 9.63 | O 87% | 0.21 | 0.24 | 0.36 | 0.27 |
| 89 | 9.86 | O 87% | 0.24 | 0.40 | 0.28 | 0.30 |
| 90 | 10.03 | O 87% | 0.23 | 0.37 | 0.30 | 0.30 |
| 91 | 10.08 | O 89% | 0.36 | 0.34 | 0.40 | 0.36 |
| 92 | 10.12 | O 89% | 0.39 | 0.34 | 0.42 | 0.38 |
| 93 | 10.63 | O 86% | 0.39 | 0.41 | 0.36 | 0.38 |
| 94 | 10.71 | O 86% | 0.39 | 0.43 | 0.38 | 0.40 |
| 95 | 10.73 | O 85% | 0.38 | 0.46 | 0.37 | 0.40 |
| 96 | 10.81 | O 85% | 0.36 | 0.47 | 0.39 | 0.41 |
| 97 | 11.64 | O 78% | 0.24 | 0.24 | 0.24 | 0.24 |
| 98 | 11.70 | O 77% | 0.25 | 0.26 | 0.24 | 0.25 |
| 99 | 11.73 | O 77% | 0.25 | 0.21 | 0.26 | 0.24 |
| 100 | 11.77 | O 78% | 0.29 | 0.23 | 0.27 | 0.26 |
| 101 | 12.17 | O 89% | 0.23 | 0.40 | 0.08 | 0.24 |
| 102 | 12.23 | O 89% | 0.20 | 0.35 | 0.03 | 0.19 |
| 103 | 12.29 | O 89% | 0.20 | 0.34 | 0.04 | 0.19 |
| 104 | 12.32 | O 90% | 0.22 | 0.33 | 0.02 | 0.19 |
| 105 | 12.72 | O 66% | 0.17 | 0.14 | 0.17 | 0.16 |
| 106 | 12.75 | O 66% | 0.13 | 0.14 | 0.20 | 0.16 |
| 107 | 13.23 | O 94% | 0.21 | 0.45 | 0.01 | 0.23 |
| 108 | 13.40 | O 97% | 0.28 | 0.51 | 0.03 | 0.27 |
| 109 | 14.40 | P 50% | 0.02 | 0.02 | 0.05 | 0.03 |
| 110 | 14.45 | P 50% | 0.02 | 0.03 | 0.08 | 0.04 |
| 111 | 14.63 | O 67% | −0.04 | −0.11 | −0.02 | −0.05 |
| 112 | 14.68 | O 67% | −0.03 | −0.10 | 0.01 | −0.04 |
| 113 | 14.73 | O 67% | 0.00 | −0.05 | 0.03 | −0.01 |
| 114 | 14.76 | O 67% | 0.01 | −0.06 | 0.02 | −0.01 |
| 115 | 15.16 | O 60% | 0.01 | 0.07 | −0.01 | 0.02 |
| 116 | 15.28 | O 61% | 0.05 | 0.06 | 0.01 | 0.04 |
| 117 | 15.31 | O 61% | 0.05 | 0.06 | 0.03 | 0.04 |
| 118 | 15.38 | O 61% | 0.06 | 0.05 | 0.03 | 0.05 |
| 119 | 16.43 | O 87% | 0.26 | 0.39 | 0.14 | 0.26 |
| 120 | 16.45 | O 87% | 0.27 | 0.39 | 0.14 | 0.27 |
| 121 | 16.48 | O 77% | 0.08 | 0.25 | −0.08 | 0.08 |
| 122 | 16.88 | O 75% | 0.03 | 0.12 | −0.02 | 0.05 |
| 123 | 17.11 | O 64% | −0.02 | −0.14 | 0.10 | −0.02 |
| 124 | 17.18 | O 67% | 0.01 | −0.07 | 0.06 | 0.00 |
| 125 | 17.37 | O 86% | 0.24 | 0.34 | 0.14 | 0.24 |
| 126 | 17.39 | O 86% | 0.23 | 0.35 | 0.15 | 0.25 |
| 127 | 17.46 | O 84% | 0.22 | 0.33 | 0.15 | 0.23 |
| 128 | 17.49 | O 84% | 0.21 | 0.32 | 0.16 | 0.23 |
| 129 | 18.14 | O 77% | 0.14 | 0.22 | 0.08 | 0.15 |
| 130 | 18.16 | O 77% | 0.14 | 0.22 | 0.08 | 0.15 |
| 131 | 18.18 | O 77% | 0.15 | 0.23 | 0.09 | 0.16 |
| 132 | 18.21 | O 77% | 0.15 | 0.19 | 0.10 | 0.15 |
| 133 | 19.63 | O 62% | 0.27 | 0.45 | 0.18 | 0.30 |
| 134 | 19.68 | O 61% | 0.26 | 0.44 | 0.18 | 0.29 |
| 135 | 20.80 | O 52% | 0.22 | 0.30 | 0.18 | 0.23 |
| 136 | 20.82 | O 52% | 0.22 | 0.30 | 0.17 | 0.23 |
| 137 | 20.93 | O 54% | 0.21 | 0.32 | 0.18 | 0.24 |
| 138 | 20.96 | O 54% | 0.22 | 0.32 | 0.19 | 0.24 |
| 139 | 23.10 | P 56% | 0.20 | 0.24 | 0.18 | 0.20 |
| 140 | 23.13 | P 56% | 0.17 | 0.25 | 0.20 | 0.21 |
| 141 | 23.26 | P 55% | 0.20 | 0.30 | 0.22 | 0.24 |
| 142 | 23.27 | P 55% | 0.20 | 0.30 | 0.22 | 0.24 |
| 143 | 24.22 | P 61% | 0.19 | 0.28 | 0.22 | 0.23 |
| 144 | 24.37 | P 60% | 0.21 | 0.30 | 0.22 | 0.24 |
| 145 | 26.79 | O 88% | 0.04 | 0.03 | 0.12 | 0.07 |
| 146 | 26.84 | O 88% | 0.04 | 0.02 | 0.12 | 0.06 |
| 147 | 28.53 | O 82% | 0.02 | 0.02 | 0.04 | 0.03 |
| 148 | 28.63 | O 82% | 0.02 | 0.02 | 0.07 | 0.04 |
| 149 | 28.78 | O 82% | 0.05 | −0.01 | 0.04 | 0.03 |
| 150 | 28.87 | O 82% | 0.05 | −0.02 | 0.06 | 0.03 |
| 151 | 30.21 | O 85% | −0.03 | −0.03 | −0.03 | −0.03 |
| 152 | 30.26 | O 85% | −0.04 | 0.00 | −0.01 | −0.02 |
| 153 | 30.40 | O 85% | −0.01 | 0.00 | −0.01 | −0.01 |
| 154 | 30.42 | O 85% | −0.01 | 0.01 | 0.00 | 0.00 |
| 155 | 30.81 | O 92% | 0.00 | 0.01 | −0.02 | 0.00 |
| 156 | 31.09 | O 97% | 0.03 | 0.01 | 0.03 | 0.02 |
| 157 | 32.42 | O 75% | 0.16 | 0.20 | 0.14 | 0.17 |
| 158 | 32.96 | O 75% | 0.15 | 0.19 | 0.16 | 0.16 |
| 159 | 33.01 | O 76% | 0.15 | 0.18 | 0.16 | 0.17 |
| 160 | 33.15 | O 75% | 0.15 | 0.17 | 0.16 | 0.16 |
| 161 | 33.19 | O 75% | 0.15 | 0.17 | 0.15 | 0.16 |
| 162 | 33.57 | O 67% | 0.18 | 0.21 | 0.09 | 0.16 |
| 163 | 33.96 | O 73% | 0.15 | 0.16 | 0.14 | 0.15 |
| 164 | 33.98 | O 73% | 0.14 | 0.16 | 0.14 | 0.15 |
| 165 | 34.13 | O 73% | 0.15 | 0.15 | 0.13 | 0.14 |
| 166 | 34.17 | O 73% | 0.15 | 0.14 | 0.13 | 0.14 |
| 167 | 34.60 | O 70% | 0.15 | 0.17 | 0.12 | 0.15 |
| 168 | 34.62 | O 70% | 0.15 | 0.18 | 0.13 | 0.15 |
| 169 | 37.65 | O 54% | 0.11 | 0.12 | 0.17 | 0.13 |
| 170 | 37.84 | O 54% | 0.10 | 0.11 | 0.21 | 0.14 |
| 171 | 37.92 | O 54% | 0.09 | 0.14 | 0.18 | 0.14 |
| 172 | 38.04 | O 54% | 0.17 | 0.10 | 0.20 | 0.15 |
| 173 | 38.15 | O 54% | 0.11 | 0.13 | 0.20 | 0.15 |
| 174 | 38.36 | O 54% | 0.14 | 0.12 | 0.21 | 0.15 |
| 175 | 38.42 | O 53% | 0.13 | 0.10 | 0.19 | 0.14 |
| 176 | 38.52 | O 53% | 0.15 | 0.09 | 0.17 | 0.13 |
| 177 | 38.56 | O 53% | 0.15 | 0.10 | 0.17 | 0.14 |
| 178 | 38.59 | O 53% | 0.11 | 0.10 | 0.18 | 0.13 |
| 179 | 38.72 | O 53% | 0.13 | 0.10 | 0.17 | 0.13 |
| 180 | 38.73 | O 53% | 0.13 | 0.11 | 0.16 | 0.13 |

Over the whole mesh, with the branches numbered by frequency at each wave vector:

| Branch | Range (THz) | Mean γ | Its standard deviation | Heat capacity at 300 K (k) | Mostly |
| --- | --- | --- | --- | --- | --- |
| 1 | 0.13i to 1.00 | 2.01 | 1.09 | 0.992 | Tl 60% |
| 2 | 0.22 to 1.09 | 1.61 | 0.67 | 0.998 | Tl 61% |
| 3 | 0.42 to 1.11 | 1.81 | 0.59 | 0.998 | Tl 71% |
| 4 | 0.92 to 1.18 | 1.82 | 0.62 | 0.998 | Tl 77% |
| 5 | 1.03 to 1.21 | 2.19 | 0.42 | 0.997 | Tl 81% |
| 6 | 1.11 to 1.23 | 2.16 | 0.29 | 0.997 | Tl 82% |
| 7 | 1.17 to 1.26 | 2.16 | 0.28 | 0.997 | Tl 80% |
| 8 | 1.22 to 1.29 | 2.12 | 0.25 | 0.997 | Tl 82% |
| 9 | 1.26 to 1.34 | 1.94 | 0.25 | 0.996 | Tl 74% |
| 10 | 1.31 to 1.39 | 1.95 | 0.22 | 0.996 | Tl 74% |
| 11 | 1.35 to 1.44 | 1.88 | 0.20 | 0.996 | Tl 70% |
| 12 | 1.39 to 1.50 | 1.69 | 0.20 | 0.996 | Tl 64% |
| 13 | 1.44 to 1.64 | 1.65 | 0.22 | 0.995 | Tl 41% |
| 14 | 1.47 to 1.69 | 1.68 | 0.24 | 0.995 | Tl 35% |
| 15 | 1.55 to 1.76 | 1.69 | 0.28 | 0.994 | Tl 28% |
| 16 | 1.60 to 1.79 | 1.67 | 0.29 | 0.994 | Rb 28% |
| 17 | 1.64 to 1.85 | 1.75 | 0.29 | 0.993 | Rb 32% |
| 18 | 1.70 to 1.92 | 1.67 | 0.26 | 0.993 | Rb 33% |
| 19 | 1.76 to 1.97 | 1.80 | 0.26 | 0.993 | Rb 34% |
| 20 | 1.84 to 2.03 | 1.89 | 0.28 | 0.992 | Rb 34% |
| 21 | 1.89 to 2.07 | 1.83 | 0.28 | 0.992 | Rb 35% |
| 22 | 1.93 to 2.14 | 1.83 | 0.19 | 0.991 | Rb 37% |
| 23 | 2.04 to 2.21 | 1.90 | 0.20 | 0.991 | Rb 38% |
| 24 | 2.09 to 2.25 | 1.91 | 0.18 | 0.990 | Rb 37% |
| 25 | 2.14 to 2.29 | 1.98 | 0.17 | 0.990 | Rb 39% |
| 26 | 2.21 to 2.32 | 2.02 | 0.16 | 0.989 | Rb 37% |
| 27 | 2.25 to 2.40 | 2.06 | 0.17 | 0.989 | O 35% |
| 28 | 2.31 to 2.47 | 2.09 | 0.20 | 0.988 | O 38% |
| 29 | 2.39 to 2.51 | 2.16 | 0.18 | 0.987 | O 42% |
| 30 | 2.44 to 2.55 | 2.19 | 0.16 | 0.987 | O 42% |
| 31 | 2.52 to 2.62 | 2.22 | 0.15 | 0.986 | O 41% |
| 32 | 2.55 to 2.66 | 2.29 | 0.14 | 0.986 | O 40% |
| 33 | 2.62 to 2.71 | 2.26 | 0.14 | 0.985 | O 40% |
| 34 | 2.66 to 2.77 | 2.29 | 0.13 | 0.984 | O 38% |
| 35 | 2.70 to 2.81 | 2.29 | 0.16 | 0.984 | O 37% |
| 36 | 2.75 to 2.86 | 2.29 | 0.15 | 0.983 | O 39% |
| 37 | 2.81 to 2.92 | 2.24 | 0.12 | 0.983 | O 39% |
| 38 | 2.87 to 2.98 | 2.27 | 0.13 | 0.982 | O 39% |
| 39 | 2.91 to 3.02 | 2.24 | 0.11 | 0.981 | O 40% |
| 40 | 2.98 to 3.09 | 2.29 | 0.13 | 0.981 | O 41% |
| 41 | 3.03 to 3.18 | 2.37 | 0.13 | 0.980 | O 40% |
| 42 | 3.12 to 3.25 | 2.37 | 0.16 | 0.979 | O 38% |
| 43 | 3.16 to 3.30 | 2.39 | 0.15 | 0.978 | O 37% |
| 44 | 3.21 to 3.35 | 2.43 | 0.14 | 0.978 | O 35% |
| 45 | 3.27 to 3.39 | 2.47 | 0.14 | 0.977 | K 36% |
| 46 | 3.31 to 3.42 | 2.54 | 0.16 | 0.976 | K 40% |
| 47 | 3.38 to 3.47 | 2.54 | 0.15 | 0.976 | K 38% |
| 48 | 3.43 to 3.52 | 2.51 | 0.13 | 0.975 | K 41% |
| 49 | 3.47 to 3.57 | 2.50 | 0.13 | 0.974 | K 41% |
| 50 | 3.53 to 3.64 | 2.46 | 0.13 | 0.973 | K 39% |
| 51 | 3.57 to 3.69 | 2.48 | 0.13 | 0.972 | K 35% |
| 52 | 3.62 to 3.79 | 2.47 | 0.13 | 0.971 | K 38% |
| 53 | 3.67 to 3.82 | 2.47 | 0.15 | 0.970 | K 40% |
| 54 | 3.73 to 3.93 | 2.42 | 0.17 | 0.969 | K 40% |
| 55 | 3.82 to 3.99 | 2.46 | 0.22 | 0.968 | K 43% |
| 56 | 3.88 to 4.12 | 2.41 | 0.20 | 0.966 | K 49% |
| 57 | 4.03 to 4.17 | 2.28 | 0.12 | 0.965 | K 57% |
| 58 | 4.08 to 4.22 | 2.32 | 0.14 | 0.964 | K 57% |
| 59 | 4.12 to 4.37 | 2.20 | 0.15 | 0.963 | K 56% |
| 60 | 4.24 to 4.53 | 2.09 | 0.18 | 0.961 | K 51% |
| 61 | 4.46 to 4.73 | 1.69 | 0.10 | 0.956 | O 76% |
| 62 | 4.53 to 4.83 | 1.67 | 0.15 | 0.955 | O 75% |
| 63 | 4.72 to 4.93 | 1.76 | 0.10 | 0.952 | O 76% |
| 64 | 4.82 to 4.99 | 1.59 | 0.09 | 0.951 | O 83% |
| 65 | 4.85 to 5.01 | 1.62 | 0.09 | 0.950 | O 83% |
| 66 | 4.92 to 5.11 | 1.59 | 0.06 | 0.949 | O 86% |
| 67 | 5.00 to 5.18 | 1.62 | 0.06 | 0.947 | O 87% |
| 68 | 5.07 to 5.26 | 1.61 | 0.04 | 0.945 | O 90% |
| 69 | 5.29 to 5.37 | 1.61 | 0.04 | 0.942 | O 92% |
| 70 | 5.32 to 5.43 | 1.57 | 0.06 | 0.940 | O 91% |
| 71 | 5.53 to 5.60 | 1.66 | 0.03 | 0.936 | O 95% |
| 72 | 5.81 to 5.89 | 1.64 | 0.02 | 0.930 | O 95% |
| 73 | 6.77 to 6.86 | 0.91 | 0.08 | 0.907 | O 92% |
| 74 | 6.84 to 6.91 | 0.89 | 0.09 | 0.905 | O 92% |
| 75 | 7.05 to 7.93 | 0.55 | 0.17 | 0.891 | O 90% |
| 76 | 7.13 to 7.97 | 0.57 | 0.18 | 0.889 | O 90% |
| 77 | 8.00 to 8.16 | 0.27 | 0.02 | 0.872 | O 98% |
| 78 | 8.07 to 8.22 | 0.29 | 0.01 | 0.870 | O 97% |
| 79 | 8.09 to 8.41 | 0.26 | 0.03 | 0.866 | O 93% |
| 80 | 8.13 to 8.45 | 0.26 | 0.02 | 0.864 | O 93% |
| 81 | 8.42 to 8.85 | 0.20 | 0.02 | 0.855 | O 89% |
| 82 | 8.47 to 8.86 | 0.20 | 0.03 | 0.854 | O 88% |
| 83 | 8.52 to 9.01 | 0.21 | 0.02 | 0.851 | O 88% |
| 84 | 8.59 to 9.02 | 0.22 | 0.02 | 0.849 | O 88% |
| 85 | 9.50 to 9.82 | 0.26 | 0.02 | 0.824 | O 87% |
| 86 | 9.54 to 9.88 | 0.26 | 0.01 | 0.822 | O 87% |
| 87 | 9.59 to 10.00 | 0.27 | 0.01 | 0.820 | O 86% |
| 88 | 9.63 to 10.04 | 0.27 | 0.02 | 0.818 | O 86% |
| 89 | 9.86 to 10.20 | 0.31 | 0.03 | 0.811 | O 87% |
| 90 | 9.96 to 10.26 | 0.31 | 0.03 | 0.808 | O 87% |
| 91 | 10.08 to 10.29 | 0.36 | 0.02 | 0.805 | O 88% |
| 92 | 10.13 to 10.33 | 0.37 | 0.02 | 0.804 | O 88% |
| 93 | 10.32 to 10.65 | 0.38 | 0.03 | 0.795 | O 87% |
| 94 | 10.41 to 10.73 | 0.39 | 0.03 | 0.792 | O 86% |
| 95 | 10.48 to 10.94 | 0.34 | 0.07 | 0.785 | O 82% |
| 96 | 10.52 to 11.01 | 0.34 | 0.08 | 0.783 | O 82% |
| 97 | 10.99 to 11.64 | 0.25 | 0.05 | 0.766 | O 84% |
| 98 | 11.08 to 11.70 | 0.26 | 0.05 | 0.765 | O 84% |
| 99 | 11.16 to 11.80 | 0.26 | 0.05 | 0.761 | O 83% |
| 100 | 11.19 to 11.86 | 0.27 | 0.05 | 0.759 | O 82% |
| 101 | 11.90 to 12.31 | 0.20 | 0.01 | 0.739 | O 76% |
| 102 | 11.96 to 12.35 | 0.20 | 0.01 | 0.737 | O 76% |
| 103 | 12.32 to 12.63 | 0.18 | 0.01 | 0.724 | O 75% |
| 104 | 12.33 to 12.65 | 0.19 | 0.02 | 0.723 | O 75% |
| 105 | 12.70 to 13.03 | 0.21 | 0.03 | 0.711 | O 85% |
| 106 | 12.72 to 13.11 | 0.22 | 0.04 | 0.710 | O 85% |
| 107 | 13.21 to 13.43 | 0.27 | 0.01 | 0.696 | O 95% |
| 108 | 13.33 to 13.47 | 0.28 | 0.01 | 0.692 | O 95% |
| 109 | 14.39 to 14.82 | 0.02 | 0.01 | 0.647 | O 56% |
| 110 | 14.42 to 14.85 | 0.01 | 0.02 | 0.645 | O 60% |
| 111 | 14.60 to 14.96 | 0.00 | 0.03 | 0.642 | O 63% |
| 112 | 14.65 to 15.01 | 0.00 | 0.03 | 0.639 | O 63% |
| 113 | 14.71 to 15.05 | −0.01 | 0.03 | 0.636 | O 64% |
| 114 | 14.75 to 15.14 | 0.00 | 0.03 | 0.634 | O 63% |
| 115 | 15.00 to 15.34 | 0.02 | 0.02 | 0.628 | O 61% |
| 116 | 15.11 to 15.47 | 0.02 | 0.03 | 0.623 | O 62% |
| 117 | 15.17 to 15.58 | 0.02 | 0.03 | 0.619 | O 62% |
| 118 | 15.31 to 16.01 | 0.03 | 0.03 | 0.611 | O 62% |
| 119 | 15.60 to 16.47 | 0.07 | 0.12 | 0.589 | O 74% |
| 120 | 15.64 to 16.48 | 0.10 | 0.11 | 0.585 | O 74% |
| 121 | 16.47 to 16.90 | 0.21 | 0.09 | 0.573 | O 84% |
| 122 | 16.51 to 16.96 | 0.18 | 0.10 | 0.570 | O 82% |
| 123 | 16.86 to 17.26 | 0.19 | 0.11 | 0.557 | O 81% |
| 124 | 16.88 to 17.29 | 0.20 | 0.10 | 0.555 | O 83% |
| 125 | 17.27 to 17.73 | 0.10 | 0.07 | 0.541 | O 75% |
| 126 | 17.30 to 17.84 | 0.10 | 0.07 | 0.539 | O 75% |
| 127 | 17.45 to 17.92 | 0.21 | 0.02 | 0.534 | O 82% |
| 128 | 17.49 to 17.94 | 0.21 | 0.02 | 0.533 | O 83% |
| 129 | 17.92 to 18.15 | 0.14 | 0.02 | 0.521 | O 77% |
| 130 | 17.95 to 18.17 | 0.16 | 0.02 | 0.520 | O 78% |
| 131 | 17.96 to 18.20 | 0.17 | 0.01 | 0.519 | O 79% |
| 132 | 18.04 to 18.22 | 0.12 | 0.02 | 0.518 | O 76% |
| 133 | 19.63 to 19.92 | 0.29 | 0.01 | 0.461 | O 61% |
| 134 | 19.67 to 19.97 | 0.29 | 0.01 | 0.461 | O 61% |
| 135 | 20.03 to 20.82 | 0.26 | 0.02 | 0.441 | O 56% |
| 136 | 20.05 to 20.86 | 0.26 | 0.02 | 0.440 | O 56% |
| 137 | 20.94 to 22.02 | 0.22 | 0.01 | 0.406 | O 51% |
| 138 | 20.97 to 22.09 | 0.22 | 0.01 | 0.405 | O 51% |
| 139 | 22.09 to 23.09 | 0.21 | 0.00 | 0.371 | P 54% |
| 140 | 22.11 to 23.13 | 0.21 | 0.00 | 0.370 | P 54% |
| 141 | 23.26 to 23.98 | 0.23 | 0.00 | 0.342 | P 57% |
| 142 | 23.28 to 24.05 | 0.23 | 0.00 | 0.340 | P 57% |
| 143 | 24.05 to 24.44 | 0.24 | 0.00 | 0.324 | P 59% |
| 144 | 24.11 to 24.63 | 0.24 | 0.01 | 0.322 | P 59% |
| 145 | 26.79 to 27.48 | 0.06 | 0.01 | 0.254 | O 87% |
| 146 | 26.84 to 28.00 | 0.05 | 0.00 | 0.250 | O 87% |
| 147 | 27.57 to 28.68 | 0.04 | 0.01 | 0.230 | O 84% |
| 148 | 27.81 to 29.27 | 0.04 | 0.01 | 0.223 | O 83% |
| 149 | 28.76 to 29.53 | 0.02 | 0.01 | 0.209 | O 82% |
| 150 | 28.86 to 29.67 | 0.02 | 0.01 | 0.205 | O 81% |
| 151 | 29.62 to 30.23 | 0.00 | 0.01 | 0.194 | O 83% |
| 152 | 29.64 to 30.31 | −0.01 | 0.01 | 0.193 | O 83% |
| 153 | 30.30 to 30.72 | −0.01 | 0.00 | 0.184 | O 88% |
| 154 | 30.43 to 30.83 | −0.01 | 0.00 | 0.181 | O 89% |
| 155 | 30.82 to 31.05 | 0.00 | 0.01 | 0.176 | O 94% |
| 156 | 31.07 to 31.16 | 0.02 | 0.00 | 0.173 | O 95% |
| 157 | 32.44 to 32.93 | 0.16 | 0.00 | 0.147 | O 73% |
| 158 | 32.74 to 33.06 | 0.16 | 0.00 | 0.145 | O 73% |
| 159 | 32.94 to 33.26 | 0.16 | 0.00 | 0.143 | O 73% |
| 160 | 33.07 to 33.39 | 0.16 | 0.00 | 0.140 | O 73% |
| 161 | 33.17 to 33.60 | 0.16 | 0.00 | 0.139 | O 74% |
| 162 | 33.22 to 33.92 | 0.15 | 0.01 | 0.136 | O 72% |
| 163 | 33.53 to 33.96 | 0.15 | 0.00 | 0.133 | O 74% |
| 164 | 33.57 to 34.09 | 0.15 | 0.00 | 0.132 | O 73% |
| 165 | 34.10 to 34.40 | 0.15 | 0.00 | 0.126 | O 72% |
| 166 | 34.14 to 34.47 | 0.14 | 0.00 | 0.126 | O 72% |
| 167 | 34.47 to 34.68 | 0.15 | 0.00 | 0.122 | O 70% |
| 168 | 34.51 to 34.71 | 0.15 | 0.00 | 0.122 | O 70% |
| 169 | 37.66 to 37.78 | 0.14 | 0.00 | 0.088 | O 54% |
| 170 | 37.80 to 37.90 | 0.14 | 0.00 | 0.086 | O 54% |
| 171 | 37.91 to 38.13 | 0.14 | 0.00 | 0.085 | O 54% |
| 172 | 38.04 to 38.17 | 0.15 | 0.01 | 0.084 | O 54% |
| 173 | 38.13 to 38.23 | 0.14 | 0.00 | 0.083 | O 54% |
| 174 | 38.19 to 38.36 | 0.14 | 0.00 | 0.083 | O 54% |
| 175 | 38.29 to 38.50 | 0.14 | 0.00 | 0.082 | O 53% |
| 176 | 38.37 to 38.55 | 0.14 | 0.00 | 0.081 | O 53% |
| 177 | 38.57 to 38.86 | 0.14 | 0.00 | 0.079 | O 53% |
| 178 | 38.61 to 38.96 | 0.14 | 0.01 | 0.078 | O 53% |
| 179 | 38.74 to 39.36 | 0.13 | 0.00 | 0.076 | O 53% |
| 180 | 38.79 to 39.68 | 0.13 | 0.00 | 0.074 | O 53% |

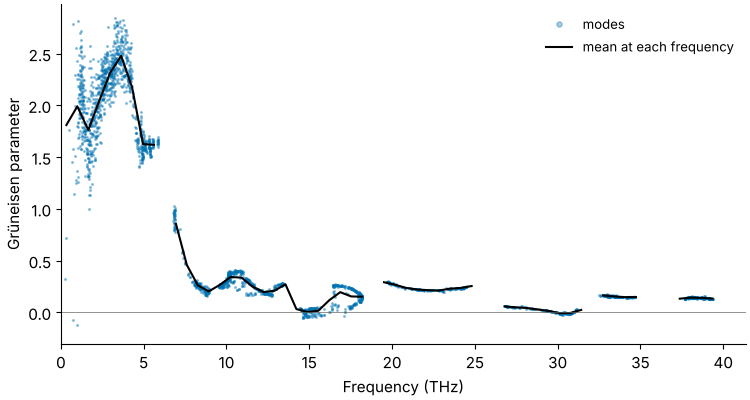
The volume Grüneisen parameters of 2,500 modes of ordering F2-229 picked at random from the mesh, of which 2 lie outside the plot. A positive one softens as the crystal swells. Modes with a negative one hold 2.7% of the heat capacity at 300 K.

#### Expansion to first order

Warming at a fixed cell builds up a thermal pressure, positive in compression, whose slope with temperature is Σ c·γᵢ/V over the modes, where c is a mode's heat capacity. Letting the cell yield turns that into α = S·Σ c·γ/V. At 300 K, Cv = 2.0511 k per atom and V = 15.604 Å³ per atom, so Cv/V = 1.8148 MPa/K.

| Direction | γ, weighted by heat capacity | Thermal pressure's slope (MPa/K) | α (10⁻⁶/K) |
| --- | --- | --- | --- |
| xx | 1.297 | 2.353 | 30.50 |
| yy | 1.287 | 2.335 | 23.51 |
| zz | 1.236 | 2.243 | 18.76 |
| yz | −0.029 | −0.052 | −2.37 |
| xz | −0.021 | −0.039 | −3.87 |
| xy | 0.051 | 0.092 | −9.47 |

The first three add up to a volume coefficient of 72.8×10⁻⁶/K, and the shears are engineering strains. The tensor's principal values are 17.6, 22.2, 33.0×10⁻⁶/K. Zero-point motion alone swells the static cell by 0.85% in volume. The heat capacity at constant pressure adds T·V·α·C·α, which is 0.0570 k per atom at 300 K.

| T (K) | γ = αBV/Cv | α along a (10⁻⁶/K) | along b | along c | α volume | Volume over the static one (%) | Cp (J/(K mol of atoms)) |
| --- | --- | --- | --- | --- | --- | --- | --- |
| 30 | 2.011 | 9.73 | 6.11 | 5.45 | 20.57 | 0.868 | 3.041 |
| 40 | 2.043 | 13.97 | 9.23 | 8.18 | 30.40 | 0.893 | 4.430 |
| 50 | 2.045 | 17.34 | 11.84 | 10.49 | 38.48 | 0.928 | 5.609 |
| 75 | 1.974 | 22.68 | 16.27 | 14.32 | 51.74 | 1.043 | 7.843 |
| 100 | 1.858 | 25.48 | 18.79 | 16.41 | 58.98 | 1.182 | 9.530 |
| 125 | 1.740 | 27.11 | 20.35 | 17.65 | 63.30 | 1.335 | 10.954 |
| 150 | 1.634 | 28.15 | 21.39 | 18.45 | 66.11 | 1.497 | 12.206 |
| 200 | 1.470 | 29.37 | 22.70 | 19.40 | 69.50 | 1.837 | 14.327 |
| 250 | 1.353 | 30.05 | 23.49 | 19.95 | 71.47 | 2.190 | 16.068 |
| 300 | 1.267 | 30.50 | 24.01 | 20.32 | 72.77 | 2.550 | 17.528 |
| 350 | 1.203 | 30.81 | 24.38 | 20.58 | 73.69 | 2.917 | 18.763 |
| 400 | 1.153 | 31.04 | 24.66 | 20.78 | 74.38 | 3.287 | 19.811 |
| 450 | 1.115 | 31.22 | 24.87 | 20.94 | 74.92 | 3.660 | 20.699 |
| 500 | 1.086 | 31.35 | 25.03 | 21.07 | 75.34 | 4.036 | 21.455 |
| 600 | 1.043 | 31.56 | 25.26 | 21.26 | 75.96 | 4.793 | 22.659 |
| 700 | 1.015 | 31.69 | 25.41 | 21.39 | 76.37 | 5.554 | 23.564 |

Under 30 K the mesh is too coarse for the few modes that count. By 800 K the strain from warming has passed 1.7% in the mean or 3% in one direction, and a theory of first order gives no value.

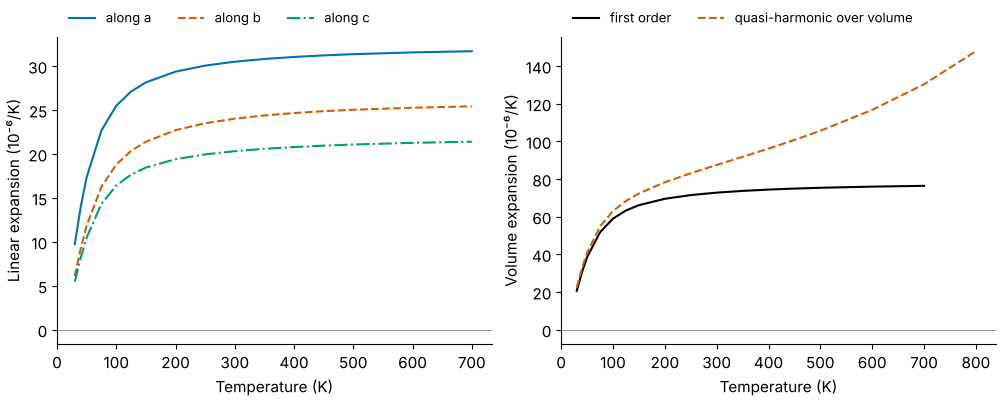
The coefficients of thermal expansion of ordering F2-229, along the conventional cell's axes to first order (left) and of its volume (right). The first-order curves end before the strain from warming passes 1.7% in the mean or 3% in one direction. The quasi-harmonic curve ends where its least free energy leaves the volumes in the fit, or at 1,000 K.

#### The quasi-harmonic approximation over volume

At each of these volumes the cell's shape and the atoms were relaxed in the static potential, and the phonons were calculated again. Energies are in meV per atom, the static one being measured from the static minimum.

| Change (%) | Volume (Å³/atom) | Static energy | Static pressure (GPa) | Lowest mode (THz) | Mean (THz) | Phonons' free energy at 0 K | 300 K | 600 K | 900 K | In the fit |
| --- | --- | --- | --- | --- | --- | --- | --- | --- | --- | --- |
| −3.5 | 15.058 | 2.03 | 1.233 | 0.09i | 13.777 | 85.47 | 48.71 | −43.82 | −170.67 | yes |
| −2.0 | 15.292 | 0.64 | 0.672 | 0.10i | 13.710 | 85.05 | 47.54 | −46.00 | −173.89 | yes |
| −1.0 | 15.448 | 0.16 | 0.326 | 0.13i | 13.667 | 84.78 | 46.77 | −47.45 | −176.03 | yes |
| 0.0 | 15.604 | 0.00 | 0.000 | 0.13i | 13.625 | 84.53 | 46.01 | −48.87 | −178.13 | yes |
| 1.0 | 15.761 | 0.15 | −0.306 | 0.14i | 13.584 | 84.27 | 45.22 | −50.37 | −180.35 | yes |
| 2.0 | 15.917 | 0.59 | −0.593 | 0.15i | 13.545 | 84.02 | 44.46 | −51.80 | −182.47 | yes |
| 3.5 | 16.151 | 1.75 | −0.989 | 0.16i | 13.488 | 83.67 | 43.32 | −53.95 | −185.64 | yes |
| 5.0 | 16.385 | 3.46 | −1.346 | 0.17i | 13.432 | 83.32 | 42.13 | −56.19 | −188.96 | yes |
| 7.0 | 16.697 | 6.50 | −1.762 | 0.19i | 13.363 | 82.90 | 40.56 | −59.18 | −193.40 | yes |
| 9.5 | 17.087 | 11.33 | −2.191 | 0.26i | 13.283 | 82.40 | 38.53 | −63.09 | −199.20 | yes |

Modes that are imaginary or under 0.1 THz are left out of the sums, and take their entropy with them. So the fit uses the longest run of volumes round the static one in which a real lowest mode keeps a third of its frequency, the share that is left out changes by under 0.05%, the cell relaxed, and the results lie on smooth curves.

The static energy is fitted by a third-order Birch–Murnaghan curve, which gives the calculated pressures within 0.02 GPa, and the phonons' free energy by a parabola, which misses it at 300 K by at most 0.027 meV per atom. Their sum F is least at the equilibrium volume. There B = V·∂²F/∂V², α = (∂s/∂V)/B with s the entropy, and Cp = Cv + T·V·B·α².

| T (K) | Volume (Å³/atom) | B (GPa) | α volume (10⁻⁶/K) | The same to first order | Cp (J/(K mol of atoms)) |
| --- | --- | --- | --- | --- | --- |
| 0 | 15.7338 | 30.8 | 0.0 | 0.0 | 0.000 |
| 50 | 15.7475 | 30.5 | 40.8 | 38.5 | 5.710 |
| 75 | 15.7668 | 30.1 | 54.8 | 51.7 | 7.935 |
| 100 | 15.7901 | 29.8 | 63.0 | 59.0 | 9.613 |
| 125 | 15.8160 | 29.4 | 68.4 | 63.3 | 11.034 |
| 150 | 15.8439 | 29.0 | 72.3 | 66.1 | 12.288 |
| 200 | 15.9037 | 28.2 | 78.3 | 69.5 | 14.423 |
| 250 | 15.9681 | 27.4 | 83.1 | 71.5 | 16.191 |
| 300 | 16.0366 | 26.5 | 87.5 | 72.8 | 17.691 |
| 350 | 16.1086 | 25.7 | 91.8 | 73.7 | 18.979 |
| 400 | 16.1842 | 24.8 | 96.1 | 74.4 | 20.092 |
| 450 | 16.2638 | 23.9 | 100.7 | 74.9 | 21.063 |
| 500 | 16.3480 | 23.0 | 105.6 | 75.3 | 21.919 |
| 600 | 16.5306 | 21.2 | 116.7 | 76.0 | 23.392 |
| 700 | 16.7354 | 19.2 | 130.3 | 76.4 | 24.690 |
| 800 | 16.9692 | 17.2 | 147.9 | none | 25.975 |

By 900 K the least free energy has left the volumes in the fit, and no value is given.

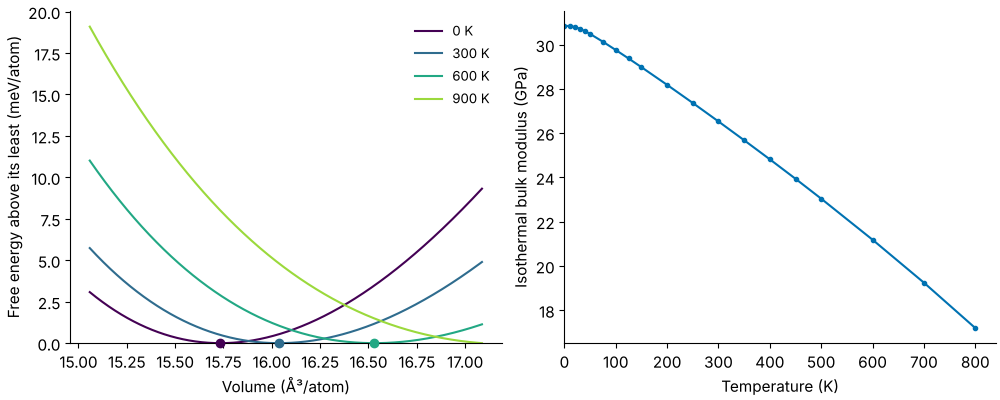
The fitted quasi-harmonic free energy of ordering F2-229 against volume, each curve measured from its own lowest value, with a dot on each minimum that lies inside the range (left). The bulk modulus is the curvature at the minimum (right).

#### Error bars

The first-order calculation was repeated with a supercell of 1080 atoms, a mesh of 6×4×4 and strains of ±1.0%. Its lowest mode is 0.22i THz. At 300 K the two runs give the following.

| Run | α along a (10⁻⁶/K) | along b | along c | α volume | γ = αBV/Cv | Static B (GPa) | Cp (J/(K mol of atoms)) | Entropy (J/(K mol of atoms)) |
| --- | --- | --- | --- | --- | --- | --- | --- | --- |
| Main | 30.50 | 24.01 | 20.32 | 72.77 | 1.27 | 31.60 | 17.53 | 23.25 |
| Repeated | 29.76 | 24.59 | 19.34 | 72.25 | 1.26 | 31.58 | 17.52 | 23.25 |

The fit over volume was repeated without an outer volume.

| Fit | B (GPa) | α volume (10⁻⁶/K) |
| --- | --- | --- |
| All volumes | 26.53 | 87.46 |
| Without the smallest | 26.48 | 87.34 |
| Without the largest | 26.91 | 85.67 |

| Value | Source | Arithmetic | Change |
| --- | --- | --- | --- |
| Volume expansion, first order (10⁻⁶/K) | supercell, mesh and strain | 72.25 − 72.77 | −0.52 |
| Volume expansion, first order (10⁻⁶/K) | the two theories | 87.46 − 72.77 | 14.69 |
| Volume expansion, quasi-harmonic over volume (10⁻⁶/K) | the two theories | 72.77 − 87.46 | −14.69 |
| Volume expansion, quasi-harmonic over volume (10⁻⁶/K) | the fit's range | 85.67 − 87.46 | −1.79 |
| Grüneisen parameter, αBV/Cv | supercell, mesh and strain | 1.26 − 1.27 | −0.01 |
| Grüneisen parameter, αBV/Cv | the two theories | 14.69 × 0.0174, which is BV/Cv in 10⁶ K | 0.26 |
| Cp (J/(K mol of atoms)) | supercell, mesh and strain | 17.52 − 17.53 | −0.01 |
| Cp (J/(K mol of atoms)) | the expansion's bar | 2 × 14.70/72.77 × 0.47, which is Cp − Cv | 0.19 |
| Vibrational entropy (J/(K mol of atoms)) | supercell, mesh and strain | 23.25 − 23.25 | 0.00 |
| Static bulk modulus (GPa) | supercell, mesh and strain | 31.58 − 31.60 | −0.02 |
| Bulk modulus, quasi-harmonic over volume (GPa) | the fit's range | 26.91 − 26.53 | 0.38 |

A value's bar is the root of the sum of the squares of its changes, and at least one in the last place that is printed.

### Ordering F2-895

The ordering (P1, 60 atoms) was taken from DFT and relaxed again in the learned potential, since phonons need a structure at rest in the forces that are used. Its volume went from 15.472 to 15.605 Å³ per atom, a change of 0.9%, and the furthest that an atom moved within the cell was 0.044 Å. The conventional cell is then a = 7.499, b = 10.439 and c = 12.685 Å, with α = 105.1°, β = 100.9° and γ = 92.9°.

The force constants come from moving each of the 60 atoms of the primitive cell by ±0.02 Å along three axes, in a supercell of 2940 atoms whose shortest repeat is 37.6 Å. On a mesh of 8×6×6 wave vectors, which avoids Γ, the frequencies reach 39.67 THz and average 13.62 THz. As interpolated, the lowest is imaginary, at 0.16i THz, and the 0.00% of the modes that are imaginary or under 0.1 THz are left out of every sum.

The softest interpolated modes were calculated again in supercells that hold their wave vectors, which are given in the conventional cell's reciprocal axes.

| q | Atoms in the supercell | Lowest mode as interpolated (THz) | Calculated directly (THz) |
| --- | --- | --- | --- |
| (−1/9, −1/9, 1/9) | 540 | 0.22i | 0.35 |
| (1/8, 1/8, −1/8) | 480 | 0.21i | 0.39 |

The mesh's modes are spread as follows, per atom of the crystal. Each mode is divided among the elements by their shares of its kinetic energy.

| Frequency (THz) | All | P | Rb | Tl | K | O |
| --- | --- | --- | --- | --- | --- | --- |
| 0.00 to 1.32 | 0.1550 | 0.0096 | 0.0098 | 0.1146 | 0.0034 | 0.0175 |
| 1.32 to 2.65 | 0.3775 | 0.0504 | 0.1045 | 0.0763 | 0.0312 | 0.1152 |
| 2.65 to 3.97 | 0.3943 | 0.0536 | 0.0788 | 0.0080 | 0.1134 | 0.1405 |
| 3.97 to 5.29 | 0.2117 | 0.0166 | 0.0057 | 0.0008 | 0.0502 | 0.1384 |
| 5.29 to 6.61 | 0.0613 | 0.0032 | 0.0005 | 0.0001 | 0.0005 | 0.0572 |
| 6.61 to 7.94 | 0.0653 | 0.0050 | 0.0003 | 0.0001 | 0.0005 | 0.0594 |
| 7.94 to 9.26 | 0.1347 | 0.0109 | 0.0002 | 0.0000 | 0.0002 | 0.1235 |
| 9.26 to 10.58 | 0.1586 | 0.0205 | 0.0001 | 0.0000 | 0.0002 | 0.1377 |
| 10.58 to 11.90 | 0.1084 | 0.0182 | 0.0000 | 0.0000 | 0.0001 | 0.0902 |
| 11.90 to 13.23 | 0.0997 | 0.0211 | 0.0000 | 0.0000 | 0.0001 | 0.0784 |
| 13.23 to 14.55 | 0.0442 | 0.0070 | 0.0000 | 0.0000 | 0.0000 | 0.0372 |
| 14.55 to 15.87 | 0.1595 | 0.0595 | 0.0001 | 0.0000 | 0.0001 | 0.0998 |
| 15.87 to 17.19 | 0.0895 | 0.0175 | 0.0000 | 0.0000 | 0.0000 | 0.0719 |
| 17.19 to 18.52 | 0.1402 | 0.0306 | 0.0000 | 0.0000 | 0.0000 | 0.1095 |
| 18.52 to 19.84 | 0.0230 | 0.0089 | 0.0000 | 0.0000 | 0.0000 | 0.0141 |
| 19.84 to 21.16 | 0.0507 | 0.0221 | 0.0000 | 0.0000 | 0.0000 | 0.0286 |
| 21.16 to 22.48 | 0.0383 | 0.0194 | 0.0000 | 0.0000 | 0.0000 | 0.0189 |
| 22.48 to 23.81 | 0.0441 | 0.0246 | 0.0000 | 0.0000 | 0.0000 | 0.0195 |
| 23.81 to 25.13 | 0.0439 | 0.0258 | 0.0000 | 0.0000 | 0.0000 | 0.0181 |
| 26.45 to 27.77 | 0.0358 | 0.0047 | 0.0000 | 0.0000 | 0.0000 | 0.0310 |
| 27.77 to 29.10 | 0.0407 | 0.0071 | 0.0000 | 0.0000 | 0.0000 | 0.0337 |
| 29.10 to 30.42 | 0.0604 | 0.0107 | 0.0000 | 0.0000 | 0.0000 | 0.0497 |
| 30.42 to 31.74 | 0.0631 | 0.0051 | 0.0000 | 0.0000 | 0.0000 | 0.0580 |
| 31.74 to 33.06 | 0.0433 | 0.0115 | 0.0000 | 0.0000 | 0.0000 | 0.0318 |
| 33.06 to 34.39 | 0.1167 | 0.0316 | 0.0000 | 0.0000 | 0.0000 | 0.0851 |
| 34.39 to 35.71 | 0.0400 | 0.0119 | 0.0000 | 0.0000 | 0.0000 | 0.0281 |
| 37.03 to 38.35 | 0.1117 | 0.0515 | 0.0000 | 0.0000 | 0.0000 | 0.0602 |
| 38.35 to 39.68 | 0.0883 | 0.0415 | 0.0000 | 0.0000 | 0.0000 | 0.0468 |

#### Heat capacity and entropy

With x = hν/kT, a mode adds k·x²eˣ/(eˣ − 1)² to the heat capacity, k[x/(eˣ − 1) − ln(1 − e⁻ˣ)] to the entropy, and hν/2 + kT ln(1 − e⁻ˣ) to the free energy. These are averaged over the mesh, and given per atom. The mean square frequency is 325.56 THz², which corresponds to a Debye temperature of (h/k)·√(5⟨ν²⟩/3) = 1118 K.

| T (K) | Free energy (meV) | Energy (meV) | Entropy (k) | Cv (k) | Cv (J/(g K)) |
| --- | --- | --- | --- | --- | --- |
| 0 | 84.52 | 84.52 | 0.0000 | 0.0000 | 0.0000 |
| 30 | 84.38 | 84.85 | 0.1833 | 0.3657 | 0.0806 |
| 40 | 84.17 | 85.24 | 0.3118 | 0.5318 | 0.1172 |
| 50 | 83.84 | 85.76 | 0.4461 | 0.6724 | 0.1482 |
| 75 | 82.52 | 87.51 | 0.7720 | 0.9367 | 0.2064 |
| 100 | 80.53 | 89.75 | 1.0695 | 1.1342 | 0.2500 |
| 125 | 77.93 | 92.38 | 1.3409 | 1.2998 | 0.2865 |
| 150 | 74.77 | 95.34 | 1.5909 | 1.4447 | 0.3184 |
| 200 | 66.93 | 102.11 | 2.0412 | 1.6886 | 0.3722 |
| 250 | 57.26 | 109.82 | 2.4400 | 1.8867 | 0.4158 |
| 300 | 45.96 | 118.32 | 2.7990 | 2.0511 | 0.4521 |
| 350 | 33.18 | 127.46 | 3.1258 | 2.1885 | 0.4823 |
| 400 | 19.06 | 137.14 | 3.4258 | 2.3031 | 0.5076 |
| 450 | 3.69 | 147.28 | 3.7027 | 2.3988 | 0.5287 |
| 500 | −12.82 | 157.79 | 3.9597 | 2.4785 | 0.5463 |
| 600 | −48.98 | 179.71 | 4.4231 | 2.6008 | 0.5732 |
| 700 | −88.89 | 202.51 | 4.8309 | 2.6873 | 0.5923 |
| 800 | −132.11 | 225.95 | 5.1940 | 2.7499 | 0.6061 |
| 900 | −178.30 | 249.86 | 5.5207 | 2.7961 | 0.6163 |
| 1000 | −227.18 | 274.11 | 5.8172 | 2.8310 | 0.6240 |

#### Stiffness

The cell was strained by ±0.6% in each of the six Voigt directions, with shears as engineering strains, and its atoms were relaxed each time. x, y and z are the Cartesian axes in which the conventional cell's unit vectors are a = (1.000, 0.000, −0.003), b = (−0.051, 0.999, 0.002), c = (−0.186, −0.272, 0.944). Stresses are in GPa, and positive in tension.

| Strain | xx | yy | zz | yz | xz | xy | Energy (meV/atom) | Largest shift (Å) |
| --- | --- | --- | --- | --- | --- | --- | --- | --- |
| +xx | 0.270 | 0.142 | 0.131 | 0.007 | 0.003 | 0.021 | 0.083 | 0.019 |
| −xx | −0.287 | −0.145 | −0.138 | −0.008 | −0.001 | −0.022 | 0.087 | 0.019 |
| +yy | 0.141 | 0.322 | 0.124 | 0.000 | −0.003 | 0.046 | 0.098 | 0.021 |
| −yy | −0.146 | −0.337 | −0.132 | −0.001 | 0.004 | −0.043 | 0.098 | 0.021 |
| +zz | 0.130 | 0.123 | 0.328 | 0.002 | −0.009 | −0.008 | 0.100 | 0.013 |
| −zz | −0.138 | −0.132 | −0.348 | −0.002 | 0.010 | 0.005 | 0.105 | 0.013 |
| +yz | 0.006 | −0.001 | −0.001 | 0.109 | 0.019 | 0.002 | 0.035 | 0.017 |
| −yz | −0.009 | −0.003 | −0.005 | −0.109 | −0.019 | −0.001 | 0.035 | 0.017 |
| +xz | 0.001 | −0.004 | −0.011 | 0.019 | 0.091 | −0.003 | 0.030 | 0.018 |
| −xz | −0.003 | 0.003 | 0.008 | −0.019 | −0.090 | 0.003 | 0.030 | 0.018 |
| +xy | 0.021 | 0.043 | −0.007 | 0.001 | −0.003 | 0.104 | 0.034 | 0.009 |
| −xy | −0.022 | −0.046 | 0.006 | −0.002 | 0.004 | −0.103 | 0.034 | 0.009 |

Each column of the stiffness is the difference between two such stresses over 0.012. So C₁₁ = (0.270 − (−0.287))/0.012 = 46.5 GPa. Making the matrix symmetric and giving it the relaxed structure's symmetry changes no entry by more than 0.1 GPa.

| C (GPa) | xx | yy | zz | yz | xz | xy |
| --- | --- | --- | --- | --- | --- | --- |
| xx | 46.5 | 23.9 | 22.4 | 1.3 | 0.4 | 3.6 |
| yy | 23.9 | 54.9 | 21.2 | 0.1 | −0.6 | 7.4 |
| zz | 22.4 | 21.2 | 56.4 | 0.3 | −1.6 | −1.1 |
| yz | 1.3 | 0.1 | 0.3 | 18.2 | 3.2 | 0.2 |
| xz | 0.4 | −0.6 | −1.6 | 3.2 | 15.1 | −0.6 |
| xy | 3.6 | 7.4 | −1.1 | 0.2 | −0.6 | 17.2 |

Its least eigenvalue is 12.8 GPa, so it resists every strain. Its inverse is the compliance S, and one over the sum of S's upper left nine entries is the static bulk modulus under even pressure, 31.7 GPa.

#### Grüneisen parameters

The force constants were calculated again in each of the twelve strained cells. A mode with eigenvector e and angular frequency ω then has γᵢ = −⟨e|∂D/∂εᵢ|e⟩/(2ω²) = −∂ln ω/∂εᵢ, where D is the dynamical matrix, and its volume parameter is the mean of γ along x, y and z. The optical modes at Γ are these. Modes within 0.005 THz share their mean. No separate long-range electric term is added to the phonons, so the splitting of longitudinal from transverse optical modes is missing at Γ and rough near it.

| Mode | THz | Mostly | γ xx | γ yy | γ zz | γ volume |
| --- | --- | --- | --- | --- | --- | --- |
| 4 | 1.03 | Tl 67% | 0.05 | 1.12 | −0.07 | 0.36 |
| 5 | 1.08 | Tl 70% | 0.54 | 1.25 | 0.25 | 0.68 |
| 6 | 1.09 | Tl 87% | 2.41 | 4.84 | 3.89 | 3.71 |
| 7 | 1.15 | Tl 92% | 3.86 | 1.85 | 2.21 | 2.64 |
| 8 | 1.20 | Tl 78% | 2.01 | 3.32 | 2.29 | 2.54 |
| 9 | 1.24 | Tl 63% | 0.87 | 1.73 | 1.52 | 1.37 |
| 10 | 1.28 | Tl 72% | 1.08 | 1.72 | 1.68 | 1.49 |
| 11 | 1.32 | Tl 73% | 1.72 | 2.31 | 1.63 | 1.89 |
| 12 | 1.39 | Tl 69% | 1.32 | 1.87 | 1.29 | 1.49 |
| 13 | 1.48 | Tl 77% | 1.56 | 2.46 | 2.05 | 2.02 |
| 14 | 1.55 | Tl 48% | 1.12 | 3.16 | 2.49 | 2.26 |
| 15 | 1.59 | Tl 30% | 1.78 | 2.03 | 2.31 | 2.04 |
| 16 | 1.62 | Tl 28% | 1.83 | 1.66 | 1.59 | 1.69 |
| 17 | 1.68 | O 29% | 2.30 | 2.45 | 1.62 | 2.13 |
| 18 | 1.73 | Tl 33% | 2.54 | 1.69 | 1.56 | 1.93 |
| 19 | 1.81 | Rb 28% | 2.34 | 2.04 | 1.41 | 1.93 |
| 20 | 1.86 | O 38% | 1.82 | 1.56 | 1.56 | 1.65 |
| 21 | 1.92 | Rb 36% | 1.83 | 1.44 | 0.92 | 1.40 |
| 22 | 1.95 | O 38% | 3.38 | 2.33 | 4.64 | 3.45 |
| 23 | 2.02 | O 37% | 2.47 | 2.18 | 2.93 | 2.53 |
| 24 | 2.14 | O 40% | 2.65 | 1.93 | 2.29 | 2.29 |
| 25 | 2.19 | Rb 36% | 2.16 | 2.06 | 2.10 | 2.11 |
| 26 | 2.21 | Rb 40% | 2.50 | 2.19 | 1.62 | 2.10 |
| 27 | 2.27 | Rb 38% | 1.72 | 2.42 | 1.53 | 1.89 |
| 28 | 2.34 | Rb 44% | 2.69 | 1.23 | 1.96 | 1.96 |
| 29 | 2.41 | O 42% | 2.55 | 2.07 | 1.32 | 1.98 |
| 30 | 2.44 | Rb 39% | 2.09 | 1.20 | 2.17 | 1.82 |
| 31 | 2.57 | O 43% | 2.08 | 2.19 | 1.27 | 1.85 |
| 32 | 2.60 | Rb 36% | 2.29 | 2.18 | 1.98 | 2.15 |
| 33 | 2.65 | Rb 38% | 2.29 | 1.85 | 2.57 | 2.24 |
| 34 | 2.72 | O 41% | 2.53 | 1.75 | 2.59 | 2.29 |
| 35 | 2.75 | O 39% | 1.96 | 1.99 | 1.74 | 1.90 |
| 36 | 2.78 | Rb 45% | 1.83 | 2.62 | 2.88 | 2.44 |
| 37 | 2.88 | K 55% | 3.24 | 2.09 | 2.61 | 2.65 |
| 38 | 2.96 | O 40% | 2.26 | 2.28 | 2.49 | 2.34 |
| 39 | 2.98 | K 49% | 1.91 | 2.65 | 2.01 | 2.19 |
| 40 | 3.08 | O 41% | 2.46 | 2.13 | 2.37 | 2.32 |
| 41 | 3.12 | Rb 39% | 2.15 | 2.64 | 2.39 | 2.39 |
| 42 | 3.14 | O 38% | 2.50 | 1.98 | 2.01 | 2.16 |
| 43 | 3.21 | Rb 32% | 2.03 | 3.40 | 1.95 | 2.46 |
| 44 | 3.24 | O 37% | 2.82 | 2.38 | 2.10 | 2.43 |
| 45 | 3.32 | O 38% | 2.40 | 1.64 | 2.81 | 2.28 |
| 46 | 3.35 | O 32% | 1.96 | 3.47 | 2.66 | 2.70 |
| 47 | 3.41 | O 38% | 2.19 | 1.74 | 2.06 | 2.00 |
| 48 | 3.44 | K 68% | 3.20 | 2.00 | 2.90 | 2.70 |
| 49 | 3.47 | K 36% | 2.16 | 2.11 | 1.91 | 2.06 |
| 50 | 3.52 | K 37% | 2.36 | 2.80 | 2.98 | 2.71 |
| 51 | 3.61 | O 36% | 2.68 | 1.58 | 2.96 | 2.41 |
| 52 | 3.64 | O 36% | 2.92 | 3.15 | 2.12 | 2.73 |
| 53 | 3.76 | K 41% | 3.01 | 2.53 | 2.74 | 2.76 |
| 54 | 3.85 | O 47% | 2.09 | 2.32 | 2.71 | 2.37 |
| 55 | 3.92 | O 47% | 1.79 | 2.44 | 2.57 | 2.27 |
| 56 | 3.95 | K 43% | 2.44 | 1.44 | 2.61 | 2.16 |
| 57 | 4.02 | K 64% | 2.01 | 1.68 | 2.60 | 2.09 |
| 58 | 4.09 | K 49% | 1.70 | 2.79 | 3.42 | 2.64 |
| 59 | 4.17 | K 66% | 3.01 | 1.45 | 2.49 | 2.32 |
| 60 | 4.34 | K 63% | 1.88 | 1.90 | 3.32 | 2.37 |
| 61 | 4.71 | O 86% | 1.44 | 1.72 | 1.22 | 1.46 |
| 62 | 4.74 | O 79% | 1.43 | 1.50 | 1.74 | 1.56 |
| 63 | 4.80 | O 87% | 1.46 | 2.11 | 1.39 | 1.65 |
| 64 | 4.82 | O 82% | 1.59 | 1.80 | 1.25 | 1.55 |
| 65 | 4.96 | O 85% | 1.55 | 1.47 | 1.20 | 1.41 |
| 66 | 4.96 | O 80% | 1.57 | 1.88 | 1.61 | 1.69 |
| 67 | 5.10 | O 92% | 1.42 | 2.54 | 0.82 | 1.60 |
| 68 | 5.20 | O 92% | 1.51 | 2.37 | 1.03 | 1.64 |
| 69 | 5.37 | O 90% | 1.67 | 2.15 | 0.72 | 1.51 |
| 70 | 5.43 | O 89% | 1.71 | 1.77 | 0.91 | 1.46 |
| 71 | 5.61 | O 95% | 1.81 | 2.64 | 1.07 | 1.84 |
| 72 | 5.78 | O 94% | 1.83 | 2.42 | 0.76 | 1.67 |
| 73 | 6.74 | O 93% | 0.89 | 1.51 | 0.73 | 1.04 |
| 74 | 6.87 | O 91% | 0.98 | 1.41 | 0.70 | 1.03 |
| 75 | 7.93 | O 91% | 0.20 | 0.42 | 0.10 | 0.24 |
| 76 | 7.98 | O 92% | 0.33 | 0.39 | 0.20 | 0.31 |
| 77 | 8.01 | O 85% | 0.27 | 0.45 | 0.03 | 0.25 |
| 78 | 8.04 | O 87% | 0.31 | 0.53 | 0.04 | 0.30 |
| 79 | 8.06 | O 89% | 0.25 | 0.46 | 0.12 | 0.27 |
| 80 | 8.14 | O 96% | 0.24 | 0.26 | 0.39 | 0.30 |
| 81 | 8.48 | O 92% | 0.18 | 0.20 | 0.30 | 0.23 |
| 82 | 8.49 | O 92% | 0.18 | 0.20 | 0.30 | 0.23 |
| 83 | 8.56 | O 92% | 0.15 | 0.26 | 0.34 | 0.25 |
| 84 | 8.59 | O 92% | 0.19 | 0.20 | 0.30 | 0.23 |
| 85 | 9.54 | O 87% | 0.20 | 0.18 | 0.33 | 0.24 |
| 86 | 9.55 | O 87% | 0.13 | 0.24 | 0.29 | 0.22 |
| 87 | 9.58 | O 87% | 0.19 | 0.19 | 0.32 | 0.23 |
| 88 | 9.64 | O 87% | 0.14 | 0.27 | 0.38 | 0.26 |
| 89 | 9.85 | O 87% | 0.27 | 0.31 | 0.23 | 0.27 |
| 90 | 10.05 | O 86% | 0.27 | 0.36 | 0.30 | 0.31 |
| 91 | 10.07 | O 89% | 0.35 | 0.34 | 0.36 | 0.35 |
| 92 | 10.15 | O 89% | 0.37 | 0.38 | 0.47 | 0.41 |
| 93 | 10.65 | O 85% | 0.37 | 0.39 | 0.34 | 0.37 |
| 94 | 10.67 | O 86% | 0.35 | 0.43 | 0.36 | 0.38 |
| 95 | 10.76 | O 85% | 0.39 | 0.42 | 0.38 | 0.40 |
| 96 | 10.82 | O 85% | 0.38 | 0.42 | 0.37 | 0.39 |
| 97 | 11.67 | O 77% | 0.25 | 0.22 | 0.23 | 0.23 |
| 98 | 11.69 | O 77% | 0.25 | 0.23 | 0.26 | 0.25 |
| 99 | 11.72 | O 77% | 0.23 | 0.26 | 0.25 | 0.25 |
| 100 | 11.80 | O 78% | 0.27 | 0.28 | 0.30 | 0.28 |
| 101 | 12.19 | O 89% | 0.20 | 0.39 | 0.07 | 0.22 |
| 102 | 12.22 | O 89% | 0.19 | 0.35 | 0.03 | 0.19 |
| 103 | 12.30 | O 89% | 0.23 | 0.37 | 0.03 | 0.21 |
| 104 | 12.31 | O 89% | 0.23 | 0.35 | 0.05 | 0.21 |
| 105 | 12.70 | O 65% | 0.15 | 0.13 | 0.19 | 0.16 |
| 106 | 12.75 | O 66% | 0.17 | 0.16 | 0.20 | 0.18 |
| 107 | 13.23 | O 94% | 0.24 | 0.42 | 0.02 | 0.23 |
| 108 | 13.40 | O 97% | 0.30 | 0.52 | 0.05 | 0.29 |
| 109 | 14.40 | P 51% | 0.01 | 0.03 | 0.06 | 0.04 |
| 110 | 14.46 | P 51% | 0.02 | 0.03 | 0.07 | 0.04 |
| 111 | 14.64 | O 67% | −0.03 | −0.06 | 0.00 | −0.03 |
| 112 | 14.68 | O 67% | −0.01 | −0.08 | 0.00 | −0.03 |
| 113 | 14.74 | O 67% | −0.02 | −0.07 | −0.01 | −0.03 |
| 114 | 14.75 | O 67% | −0.01 | −0.11 | 0.03 | −0.03 |
| 115 | 15.20 | O 60% | 0.02 | 0.05 | 0.00 | 0.02 |
| 116 | 15.21 | O 60% | 0.04 | 0.08 | 0.01 | 0.04 |
| 117 | 15.37 | O 62% | 0.05 | 0.04 | 0.03 | 0.04 |
| 118 | 15.38 | O 62% | 0.05 | 0.04 | 0.03 | 0.04 |
| 119 | 16.40 | O 87% | 0.26 | 0.41 | 0.16 | 0.27 |
| 120 | 16.46 | O 85% | 0.20 | 0.37 | 0.08 | 0.22 |
| 121 | 16.50 | O 79% | 0.14 | 0.27 | −0.03 | 0.13 |
| 122 | 16.88 | O 75% | 0.05 | 0.11 | −0.02 | 0.04 |
| 123 | 17.11 | O 64% | −0.03 | −0.14 | 0.10 | −0.02 |
| 124 | 17.20 | O 66% | 0.01 | −0.09 | 0.08 | 0.00 |
| 125 | 17.35 | O 85% | 0.24 | 0.38 | 0.15 | 0.25 |
| 126 | 17.44 | O 85% | 0.23 | 0.37 | 0.16 | 0.25 |
| 127 | 17.46 | O 84% | 0.22 | 0.34 | 0.15 | 0.23 |
| 128 | 17.48 | O 85% | 0.25 | 0.32 | 0.15 | 0.24 |
| 129 | 18.13 | O 77% | 0.14 | 0.22 | 0.09 | 0.15 |
| 130 | 18.15 | O 77% | 0.14 | 0.23 | 0.09 | 0.15 |
| 131 | 18.19 | O 77% | 0.14 | 0.23 | 0.09 | 0.16 |
| 132 | 18.24 | O 77% | 0.16 | 0.23 | 0.09 | 0.16 |
| 133 | 19.61 | O 61% | 0.26 | 0.43 | 0.17 | 0.29 |
| 134 | 19.72 | O 62% | 0.27 | 0.45 | 0.19 | 0.30 |
| 135 | 20.77 | O 52% | 0.21 | 0.30 | 0.16 | 0.22 |
| 136 | 20.89 | O 53% | 0.21 | 0.34 | 0.18 | 0.24 |
| 137 | 20.92 | O 53% | 0.21 | 0.33 | 0.19 | 0.24 |
| 138 | 20.94 | O 53% | 0.24 | 0.33 | 0.19 | 0.26 |
| 139 | 23.07 | P 56% | 0.15 | 0.28 | 0.16 | 0.20 |
| 140 | 23.17 | P 55% | 0.19 | 0.27 | 0.21 | 0.22 |
| 141 | 23.22 | P 55% | 0.19 | 0.27 | 0.20 | 0.22 |
| 142 | 23.30 | P 55% | 0.21 | 0.29 | 0.23 | 0.24 |
| 143 | 24.22 | P 61% | 0.19 | 0.28 | 0.20 | 0.22 |
| 144 | 24.38 | P 60% | 0.21 | 0.30 | 0.23 | 0.25 |
| 145 | 26.81 | O 88% | 0.05 | 0.04 | 0.13 | 0.07 |
| 146 | 26.82 | O 88% | 0.04 | 0.03 | 0.10 | 0.05 |
| 147 | 28.52 | O 82% | 0.01 | −0.02 | 0.05 | 0.01 |
| 148 | 28.64 | O 82% | 0.03 | −0.03 | 0.04 | 0.02 |
| 149 | 28.71 | O 82% | 0.03 | 0.04 | 0.06 | 0.04 |
| 150 | 28.89 | O 82% | 0.06 | 0.03 | 0.08 | 0.06 |
| 151 | 30.22 | O 85% | −0.03 | −0.01 | −0.03 | −0.02 |
| 152 | 30.29 | O 85% | −0.03 | −0.02 | −0.02 | −0.03 |
| 153 | 30.35 | O 84% | 0.01 | 0.02 | −0.02 | 0.00 |
| 154 | 30.46 | O 85% | 0.01 | 0.03 | 0.01 | 0.02 |
| 155 | 30.77 | O 92% | 0.02 | 0.01 | −0.03 | 0.00 |
| 156 | 31.05 | O 98% | 0.02 | 0.01 | 0.02 | 0.02 |
| 157 | 32.42 | O 75% | 0.16 | 0.18 | 0.14 | 0.16 |
| 158 | 32.95 | O 76% | 0.16 | 0.16 | 0.17 | 0.16 |
| 159 | 33.08 | O 76% | 0.15 | 0.17 | 0.17 | 0.16 |
| 160 | 33.11 | O 75% | 0.15 | 0.17 | 0.15 | 0.16 |
| 161 | 33.22 | O 75% | 0.15 | 0.16 | 0.14 | 0.15 |
| 162 | 33.57 | O 67% | 0.20 | 0.21 | 0.09 | 0.17 |
| 163 | 33.99 | O 73% | 0.17 | 0.14 | 0.15 | 0.15 |
| 164 | 34.05 | O 73% | 0.13 | 0.15 | 0.15 | 0.14 |
| 165 | 34.08 | O 73% | 0.15 | 0.16 | 0.12 | 0.14 |
| 166 | 34.16 | O 73% | 0.13 | 0.17 | 0.12 | 0.14 |
| 167 | 34.56 | O 70% | 0.15 | 0.17 | 0.14 | 0.15 |
| 168 | 34.67 | O 70% | 0.15 | 0.18 | 0.12 | 0.15 |
| 169 | 37.76 | O 54% | 0.12 | 0.11 | 0.16 | 0.13 |
| 170 | 37.95 | O 54% | 0.13 | 0.10 | 0.20 | 0.14 |
| 171 | 38.00 | O 54% | 0.11 | 0.11 | 0.20 | 0.14 |
| 172 | 38.02 | O 54% | 0.14 | 0.10 | 0.20 | 0.14 |
| 173 | 38.14 | O 54% | 0.14 | 0.11 | 0.16 | 0.14 |
| 174 | 38.30 | O 53% | 0.13 | 0.08 | 0.19 | 0.13 |
| 175 | 38.37 | O 53% | 0.15 | 0.07 | 0.21 | 0.14 |
| 176 | 38.42 | O 53% | 0.12 | 0.10 | 0.20 | 0.14 |
| 177 | 38.48 | O 54% | 0.09 | 0.14 | 0.19 | 0.14 |
| 178 | 38.58 | O 53% | 0.13 | 0.10 | 0.15 | 0.12 |
| 179 | 38.71 | O 53% | 0.11 | 0.13 | 0.16 | 0.13 |
| 180 | 38.78 | O 53% | 0.11 | 0.15 | 0.21 | 0.16 |

Over the whole mesh, with the branches numbered by frequency at each wave vector:

| Branch | Range (THz) | Mean γ | Its standard deviation | Heat capacity at 300 K (k) | Mostly |
| --- | --- | --- | --- | --- | --- |
| 1 | 0.16i to 0.99 | 2.27 | 1.55 | 0.992 | Tl 61% |
| 2 | 0.24 to 1.05 | 1.89 | 0.80 | 0.998 | Tl 64% |
| 3 | 0.41 to 1.10 | 2.02 | 0.66 | 0.998 | Tl 70% |
| 4 | 0.93 to 1.16 | 2.03 | 0.64 | 0.998 | Tl 74% |
| 5 | 1.04 to 1.20 | 2.09 | 0.47 | 0.997 | Tl 78% |
| 6 | 1.08 to 1.23 | 2.27 | 0.43 | 0.997 | Tl 81% |
| 7 | 1.14 to 1.27 | 2.19 | 0.37 | 0.997 | Tl 82% |
| 8 | 1.17 to 1.29 | 2.08 | 0.34 | 0.997 | Tl 81% |
| 9 | 1.23 to 1.34 | 1.82 | 0.26 | 0.997 | Tl 78% |
| 10 | 1.26 to 1.39 | 1.68 | 0.28 | 0.996 | Tl 71% |
| 11 | 1.30 to 1.46 | 1.62 | 0.24 | 0.996 | Tl 70% |
| 12 | 1.35 to 1.48 | 1.75 | 0.26 | 0.996 | Tl 68% |
| 13 | 1.43 to 1.61 | 1.88 | 0.29 | 0.995 | Tl 50% |
| 14 | 1.50 to 1.69 | 1.95 | 0.31 | 0.995 | Tl 33% |
| 15 | 1.55 to 1.76 | 1.86 | 0.36 | 0.994 | O 28% |
| 16 | 1.60 to 1.80 | 1.81 | 0.30 | 0.994 | O 30% |
| 17 | 1.66 to 1.88 | 1.85 | 0.25 | 0.993 | O 31% |
| 18 | 1.73 to 1.91 | 1.78 | 0.25 | 0.993 | O 31% |
| 19 | 1.77 to 1.95 | 1.83 | 0.24 | 0.993 | O 32% |
| 20 | 1.83 to 2.01 | 1.79 | 0.20 | 0.992 | Rb 33% |
| 21 | 1.89 to 2.06 | 1.85 | 0.26 | 0.992 | Rb 35% |
| 22 | 1.95 to 2.12 | 1.92 | 0.24 | 0.991 | O 34% |
| 23 | 2.02 to 2.18 | 1.99 | 0.21 | 0.991 | O 35% |
| 24 | 2.09 to 2.25 | 2.03 | 0.16 | 0.990 | O 36% |
| 25 | 2.13 to 2.29 | 1.95 | 0.18 | 0.990 | Rb 36% |
| 26 | 2.20 to 2.34 | 1.97 | 0.19 | 0.989 | O 36% |
| 27 | 2.24 to 2.39 | 1.98 | 0.21 | 0.989 | O 37% |
| 28 | 2.30 to 2.48 | 2.01 | 0.17 | 0.988 | O 38% |
| 29 | 2.37 to 2.54 | 2.07 | 0.16 | 0.987 | O 37% |
| 30 | 2.44 to 2.59 | 2.06 | 0.15 | 0.987 | O 38% |
| 31 | 2.51 to 2.65 | 2.15 | 0.17 | 0.986 | O 37% |
| 32 | 2.55 to 2.70 | 2.22 | 0.18 | 0.985 | O 35% |
| 33 | 2.61 to 2.74 | 2.20 | 0.17 | 0.985 | O 36% |
| 34 | 2.68 to 2.80 | 2.23 | 0.18 | 0.984 | O 37% |
| 35 | 2.76 to 2.87 | 2.33 | 0.16 | 0.983 | O 37% |
| 36 | 2.80 to 2.91 | 2.35 | 0.23 | 0.983 | O 36% |
| 37 | 2.86 to 2.95 | 2.32 | 0.18 | 0.982 | O 36% |
| 38 | 2.89 to 3.03 | 2.40 | 0.16 | 0.981 | O 35% |
| 39 | 2.94 to 3.10 | 2.41 | 0.17 | 0.981 | O 34% |
| 40 | 3.00 to 3.13 | 2.40 | 0.16 | 0.980 | O 34% |
| 41 | 3.04 to 3.16 | 2.41 | 0.16 | 0.980 | O 34% |
| 42 | 3.12 to 3.21 | 2.27 | 0.17 | 0.979 | O 34% |
| 43 | 3.17 to 3.28 | 2.28 | 0.17 | 0.978 | O 35% |
| 44 | 3.21 to 3.34 | 2.34 | 0.19 | 0.978 | O 34% |
| 45 | 3.27 to 3.37 | 2.41 | 0.17 | 0.977 | K 37% |
| 46 | 3.33 to 3.41 | 2.39 | 0.14 | 0.976 | O 34% |
| 47 | 3.38 to 3.47 | 2.40 | 0.15 | 0.975 | O 33% |
| 48 | 3.41 to 3.52 | 2.41 | 0.20 | 0.975 | O 34% |
| 49 | 3.47 to 3.55 | 2.41 | 0.17 | 0.974 | K 36% |
| 50 | 3.51 to 3.60 | 2.41 | 0.16 | 0.973 | K 36% |
| 51 | 3.55 to 3.66 | 2.43 | 0.14 | 0.973 | O 35% |
| 52 | 3.61 to 3.76 | 2.40 | 0.13 | 0.972 | O 41% |
| 53 | 3.64 to 3.83 | 2.37 | 0.14 | 0.971 | O 42% |
| 54 | 3.72 to 3.94 | 2.37 | 0.11 | 0.970 | O 41% |
| 55 | 3.76 to 3.98 | 2.35 | 0.16 | 0.969 | O 40% |
| 56 | 3.80 to 4.02 | 2.27 | 0.15 | 0.968 | K 43% |
| 57 | 3.99 to 4.13 | 2.22 | 0.17 | 0.966 | K 57% |
| 58 | 4.03 to 4.23 | 2.18 | 0.20 | 0.965 | K 58% |
| 59 | 4.08 to 4.32 | 2.12 | 0.17 | 0.963 | K 60% |
| 60 | 4.25 to 4.54 | 2.06 | 0.16 | 0.960 | K 54% |
| 61 | 4.42 to 4.75 | 1.68 | 0.09 | 0.957 | O 76% |
| 62 | 4.55 to 4.80 | 1.68 | 0.09 | 0.955 | O 78% |
| 63 | 4.68 to 4.85 | 1.60 | 0.06 | 0.953 | O 80% |
| 64 | 4.75 to 4.89 | 1.57 | 0.06 | 0.952 | O 82% |
| 65 | 4.85 to 5.08 | 1.58 | 0.07 | 0.949 | O 84% |
| 66 | 4.91 to 5.10 | 1.57 | 0.06 | 0.948 | O 85% |
| 67 | 4.99 to 5.15 | 1.57 | 0.04 | 0.946 | O 90% |
| 68 | 5.04 to 5.23 | 1.63 | 0.04 | 0.945 | O 90% |
| 69 | 5.25 to 5.37 | 1.57 | 0.05 | 0.942 | O 92% |
| 70 | 5.32 to 5.43 | 1.54 | 0.04 | 0.941 | O 91% |
| 71 | 5.61 to 5.64 | 1.81 | 0.02 | 0.935 | O 95% |
| 72 | 5.74 to 5.83 | 1.62 | 0.02 | 0.932 | O 95% |
| 73 | 6.74 to 6.84 | 0.90 | 0.08 | 0.907 | O 93% |
| 74 | 6.83 to 6.90 | 0.93 | 0.08 | 0.905 | O 92% |
| 75 | 7.03 to 7.92 | 0.55 | 0.18 | 0.891 | O 89% |
| 76 | 7.12 to 7.97 | 0.56 | 0.18 | 0.889 | O 90% |
| 77 | 7.99 to 8.15 | 0.27 | 0.02 | 0.872 | O 98% |
| 78 | 8.07 to 8.21 | 0.28 | 0.01 | 0.870 | O 97% |
| 79 | 8.09 to 8.40 | 0.25 | 0.02 | 0.866 | O 93% |
| 80 | 8.13 to 8.45 | 0.27 | 0.03 | 0.864 | O 93% |
| 81 | 8.39 to 8.83 | 0.20 | 0.03 | 0.856 | O 89% |
| 82 | 8.47 to 8.88 | 0.20 | 0.03 | 0.854 | O 88% |
| 83 | 8.53 to 9.00 | 0.21 | 0.02 | 0.852 | O 88% |
| 84 | 8.59 to 9.02 | 0.22 | 0.03 | 0.850 | O 88% |
| 85 | 9.50 to 9.85 | 0.24 | 0.01 | 0.823 | O 87% |
| 86 | 9.55 to 9.91 | 0.25 | 0.01 | 0.822 | O 87% |
| 87 | 9.58 to 9.98 | 0.26 | 0.01 | 0.820 | O 86% |
| 88 | 9.64 to 10.03 | 0.27 | 0.01 | 0.818 | O 86% |
| 89 | 9.85 to 10.24 | 0.29 | 0.03 | 0.811 | O 87% |
| 90 | 9.99 to 10.27 | 0.30 | 0.03 | 0.808 | O 87% |
| 91 | 10.07 to 10.29 | 0.35 | 0.03 | 0.805 | O 88% |
| 92 | 10.16 to 10.36 | 0.39 | 0.03 | 0.803 | O 88% |
| 93 | 10.32 to 10.67 | 0.37 | 0.02 | 0.796 | O 87% |
| 94 | 10.39 to 10.73 | 0.39 | 0.02 | 0.792 | O 86% |
| 95 | 10.47 to 10.93 | 0.33 | 0.07 | 0.785 | O 82% |
| 96 | 10.51 to 11.01 | 0.34 | 0.08 | 0.783 | O 82% |
| 97 | 10.99 to 11.67 | 0.25 | 0.04 | 0.766 | O 84% |
| 98 | 11.09 to 11.70 | 0.26 | 0.05 | 0.765 | O 84% |
| 99 | 11.20 to 11.83 | 0.26 | 0.05 | 0.760 | O 83% |
| 100 | 11.22 to 11.86 | 0.27 | 0.05 | 0.759 | O 83% |
| 101 | 11.90 to 12.31 | 0.20 | 0.02 | 0.739 | O 76% |
| 102 | 11.96 to 12.35 | 0.21 | 0.02 | 0.737 | O 76% |
| 103 | 12.33 to 12.65 | 0.19 | 0.02 | 0.724 | O 75% |
| 104 | 12.33 to 12.70 | 0.20 | 0.02 | 0.722 | O 75% |
| 105 | 12.67 to 13.06 | 0.22 | 0.04 | 0.712 | O 85% |
| 106 | 12.72 to 13.09 | 0.22 | 0.04 | 0.710 | O 85% |
| 107 | 13.24 to 13.43 | 0.27 | 0.01 | 0.695 | O 95% |
| 108 | 13.29 to 13.46 | 0.28 | 0.01 | 0.693 | O 96% |
| 109 | 14.39 to 14.81 | 0.02 | 0.01 | 0.647 | O 56% |
| 110 | 14.44 to 14.84 | 0.02 | 0.02 | 0.645 | O 60% |
| 111 | 14.61 to 14.94 | 0.00 | 0.02 | 0.642 | O 63% |
| 112 | 14.67 to 15.04 | 0.00 | 0.03 | 0.638 | O 63% |
| 113 | 14.70 to 15.07 | −0.01 | 0.04 | 0.636 | O 65% |
| 114 | 14.74 to 15.12 | −0.01 | 0.03 | 0.633 | O 63% |
| 115 | 15.01 to 15.34 | 0.02 | 0.02 | 0.627 | O 61% |
| 116 | 15.11 to 15.48 | 0.02 | 0.03 | 0.623 | O 62% |
| 117 | 15.19 to 15.58 | 0.01 | 0.03 | 0.619 | O 62% |
| 118 | 15.32 to 16.01 | 0.02 | 0.03 | 0.611 | O 62% |
| 119 | 15.61 to 16.45 | 0.08 | 0.12 | 0.590 | O 74% |
| 120 | 15.66 to 16.50 | 0.10 | 0.11 | 0.585 | O 74% |
| 121 | 16.49 to 16.91 | 0.21 | 0.08 | 0.573 | O 84% |
| 122 | 16.54 to 16.96 | 0.18 | 0.10 | 0.570 | O 82% |
| 123 | 16.85 to 17.22 | 0.19 | 0.11 | 0.557 | O 81% |
| 124 | 16.93 to 17.29 | 0.20 | 0.10 | 0.554 | O 82% |
| 125 | 17.27 to 17.78 | 0.10 | 0.08 | 0.541 | O 75% |
| 126 | 17.32 to 17.85 | 0.11 | 0.08 | 0.538 | O 75% |
| 127 | 17.44 to 17.88 | 0.22 | 0.02 | 0.534 | O 83% |
| 128 | 17.48 to 17.91 | 0.22 | 0.03 | 0.533 | O 83% |
| 129 | 17.92 to 18.14 | 0.15 | 0.01 | 0.521 | O 78% |
| 130 | 17.97 to 18.17 | 0.16 | 0.01 | 0.520 | O 77% |
| 131 | 17.99 to 18.20 | 0.16 | 0.01 | 0.519 | O 78% |
| 132 | 18.07 to 18.25 | 0.15 | 0.01 | 0.517 | O 77% |
| 133 | 19.61 to 19.90 | 0.28 | 0.01 | 0.462 | O 61% |
| 134 | 19.71 to 20.00 | 0.30 | 0.01 | 0.459 | O 61% |
| 135 | 20.00 to 20.80 | 0.25 | 0.01 | 0.442 | O 56% |
| 136 | 20.06 to 20.91 | 0.27 | 0.02 | 0.439 | O 56% |
| 137 | 20.91 to 21.99 | 0.22 | 0.01 | 0.407 | O 51% |
| 138 | 20.96 to 22.11 | 0.24 | 0.01 | 0.404 | O 51% |
| 139 | 22.07 to 23.07 | 0.21 | 0.00 | 0.372 | P 54% |
| 140 | 22.15 to 23.16 | 0.23 | 0.00 | 0.369 | P 54% |
| 141 | 23.23 to 23.95 | 0.22 | 0.00 | 0.342 | P 57% |
| 142 | 23.31 to 24.04 | 0.24 | 0.00 | 0.340 | P 57% |
| 143 | 24.07 to 24.42 | 0.23 | 0.00 | 0.324 | P 59% |
| 144 | 24.15 to 24.63 | 0.25 | 0.01 | 0.321 | P 59% |
| 145 | 26.80 to 27.51 | 0.06 | 0.01 | 0.254 | O 87% |
| 146 | 26.82 to 28.02 | 0.06 | 0.01 | 0.250 | O 87% |
| 147 | 27.52 to 28.64 | 0.04 | 0.01 | 0.231 | O 84% |
| 148 | 27.72 to 29.32 | 0.03 | 0.01 | 0.223 | O 83% |
| 149 | 28.73 to 29.45 | 0.02 | 0.01 | 0.210 | O 82% |
| 150 | 28.89 to 29.61 | 0.03 | 0.01 | 0.206 | O 81% |
| 151 | 29.66 to 30.23 | 0.00 | 0.01 | 0.194 | O 83% |
| 152 | 29.70 to 30.31 | 0.00 | 0.01 | 0.192 | O 83% |
| 153 | 30.31 to 30.75 | −0.01 | 0.01 | 0.183 | O 87% |
| 154 | 30.45 to 30.83 | 0.00 | 0.01 | 0.181 | O 89% |
| 155 | 30.78 to 31.05 | 0.01 | 0.00 | 0.176 | O 94% |
| 156 | 30.97 to 31.12 | 0.01 | 0.01 | 0.174 | O 96% |
| 157 | 32.44 to 32.96 | 0.16 | 0.01 | 0.147 | O 74% |
| 158 | 32.72 to 33.07 | 0.16 | 0.01 | 0.145 | O 73% |
| 159 | 32.96 to 33.26 | 0.16 | 0.00 | 0.143 | O 73% |
| 160 | 33.06 to 33.42 | 0.15 | 0.00 | 0.140 | O 74% |
| 161 | 33.15 to 33.53 | 0.15 | 0.01 | 0.139 | O 74% |
| 162 | 33.30 to 33.94 | 0.15 | 0.01 | 0.136 | O 72% |
| 163 | 33.52 to 34.00 | 0.15 | 0.00 | 0.133 | O 74% |
| 164 | 33.63 to 34.11 | 0.15 | 0.00 | 0.131 | O 73% |
| 165 | 34.05 to 34.40 | 0.15 | 0.00 | 0.127 | O 72% |
| 166 | 34.15 to 34.46 | 0.14 | 0.00 | 0.125 | O 72% |
| 167 | 34.45 to 34.64 | 0.15 | 0.00 | 0.122 | O 70% |
| 168 | 34.58 to 34.76 | 0.15 | 0.00 | 0.121 | O 70% |
| 169 | 37.77 to 37.88 | 0.13 | 0.00 | 0.087 | O 54% |
| 170 | 37.90 to 37.97 | 0.14 | 0.00 | 0.086 | O 54% |
| 171 | 37.97 to 38.04 | 0.14 | 0.00 | 0.085 | O 54% |
| 172 | 38.00 to 38.13 | 0.14 | 0.00 | 0.084 | O 54% |
| 173 | 38.09 to 38.23 | 0.14 | 0.00 | 0.083 | O 54% |
| 174 | 38.20 to 38.33 | 0.14 | 0.00 | 0.083 | O 54% |
| 175 | 38.26 to 38.41 | 0.14 | 0.00 | 0.082 | O 53% |
| 176 | 38.40 to 38.54 | 0.14 | 0.00 | 0.081 | O 53% |
| 177 | 38.51 to 38.82 | 0.14 | 0.00 | 0.079 | O 53% |
| 178 | 38.61 to 38.96 | 0.14 | 0.01 | 0.078 | O 53% |
| 179 | 38.68 to 39.27 | 0.14 | 0.01 | 0.076 | O 53% |
| 180 | 38.84 to 39.67 | 0.14 | 0.01 | 0.074 | O 53% |

#### Expansion to first order

Warming at a fixed cell builds up a thermal pressure, positive in compression, whose slope with temperature is Σ c·γᵢ/V over the modes, where c is a mode's heat capacity. Letting the cell yield turns that into α = S·Σ c·γ/V. At 300 K, Cv = 2.0511 k per atom and V = 15.605 Å³ per atom, so Cv/V = 1.8148 MPa/K.

| Direction | γ, weighted by heat capacity | Thermal pressure's slope (MPa/K) | α (10⁻⁶/K) |
| --- | --- | --- | --- |
| xx | 1.303 | 2.365 | 30.96 |
| yy | 1.303 | 2.365 | 24.30 |
| zz | 1.204 | 2.185 | 17.34 |
| yz | −0.034 | −0.062 | −6.99 |
| xz | 0.026 | 0.047 | 6.26 |
| xy | 0.052 | 0.094 | −10.11 |

The first three add up to a volume coefficient of 72.6×10⁻⁶/K, and the shears are engineering strains. The tensor's principal values are 15.8, 22.0, 34.8×10⁻⁶/K. Zero-point motion alone swells the static cell by 0.84% in volume. The heat capacity at constant pressure adds T·V·α·C·α, which is 0.0571 k per atom at 300 K.

| T (K) | γ = αBV/Cv | α along a (10⁻⁶/K) | along b | along c | α volume | Volume over the static one (%) | Cp (J/(K mol of atoms)) |
| --- | --- | --- | --- | --- | --- | --- | --- |
| 30 | 2.062 | 9.83 | 7.20 | 4.90 | 21.07 | 0.862 | 3.045 |
| 40 | 2.076 | 14.26 | 10.24 | 7.38 | 30.83 | 0.888 | 4.433 |
| 50 | 2.067 | 17.75 | 12.78 | 9.48 | 38.83 | 0.923 | 5.613 |
| 75 | 1.984 | 23.18 | 17.10 | 12.97 | 51.90 | 1.038 | 7.848 |
| 100 | 1.863 | 26.00 | 19.59 | 14.88 | 59.02 | 1.177 | 9.534 |
| 125 | 1.743 | 27.62 | 21.14 | 16.02 | 63.27 | 1.331 | 10.957 |
| 150 | 1.636 | 28.64 | 22.18 | 16.76 | 66.03 | 1.492 | 12.208 |
| 200 | 1.471 | 29.84 | 23.50 | 17.65 | 69.37 | 1.832 | 14.328 |
| 250 | 1.353 | 30.51 | 24.29 | 18.16 | 71.32 | 2.184 | 16.069 |
| 300 | 1.267 | 30.94 | 24.82 | 18.51 | 72.60 | 2.544 | 17.529 |
| 350 | 1.203 | 31.24 | 25.20 | 18.76 | 73.52 | 2.909 | 18.764 |
| 400 | 1.153 | 31.47 | 25.48 | 18.96 | 74.21 | 3.279 | 19.811 |
| 450 | 1.115 | 31.64 | 25.70 | 19.11 | 74.74 | 3.651 | 20.700 |
| 500 | 1.086 | 31.77 | 25.86 | 19.23 | 75.16 | 4.026 | 21.456 |
| 600 | 1.043 | 31.97 | 26.10 | 19.42 | 75.77 | 4.781 | 22.660 |
| 700 | 1.015 | 32.10 | 26.26 | 19.54 | 76.19 | 5.541 | 23.565 |

Under 30 K the mesh is too coarse for the few modes that count. By 800 K the strain from warming has passed 1.7% in the mean or 3% in one direction, and a theory of first order gives no value.

#### The quasi-harmonic approximation over volume

At each of these volumes the cell's shape and the atoms were relaxed in the static potential, and the phonons were calculated again. Energies are in meV per atom, the static one being measured from the static minimum.

| Change (%) | Volume (Å³/atom) | Static energy | Static pressure (GPa) | Lowest mode (THz) | Mean (THz) | Phonons' free energy at 0 K | 300 K | 600 K | 900 K | In the fit |
| --- | --- | --- | --- | --- | --- | --- | --- | --- | --- | --- |
| −3.5 | 15.058 | 2.04 | 1.238 | 0.11i | 13.777 | 85.47 | 48.68 | −43.89 | −170.77 | yes |
| −2.0 | 15.293 | 0.64 | 0.675 | 0.14i | 13.710 | 85.05 | 47.52 | −46.06 | −173.98 | yes |
| −1.0 | 15.449 | 0.16 | 0.327 | 0.15i | 13.667 | 84.78 | 46.75 | −47.48 | −176.08 | yes |
| 0.0 | 15.605 | 0.00 | 0.000 | 0.16i | 13.625 | 84.52 | 45.96 | −48.98 | −178.30 | yes |
| 1.0 | 15.761 | 0.15 | −0.306 | 0.16i | 13.584 | 84.27 | 45.19 | −50.42 | −180.42 | yes |
| 2.0 | 15.917 | 0.59 | −0.594 | 0.19i | 13.544 | 84.02 | 44.39 | −51.94 | −182.67 | yes |
| 3.5 | 16.151 | 1.75 | −0.991 | 0.19i | 13.487 | 83.67 | 43.28 | −54.03 | −185.75 | yes |
| 5.0 | 16.385 | 3.47 | −1.349 | 0.19i | 13.432 | 83.33 | 42.12 | −56.22 | −189.01 | yes |
| 7.0 | 16.697 | 6.51 | −1.764 | 0.21i | 13.364 | 82.90 | 40.56 | −59.18 | −193.40 | yes |
| 9.5 | 17.087 | 11.32 | −2.168 | 0.28i | 13.286 | 82.42 | 38.58 | −62.98 | −199.04 | yes |

Modes that are imaginary or under 0.1 THz are left out of the sums, and take their entropy with them. So the fit uses the longest run of volumes round the static one in which a real lowest mode keeps a third of its frequency, the share that is left out changes by under 0.05%, the cell relaxed, and the results lie on smooth curves.

The static energy is fitted by a third-order Birch–Murnaghan curve, which gives the calculated pressures within 0.03 GPa, and the phonons' free energy by a parabola, which misses it at 300 K by at most 0.035 meV per atom. Their sum F is least at the equilibrium volume. There B = V·∂²F/∂V², α = (∂s/∂V)/B with s the entropy, and Cp = Cv + T·V·B·α².

| T (K) | Volume (Å³/atom) | B (GPa) | α volume (10⁻⁶/K) | The same to first order | Cp (J/(K mol of atoms)) |
| --- | --- | --- | --- | --- | --- |
| 0 | 15.7330 | 31.0 | 0.0 | 0.0 | 0.000 |
| 50 | 15.7466 | 30.7 | 40.7 | 38.8 | 5.711 |
| 75 | 15.7659 | 30.3 | 54.5 | 51.9 | 7.937 |
| 100 | 15.7892 | 30.0 | 62.5 | 59.0 | 9.614 |
| 125 | 15.8146 | 29.6 | 67.8 | 63.3 | 11.033 |
| 150 | 15.8425 | 29.2 | 71.6 | 66.0 | 12.285 |
| 200 | 15.9018 | 28.4 | 77.3 | 69.4 | 14.417 |
| 250 | 15.9652 | 27.6 | 81.8 | 71.3 | 16.181 |
| 300 | 16.0322 | 26.8 | 85.9 | 72.6 | 17.675 |
| 350 | 16.1027 | 26.0 | 89.8 | 73.5 | 18.955 |
| 400 | 16.1767 | 25.2 | 93.8 | 74.2 | 20.059 |
| 450 | 16.2543 | 24.3 | 97.9 | 74.7 | 21.018 |
| 500 | 16.3360 | 23.5 | 102.2 | 75.2 | 21.859 |
| 600 | 16.5114 | 21.7 | 111.9 | 75.8 | 23.288 |
| 700 | 16.7067 | 19.9 | 123.4 | 76.2 | 24.516 |
| 800 | 16.9258 | 18.0 | 137.8 | none | 25.682 |

By 900 K the least free energy has left the volumes in the fit, and no value is given.

#### Error bars

The first-order calculation was repeated with a supercell of 1080 atoms, a mesh of 6×4×4 and strains of ±1.0%. Its lowest mode is 0.36i THz. At 300 K the two runs give the following.

| Run | α along a (10⁻⁶/K) | along b | along c | α volume | γ = αBV/Cv | Static B (GPa) | Cp (J/(K mol of atoms)) | Entropy (J/(K mol of atoms)) |
| --- | --- | --- | --- | --- | --- | --- | --- | --- |
| Main | 30.94 | 24.82 | 18.51 | 72.60 | 1.27 | 31.67 | 17.53 | 23.27 |
| Repeated | 29.86 | 24.85 | 19.53 | 72.65 | 1.27 | 31.69 | 17.52 | 23.27 |

The fit over volume was repeated without an outer volume.

| Fit | B (GPa) | α volume (10⁻⁶/K) |
| --- | --- | --- |
| All volumes | 26.84 | 85.86 |
| Without the smallest | 26.89 | 85.55 |
| Without the largest | 27.25 | 84.10 |

| Value | Source | Arithmetic | Change |
| --- | --- | --- | --- |
| Volume expansion, first order (10⁻⁶/K) | supercell, mesh and strain | 72.65 − 72.60 | 0.05 |
| Volume expansion, first order (10⁻⁶/K) | the two theories | 85.86 − 72.60 | 13.26 |
| Volume expansion, quasi-harmonic over volume (10⁻⁶/K) | the two theories | 72.60 − 85.86 | −13.26 |
| Volume expansion, quasi-harmonic over volume (10⁻⁶/K) | the fit's range | 84.10 − 85.86 | −1.76 |
| Grüneisen parameter, αBV/Cv | supercell, mesh and strain | 1.27 − 1.27 | 0.00 |
| Grüneisen parameter, αBV/Cv | the two theories | 13.26 × 0.0175, which is BV/Cv in 10⁶ K | 0.23 |
| Cp (J/(K mol of atoms)) | supercell, mesh and strain | 17.52 − 17.53 | −0.01 |
| Cp (J/(K mol of atoms)) | the expansion's bar | 2 × 13.26/72.60 × 0.47, which is Cp − Cv | 0.17 |
| Vibrational entropy (J/(K mol of atoms)) | supercell, mesh and strain | 23.27 − 23.27 | 0.00 |
| Static bulk modulus (GPa) | supercell, mesh and strain | 31.69 − 31.67 | 0.02 |
| Bulk modulus, quasi-harmonic over volume (GPa) | the fit's range | 27.25 − 26.84 | 0.41 |

A value's bar is the root of the sum of the squares of its changes, and at least one in the last place that is printed.

### Ordering F2-1592

The ordering (P1, 60 atoms) was taken from DFT and relaxed again in the learned potential, since phonons need a structure at rest in the forces that are used. Its volume went from 15.483 to 15.616 Å³ per atom, a change of 0.9%, and the furthest that an atom moved within the cell was 0.044 Å. The conventional cell is then a = 7.522, b = 10.414 and c = 12.678 Å, with α = 104.9°, β = 100.9° and γ = 93.0°.

The force constants come from moving each of the 60 atoms of the primitive cell by ±0.02 Å along three axes, in a supercell of 2940 atoms whose shortest repeat is 37.5 Å. On a mesh of 8×6×6 wave vectors, which avoids Γ, the frequencies reach 39.65 THz and average 13.62 THz. As interpolated, the lowest is imaginary, at 0.19i THz, and the 0.01% of the modes that are imaginary or under 0.1 THz are left out of every sum.

The softest interpolated modes were calculated again in supercells that hold their wave vectors, which are given in the conventional cell's reciprocal axes.

| q | Atoms in the supercell | Lowest mode as interpolated (THz) | Calculated directly (THz) |
| --- | --- | --- | --- |
| (−1/9, −1/9, 1/9) | 540 | 0.26i | 0.35 |
| (1/8, 1/8, −1/8) | 480 | 0.26i | 0.39 |

The mesh's modes are spread as follows, per atom of the crystal. Each mode is divided among the elements by their shares of its kinetic energy.

| Frequency (THz) | All | P | Rb | Tl | K | O |
| --- | --- | --- | --- | --- | --- | --- |
| 0.00 to 1.32 | 0.1525 | 0.0097 | 0.0101 | 0.1114 | 0.0035 | 0.0178 |
| 1.32 to 2.64 | 0.3895 | 0.0510 | 0.1078 | 0.0805 | 0.0330 | 0.1171 |
| 2.64 to 3.96 | 0.3896 | 0.0527 | 0.0749 | 0.0067 | 0.1187 | 0.1366 |
| 3.96 to 5.29 | 0.1976 | 0.0165 | 0.0058 | 0.0010 | 0.0430 | 0.1313 |
| 5.29 to 6.61 | 0.0707 | 0.0035 | 0.0006 | 0.0001 | 0.0006 | 0.0660 |
| 6.61 to 7.93 | 0.0653 | 0.0050 | 0.0003 | 0.0001 | 0.0004 | 0.0595 |
| 7.93 to 9.25 | 0.1347 | 0.0109 | 0.0002 | 0.0000 | 0.0002 | 0.1235 |
| 9.25 to 10.57 | 0.1576 | 0.0204 | 0.0001 | 0.0000 | 0.0002 | 0.1369 |
| 10.57 to 11.89 | 0.1090 | 0.0182 | 0.0000 | 0.0000 | 0.0001 | 0.0907 |
| 11.89 to 13.22 | 0.1007 | 0.0212 | 0.0000 | 0.0000 | 0.0000 | 0.0794 |
| 13.22 to 14.54 | 0.0429 | 0.0066 | 0.0000 | 0.0000 | 0.0000 | 0.0363 |
| 14.54 to 15.86 | 0.1598 | 0.0598 | 0.0001 | 0.0000 | 0.0001 | 0.0998 |
| 15.86 to 17.18 | 0.0880 | 0.0172 | 0.0000 | 0.0000 | 0.0000 | 0.0707 |
| 17.18 to 18.50 | 0.1419 | 0.0309 | 0.0000 | 0.0000 | 0.0000 | 0.1109 |
| 18.50 to 19.82 | 0.0212 | 0.0082 | 0.0000 | 0.0000 | 0.0000 | 0.0130 |
| 19.82 to 21.15 | 0.0517 | 0.0224 | 0.0000 | 0.0000 | 0.0000 | 0.0293 |
| 21.15 to 22.47 | 0.0381 | 0.0193 | 0.0000 | 0.0000 | 0.0000 | 0.0188 |
| 22.47 to 23.79 | 0.0440 | 0.0244 | 0.0000 | 0.0000 | 0.0000 | 0.0195 |
| 23.79 to 25.11 | 0.0450 | 0.0264 | 0.0000 | 0.0000 | 0.0000 | 0.0186 |
| 26.43 to 27.75 | 0.0346 | 0.0046 | 0.0000 | 0.0000 | 0.0000 | 0.0300 |
| 27.75 to 29.08 | 0.0410 | 0.0071 | 0.0000 | 0.0000 | 0.0000 | 0.0339 |
| 29.08 to 30.40 | 0.0608 | 0.0107 | 0.0000 | 0.0000 | 0.0000 | 0.0500 |
| 30.40 to 31.72 | 0.0637 | 0.0051 | 0.0000 | 0.0000 | 0.0000 | 0.0585 |
| 31.72 to 33.04 | 0.0337 | 0.0089 | 0.0000 | 0.0000 | 0.0000 | 0.0247 |
| 33.04 to 34.36 | 0.1237 | 0.0336 | 0.0000 | 0.0000 | 0.0000 | 0.0902 |
| 34.36 to 35.68 | 0.0426 | 0.0127 | 0.0000 | 0.0000 | 0.0000 | 0.0299 |
| 37.01 to 38.33 | 0.1050 | 0.0484 | 0.0000 | 0.0000 | 0.0000 | 0.0566 |
| 38.33 to 39.65 | 0.0950 | 0.0446 | 0.0000 | 0.0000 | 0.0000 | 0.0504 |

#### Heat capacity and entropy

With x = hν/kT, a mode adds k·x²eˣ/(eˣ − 1)² to the heat capacity, k[x/(eˣ − 1) − ln(1 − e⁻ˣ)] to the entropy, and hν/2 + kT ln(1 − e⁻ˣ) to the free energy. These are averaged over the mesh, and given per atom. The mean square frequency is 325.41 THz², which corresponds to a Debye temperature of (h/k)·√(5⟨ν²⟩/3) = 1118 K.

| T (K) | Free energy (meV) | Energy (meV) | Entropy (k) | Cv (k) | Cv (J/(g K)) |
| --- | --- | --- | --- | --- | --- |
| 0 | 84.48 | 84.48 | 0.0000 | 0.0000 | 0.0000 |
| 30 | 84.34 | 84.81 | 0.1830 | 0.3677 | 0.0810 |
| 40 | 84.13 | 85.20 | 0.3122 | 0.5344 | 0.1178 |
| 50 | 83.80 | 85.73 | 0.4470 | 0.6750 | 0.1488 |
| 75 | 82.48 | 87.48 | 0.7739 | 0.9386 | 0.2069 |
| 100 | 80.49 | 89.72 | 1.0719 | 1.1356 | 0.2503 |
| 125 | 77.88 | 92.35 | 1.3435 | 1.3008 | 0.2867 |
| 150 | 74.71 | 95.31 | 1.5937 | 1.4455 | 0.3186 |
| 200 | 66.85 | 102.09 | 2.0442 | 1.6890 | 0.3723 |
| 250 | 57.17 | 109.80 | 2.4431 | 1.8870 | 0.4159 |
| 300 | 45.86 | 118.30 | 2.8021 | 2.0513 | 0.4521 |
| 350 | 33.07 | 127.44 | 3.1289 | 2.1886 | 0.4824 |
| 400 | 18.93 | 137.13 | 3.4289 | 2.3032 | 0.5076 |
| 450 | 3.56 | 147.26 | 3.7059 | 2.3988 | 0.5287 |
| 500 | −12.97 | 157.77 | 3.9628 | 2.4785 | 0.5463 |
| 600 | −49.16 | 179.69 | 4.4262 | 2.6008 | 0.5732 |
| 700 | −89.10 | 202.50 | 4.8340 | 2.6873 | 0.5923 |
| 800 | −132.35 | 225.94 | 5.1971 | 2.7498 | 0.6061 |
| 900 | −178.56 | 249.84 | 5.5238 | 2.7960 | 0.6163 |
| 1000 | −227.46 | 274.09 | 5.8203 | 2.8309 | 0.6239 |

#### Stiffness

The cell was strained by ±0.6% in each of the six Voigt directions, with shears as engineering strains, and its atoms were relaxed each time. x, y and z are the Cartesian axes in which the conventional cell's unit vectors are a = (1.000, 0.000, −0.004), b = (−0.052, 0.999, 0.003), c = (−0.186, −0.271, 0.944). Stresses are in GPa, and positive in tension.

| Strain | xx | yy | zz | yz | xz | xy | Energy (meV/atom) | Largest shift (Å) |
| --- | --- | --- | --- | --- | --- | --- | --- | --- |
| +xx | 0.277 | 0.140 | 0.133 | 0.007 | 0.001 | 0.020 | 0.085 | 0.018 |
| −xx | −0.296 | −0.144 | −0.139 | −0.007 | −0.001 | −0.021 | 0.089 | 0.018 |
| +yy | 0.139 | 0.310 | 0.122 | −0.002 | −0.008 | 0.047 | 0.095 | 0.021 |
| −yy | −0.145 | −0.324 | −0.129 | 0.002 | 0.008 | −0.045 | 0.098 | 0.021 |
| +zz | 0.131 | 0.121 | 0.328 | 0.003 | −0.010 | −0.008 | 0.100 | 0.013 |
| −zz | −0.140 | −0.130 | −0.348 | −0.002 | 0.010 | 0.006 | 0.104 | 0.013 |
| +yz | 0.005 | −0.004 | 0.000 | 0.108 | 0.017 | 0.002 | 0.035 | 0.015 |
| −yz | −0.009 | 0.000 | −0.005 | −0.108 | −0.018 | −0.002 | 0.035 | 0.015 |
| +xz | 0.000 | −0.009 | −0.010 | 0.018 | 0.092 | −0.002 | 0.031 | 0.016 |
| −xz | −0.003 | 0.007 | 0.010 | −0.017 | −0.093 | 0.002 | 0.031 | 0.016 |
| +xy | 0.022 | 0.045 | −0.007 | 0.002 | −0.002 | 0.104 | 0.034 | 0.009 |
| −xy | −0.021 | −0.047 | 0.007 | −0.002 | 0.002 | −0.103 | 0.030 | 0.009 |

Each column of the stiffness is the difference between two such stresses over 0.012. So C₁₁ = (0.277 − (−0.296))/0.012 = 47.7 GPa. Making the matrix symmetric and giving it the relaxed structure's symmetry changes no entry by more than 0.1 GPa.

| C (GPa) | xx | yy | zz | yz | xz | xy |
| --- | --- | --- | --- | --- | --- | --- |
| xx | 47.7 | 23.7 | 22.6 | 1.2 | 0.2 | 3.5 |
| yy | 23.7 | 52.8 | 20.9 | −0.3 | −1.4 | 7.7 |
| zz | 22.6 | 20.9 | 56.3 | 0.4 | −1.7 | −1.1 |
| yz | 1.2 | −0.3 | 0.4 | 18.0 | 2.9 | 0.3 |
| xz | 0.2 | −1.4 | −1.7 | 2.9 | 15.4 | −0.4 |
| xy | 3.5 | 7.7 | −1.1 | 0.3 | −0.4 | 17.3 |

Its least eigenvalue is 13.3 GPa, so it resists every strain. Its inverse is the compliance S, and one over the sum of S's upper left nine entries is the static bulk modulus under even pressure, 31.5 GPa.

#### Grüneisen parameters

The force constants were calculated again in each of the twelve strained cells. A mode with eigenvector e and angular frequency ω then has γᵢ = −⟨e|∂D/∂εᵢ|e⟩/(2ω²) = −∂ln ω/∂εᵢ, where D is the dynamical matrix, and its volume parameter is the mean of γ along x, y and z. The optical modes at Γ are these. Modes within 0.005 THz share their mean. No separate long-range electric term is added to the phonons, so the splitting of longitudinal from transverse optical modes is missing at Γ and rough near it.

| Mode | THz | Mostly | γ xx | γ yy | γ zz | γ volume |
| --- | --- | --- | --- | --- | --- | --- |
| 4 | 0.99 | Tl 82% | 3.26 | 4.61 | 4.97 | 4.28 |
| 5 | 1.08 | Tl 58% | −0.01 | 0.25 | −0.37 | −0.04 |
| 6 | 1.13 | Tl 61% | 0.12 | 1.47 | −0.08 | 0.51 |
| 7 | 1.16 | Tl 68% | 0.60 | 2.01 | 0.22 | 0.94 |
| 8 | 1.21 | Tl 79% | 1.41 | 1.68 | 2.55 | 1.88 |
| 9 | 1.24 | Tl 80% | 1.59 | 1.12 | 2.12 | 1.61 |
| 10 | 1.33 | Tl 61% | 1.78 | 2.12 | 2.10 | 2.00 |
| 11 | 1.35 | Tl 77% | 1.69 | 3.57 | 1.39 | 2.22 |
| 12 | 1.38 | Tl 73% | 1.77 | 3.50 | 2.37 | 2.55 |
| 13 | 1.40 | Tl 83% | 2.12 | 2.18 | 1.65 | 1.98 |
| 14 | 1.50 | Tl 61% | 1.81 | 2.05 | 1.17 | 1.68 |
| 15 | 1.62 | Rb 30% | 2.67 | 2.10 | 2.43 | 2.40 |
| 16 | 1.64 | Tl 34% | 1.54 | 2.32 | 1.77 | 1.88 |
| 17 | 1.71 | Rb 33% | 2.74 | 2.19 | 1.51 | 2.14 |
| 18 | 1.78 | O 39% | 1.70 | 1.41 | 2.20 | 1.77 |
| 19 | 1.82 | O 41% | 2.77 | 2.62 | 4.14 | 3.18 |
| 20 | 1.88 | Tl 48% | 2.53 | 1.74 | 3.28 | 2.52 |
| 21 | 1.91 | Tl 34% | 2.09 | 1.76 | 1.94 | 1.93 |
| 22 | 1.97 | Rb 38% | 1.93 | 1.95 | 2.97 | 2.28 |
| 23 | 2.00 | O 45% | 2.59 | 2.84 | 2.83 | 2.75 |
| 24 | 2.12 | Rb 44% | 2.35 | 2.25 | 2.90 | 2.50 |
| 25 | 2.14 | Rb 48% | 2.57 | 2.15 | 1.75 | 2.16 |
| 26 | 2.21 | Rb 39% | 1.79 | 2.36 | 1.36 | 1.84 |
| 27 | 2.24 | Rb 48% | 2.17 | 1.99 | 1.11 | 1.76 |
| 28 | 2.27 | Rb 40% | 2.55 | 1.33 | 1.97 | 1.95 |
| 29 | 2.32 | O 36% | 2.30 | 2.19 | 2.08 | 2.19 |
| 30 | 2.36 | O 39% | 2.39 | 2.26 | 1.01 | 1.89 |
| 31 | 2.47 | Rb 41% | 2.50 | 2.14 | 1.76 | 2.13 |
| 32 | 2.58 | Rb 31% | 2.43 | 2.24 | 2.60 | 2.42 |
| 33 | 2.64 | O 43% | 2.84 | 1.63 | 2.12 | 2.20 |
| 34 | 2.68 | O 51% | 2.11 | 1.97 | 2.07 | 2.05 |
| 35 | 2.73 | Rb 43% | 2.15 | 2.58 | 2.07 | 2.27 |
| 36 | 2.79 | O 44% | 2.45 | 2.36 | 2.59 | 2.47 |
| 37 | 2.85 | Rb 34% | 2.38 | 1.65 | 2.19 | 2.07 |
| 38 | 2.91 | O 41% | 2.66 | 1.87 | 3.72 | 2.75 |
| 39 | 3.01 | O 42% | 2.72 | 2.21 | 1.78 | 2.24 |
| 40 | 3.04 | O 38% | 3.57 | 1.30 | 2.17 | 2.35 |
| 41 | 3.07 | K 33% | 2.98 | 2.29 | 1.54 | 2.27 |
| 42 | 3.17 | K 38% | 3.27 | 2.20 | 2.58 | 2.68 |
| 43 | 3.18 | O 42% | 2.75 | 2.48 | 2.89 | 2.71 |
| 44 | 3.24 | K 47% | 2.70 | 2.18 | 2.85 | 2.58 |
| 45 | 3.33 | O 34% | 2.63 | 2.06 | 2.21 | 2.30 |
| 46 | 3.37 | K 48% | 2.52 | 2.15 | 1.54 | 2.07 |
| 47 | 3.41 | K 43% | 2.10 | 2.38 | 2.49 | 2.32 |
| 48 | 3.44 | O 31% | 2.96 | 2.23 | 2.32 | 2.51 |
| 49 | 3.48 | K 40% | 2.04 | 2.47 | 1.96 | 2.16 |
| 50 | 3.51 | K 58% | 2.45 | 3.25 | 2.96 | 2.88 |
| 51 | 3.60 | Rb 32% | 2.15 | 2.24 | 2.75 | 2.38 |
| 52 | 3.67 | K 60% | 2.14 | 2.52 | 3.97 | 2.88 |
| 53 | 3.74 | O 41% | 1.70 | 2.01 | 2.99 | 2.23 |
| 54 | 3.83 | O 46% | 2.27 | 2.32 | 2.39 | 2.33 |
| 55 | 3.87 | K 43% | 2.02 | 3.03 | 2.26 | 2.44 |
| 56 | 3.91 | O 48% | 2.27 | 2.42 | 2.50 | 2.39 |
| 57 | 4.04 | K 42% | 2.08 | 1.90 | 2.98 | 2.32 |
| 58 | 4.10 | K 64% | 2.31 | 2.05 | 3.83 | 2.73 |
| 59 | 4.18 | K 58% | 1.88 | 2.20 | 3.49 | 2.52 |
| 60 | 4.22 | K 54% | 3.43 | 2.09 | 2.88 | 2.80 |
| 61 | 4.72 | O 80% | 1.35 | 1.69 | 1.64 | 1.56 |
| 62 | 4.75 | O 81% | 1.24 | 1.89 | 1.45 | 1.53 |
| 63 | 4.78 | O 85% | 1.48 | 1.93 | 1.29 | 1.56 |
| 64 | 4.87 | O 86% | 1.51 | 1.87 | 1.22 | 1.53 |
| 65 | 4.90 | O 86% | 1.55 | 1.79 | 1.33 | 1.56 |
| 66 | 4.93 | O 86% | 1.72 | 1.59 | 1.24 | 1.51 |
| 67 | 5.12 | O 92% | 1.19 | 2.49 | 0.77 | 1.48 |
| 68 | 5.29 | O 91% | 1.59 | 2.19 | 0.78 | 1.52 |
| 69 | 5.34 | O 91% | 1.49 | 2.05 | 0.73 | 1.42 |
| 70 | 5.43 | O 91% | 1.73 | 1.97 | 0.80 | 1.50 |
| 71 | 5.55 | O 93% | 1.68 | 2.37 | 1.00 | 1.68 |
| 72 | 5.69 | O 96% | 1.58 | 2.65 | 1.01 | 1.75 |
| 73 | 6.75 | O 93% | 0.83 | 1.42 | 0.74 | 1.00 |
| 74 | 6.89 | O 92% | 0.97 | 1.39 | 0.76 | 1.04 |
| 75 | 7.96 | O 91% | 0.27 | 0.34 | 0.18 | 0.26 |
| 76 | 7.99 | O 93% | 0.26 | 0.34 | 0.20 | 0.27 |
| 77 | 8.00 | O 86% | 0.23 | 0.54 | 0.03 | 0.27 |
| 78 | 8.04 | O 86% | 0.34 | 0.51 | 0.02 | 0.29 |
| 79 | 8.05 | O 85% | 0.35 | 0.53 | 0.01 | 0.30 |
| 80 | 8.12 | O 99% | 0.26 | 0.21 | 0.44 | 0.30 |
| 81 | 8.49 | O 92% | 0.18 | 0.14 | 0.27 | 0.20 |
| 82 | 8.53 | O 92% | 0.14 | 0.26 | 0.33 | 0.25 |
| 83 | 8.53 | O 92% | 0.13 | 0.21 | 0.30 | 0.21 |
| 84 | 8.57 | O 92% | 0.21 | 0.23 | 0.36 | 0.27 |
| 85 | 9.52 | O 87% | 0.17 | 0.19 | 0.31 | 0.22 |
| 86 | 9.55 | O 87% | 0.22 | 0.24 | 0.36 | 0.27 |
| 87 | 9.57 | O 87% | 0.21 | 0.21 | 0.35 | 0.26 |
| 88 | 9.66 | O 87% | 0.18 | 0.27 | 0.38 | 0.27 |
| 89 | 9.83 | O 87% | 0.28 | 0.27 | 0.22 | 0.26 |
| 90 | 10.03 | O 87% | 0.27 | 0.35 | 0.28 | 0.30 |
| 91 | 10.09 | O 89% | 0.30 | 0.35 | 0.40 | 0.35 |
| 92 | 10.14 | O 90% | 0.39 | 0.37 | 0.46 | 0.40 |
| 93 | 10.65 | O 86% | 0.38 | 0.43 | 0.37 | 0.39 |
| 94 | 10.69 | O 86% | 0.38 | 0.42 | 0.36 | 0.39 |
| 95 | 10.74 | O 85% | 0.39 | 0.46 | 0.37 | 0.41 |
| 96 | 10.79 | O 85% | 0.36 | 0.45 | 0.40 | 0.41 |
| 97 | 11.67 | O 77% | 0.22 | 0.25 | 0.24 | 0.24 |
| 98 | 11.70 | O 77% | 0.24 | 0.26 | 0.24 | 0.25 |
| 99 | 11.72 | O 77% | 0.23 | 0.23 | 0.27 | 0.24 |
| 100 | 11.76 | O 77% | 0.27 | 0.28 | 0.27 | 0.27 |
| 101 | 12.22 | O 89% | 0.21 | 0.36 | 0.03 | 0.20 |
| 102 | 12.25 | O 89% | 0.21 | 0.35 | 0.05 | 0.21 |
| 103 | 12.27 | O 89% | 0.22 | 0.33 | 0.04 | 0.20 |
| 104 | 12.30 | O 90% | 0.21 | 0.35 | 0.07 | 0.21 |
| 105 | 12.70 | O 66% | 0.12 | 0.16 | 0.18 | 0.15 |
| 106 | 12.73 | O 66% | 0.14 | 0.17 | 0.20 | 0.17 |
| 107 | 13.22 | O 94% | 0.25 | 0.44 | 0.01 | 0.23 |
| 108 | 13.40 | O 97% | 0.30 | 0.49 | 0.04 | 0.28 |
| 109 | 14.40 | P 50% | 0.01 | 0.02 | 0.05 | 0.03 |
| 110 | 14.47 | P 51% | 0.04 | 0.03 | 0.06 | 0.04 |
| 111 | 14.63 | O 67% | −0.03 | −0.10 | −0.01 | −0.05 |
| 112 | 14.67 | O 67% | −0.02 | −0.11 | −0.01 | −0.05 |
| 113 | 14.73 | O 67% | −0.02 | −0.10 | 0.01 | −0.03 |
| 114 | 14.74 | O 67% | −0.01 | −0.08 | 0.01 | −0.03 |
| 115 | 15.20 | O 60% | 0.03 | 0.06 | 0.00 | 0.03 |
| 116 | 15.22 | O 61% | 0.04 | 0.05 | 0.01 | 0.03 |
| 117 | 15.36 | O 62% | 0.06 | 0.04 | 0.03 | 0.04 |
| 118 | 15.40 | O 62% | 0.06 | 0.05 | 0.03 | 0.05 |
| 119 | 16.41 | O 86% | 0.25 | 0.39 | 0.13 | 0.26 |
| 120 | 16.47 | O 84% | 0.19 | 0.37 | 0.07 | 0.21 |
| 121 | 16.51 | O 80% | 0.14 | 0.28 | −0.02 | 0.13 |
| 122 | 16.89 | O 75% | 0.05 | 0.09 | −0.01 | 0.04 |
| 123 | 17.12 | O 63% | −0.03 | −0.17 | 0.11 | −0.03 |
| 124 | 17.19 | O 66% | 0.01 | −0.09 | 0.06 | −0.01 |
| 125 | 17.39 | O 85% | 0.22 | 0.35 | 0.14 | 0.24 |
| 126 | 17.41 | O 85% | 0.21 | 0.36 | 0.15 | 0.24 |
| 127 | 17.42 | O 85% | 0.23 | 0.34 | 0.14 | 0.23 |
| 128 | 17.49 | O 85% | 0.22 | 0.35 | 0.16 | 0.24 |
| 129 | 18.13 | O 77% | 0.13 | 0.22 | 0.08 | 0.14 |
| 130 | 18.17 | O 77% | 0.12 | 0.22 | 0.10 | 0.15 |
| 131 | 18.21 | O 77% | 0.13 | 0.23 | 0.09 | 0.15 |
| 132 | 18.21 | O 77% | 0.14 | 0.20 | 0.09 | 0.14 |
| 133 | 19.62 | O 62% | 0.26 | 0.44 | 0.17 | 0.29 |
| 134 | 19.72 | O 62% | 0.27 | 0.44 | 0.18 | 0.30 |
| 135 | 20.81 | O 53% | 0.21 | 0.30 | 0.18 | 0.23 |
| 136 | 20.87 | O 53% | 0.22 | 0.31 | 0.18 | 0.24 |
| 137 | 20.88 | O 53% | 0.21 | 0.31 | 0.18 | 0.23 |
| 138 | 20.97 | O 54% | 0.23 | 0.33 | 0.20 | 0.25 |
| 139 | 23.12 | P 56% | 0.18 | 0.25 | 0.17 | 0.20 |
| 140 | 23.14 | P 56% | 0.20 | 0.24 | 0.20 | 0.21 |
| 141 | 23.20 | P 56% | 0.17 | 0.27 | 0.20 | 0.21 |
| 142 | 23.34 | P 55% | 0.19 | 0.30 | 0.22 | 0.24 |
| 143 | 24.22 | P 61% | 0.18 | 0.28 | 0.20 | 0.22 |
| 144 | 24.39 | P 60% | 0.21 | 0.29 | 0.23 | 0.25 |
| 145 | 26.80 | O 88% | 0.06 | 0.03 | 0.13 | 0.07 |
| 146 | 26.83 | O 88% | 0.06 | 0.00 | 0.08 | 0.05 |
| 147 | 28.53 | O 82% | 0.03 | 0.01 | 0.05 | 0.03 |
| 148 | 28.67 | O 82% | 0.06 | −0.04 | 0.04 | 0.02 |
| 149 | 28.68 | O 82% | 0.05 | −0.02 | 0.03 | 0.02 |
| 150 | 28.83 | O 82% | 0.08 | −0.03 | 0.08 | 0.04 |
| 151 | 30.27 | O 85% | −0.01 | −0.01 | −0.05 | −0.02 |
| 152 | 30.30 | O 85% | −0.01 | 0.00 | −0.01 | −0.01 |
| 153 | 30.38 | O 85% | −0.01 | 0.00 | 0.00 | 0.00 |
| 154 | 30.41 | O 85% | 0.02 | −0.02 | 0.00 | 0.00 |
| 155 | 30.79 | O 91% | 0.01 | −0.01 | −0.02 | −0.01 |
| 156 | 31.06 | O 98% | 0.02 | 0.01 | 0.03 | 0.02 |
| 157 | 32.42 | O 75% | 0.16 | 0.18 | 0.13 | 0.16 |
| 158 | 32.99 | O 76% | 0.14 | 0.17 | 0.17 | 0.16 |
| 159 | 33.03 | O 76% | 0.14 | 0.17 | 0.18 | 0.16 |
| 160 | 33.12 | O 75% | 0.17 | 0.16 | 0.15 | 0.16 |
| 161 | 33.18 | O 75% | 0.15 | 0.17 | 0.14 | 0.15 |
| 162 | 33.60 | O 66% | 0.19 | 0.21 | 0.09 | 0.16 |
| 163 | 33.98 | O 73% | 0.14 | 0.14 | 0.14 | 0.14 |
| 164 | 34.05 | O 73% | 0.17 | 0.14 | 0.14 | 0.15 |
| 165 | 34.07 | O 73% | 0.15 | 0.16 | 0.13 | 0.14 |
| 166 | 34.12 | O 73% | 0.14 | 0.16 | 0.13 | 0.14 |
| 167 | 34.57 | O 70% | 0.15 | 0.17 | 0.13 | 0.15 |
| 168 | 34.64 | O 70% | 0.14 | 0.18 | 0.11 | 0.15 |
| 169 | 37.72 | O 55% | 0.11 | 0.12 | 0.18 | 0.14 |
| 170 | 37.91 | O 54% | 0.10 | 0.12 | 0.22 | 0.15 |
| 171 | 37.99 | O 54% | 0.13 | 0.11 | 0.19 | 0.14 |
| 172 | 38.09 | O 54% | 0.14 | 0.11 | 0.19 | 0.15 |
| 173 | 38.21 | O 54% | 0.13 | 0.12 | 0.16 | 0.14 |
| 174 | 38.24 | O 53% | 0.12 | 0.10 | 0.18 | 0.13 |
| 175 | 38.39 | O 54% | 0.10 | 0.12 | 0.20 | 0.14 |
| 176 | 38.40 | O 53% | 0.10 | 0.12 | 0.21 | 0.15 |
| 177 | 38.43 | O 53% | 0.13 | 0.11 | 0.17 | 0.14 |
| 178 | 38.59 | O 53% | 0.12 | 0.13 | 0.19 | 0.14 |
| 179 | 38.67 | O 53% | 0.14 | 0.10 | 0.14 | 0.13 |
| 180 | 38.70 | O 53% | 0.13 | 0.11 | 0.18 | 0.14 |

Over the whole mesh, with the branches numbered by frequency at each wave vector:

| Branch | Range (THz) | Mean γ | Its standard deviation | Heat capacity at 300 K (k) | Mostly |
| --- | --- | --- | --- | --- | --- |
| 1 | 0.19i to 1.01 | 2.68 | 1.90 | 0.985 | Tl 65% |
| 2 | 0.22 to 1.10 | 1.75 | 0.71 | 0.998 | Tl 59% |
| 3 | 0.41 to 1.15 | 2.15 | 0.69 | 0.998 | Tl 68% |
| 4 | 0.91 to 1.18 | 2.08 | 0.62 | 0.997 | Tl 71% |
| 5 | 1.01 to 1.23 | 1.84 | 0.50 | 0.997 | Tl 74% |
| 6 | 1.09 to 1.25 | 1.77 | 0.41 | 0.997 | Tl 76% |
| 7 | 1.15 to 1.28 | 1.86 | 0.37 | 0.997 | Tl 79% |
| 8 | 1.19 to 1.31 | 1.99 | 0.24 | 0.997 | Tl 82% |
| 9 | 1.23 to 1.36 | 1.96 | 0.24 | 0.996 | Tl 80% |
| 10 | 1.27 to 1.39 | 1.94 | 0.27 | 0.996 | Tl 77% |
| 11 | 1.33 to 1.47 | 1.96 | 0.25 | 0.996 | Tl 74% |
| 12 | 1.37 to 1.55 | 1.83 | 0.32 | 0.996 | Tl 61% |
| 13 | 1.41 to 1.61 | 1.92 | 0.37 | 0.995 | Tl 58% |
| 14 | 1.45 to 1.71 | 1.85 | 0.35 | 0.995 | Tl 30% |
| 15 | 1.52 to 1.77 | 1.94 | 0.30 | 0.994 | O 29% |
| 16 | 1.57 to 1.81 | 1.97 | 0.35 | 0.994 | O 30% |
| 17 | 1.63 to 1.88 | 2.06 | 0.32 | 0.993 | O 30% |
| 18 | 1.70 to 1.90 | 1.87 | 0.28 | 0.993 | O 33% |
| 19 | 1.81 to 1.96 | 1.87 | 0.27 | 0.992 | O 33% |
| 20 | 1.85 to 2.01 | 1.89 | 0.23 | 0.992 | O 33% |
| 21 | 1.91 to 2.07 | 1.85 | 0.19 | 0.992 | Rb 33% |
| 22 | 1.93 to 2.11 | 1.89 | 0.21 | 0.991 | O 34% |
| 23 | 2.00 to 2.15 | 1.87 | 0.21 | 0.991 | O 35% |
| 24 | 2.05 to 2.19 | 1.87 | 0.18 | 0.990 | Rb 35% |
| 25 | 2.11 to 2.24 | 1.89 | 0.20 | 0.990 | Rb 35% |
| 26 | 2.16 to 2.30 | 1.94 | 0.17 | 0.989 | Rb 35% |
| 27 | 2.22 to 2.35 | 2.00 | 0.16 | 0.989 | Rb 39% |
| 28 | 2.26 to 2.40 | 2.04 | 0.18 | 0.988 | Rb 37% |
| 29 | 2.32 to 2.47 | 2.16 | 0.19 | 0.988 | O 36% |
| 30 | 2.37 to 2.52 | 2.18 | 0.18 | 0.987 | O 37% |
| 31 | 2.44 to 2.58 | 2.19 | 0.18 | 0.987 | O 37% |
| 32 | 2.52 to 2.67 | 2.23 | 0.13 | 0.986 | O 39% |
| 33 | 2.58 to 2.73 | 2.23 | 0.18 | 0.985 | O 40% |
| 34 | 2.66 to 2.77 | 2.24 | 0.19 | 0.985 | O 40% |
| 35 | 2.70 to 2.82 | 2.28 | 0.19 | 0.984 | O 41% |
| 36 | 2.76 to 2.89 | 2.38 | 0.18 | 0.983 | O 40% |
| 37 | 2.79 to 2.94 | 2.46 | 0.20 | 0.983 | O 38% |
| 38 | 2.87 to 3.00 | 2.50 | 0.17 | 0.982 | O 37% |
| 39 | 2.92 to 3.06 | 2.49 | 0.21 | 0.981 | O 37% |
| 40 | 3.00 to 3.12 | 2.50 | 0.19 | 0.980 | O 36% |
| 41 | 3.04 to 3.16 | 2.47 | 0.19 | 0.980 | O 35% |
| 42 | 3.12 to 3.22 | 2.52 | 0.16 | 0.979 | K 34% |
| 43 | 3.15 to 3.25 | 2.57 | 0.17 | 0.978 | K 35% |
| 44 | 3.22 to 3.29 | 2.46 | 0.16 | 0.978 | K 34% |
| 45 | 3.26 to 3.35 | 2.40 | 0.15 | 0.977 | K 36% |
| 46 | 3.30 to 3.40 | 2.33 | 0.13 | 0.976 | K 39% |
| 47 | 3.36 to 3.45 | 2.33 | 0.14 | 0.976 | K 38% |
| 48 | 3.40 to 3.49 | 2.40 | 0.16 | 0.975 | K 39% |
| 49 | 3.45 to 3.55 | 2.36 | 0.15 | 0.974 | K 38% |
| 50 | 3.52 to 3.61 | 2.45 | 0.15 | 0.973 | K 37% |
| 51 | 3.57 to 3.67 | 2.50 | 0.15 | 0.973 | K 41% |
| 52 | 3.60 to 3.76 | 2.48 | 0.17 | 0.972 | K 40% |
| 53 | 3.68 to 3.83 | 2.47 | 0.18 | 0.971 | O 36% |
| 54 | 3.70 to 3.90 | 2.40 | 0.12 | 0.970 | O 37% |
| 55 | 3.78 to 3.96 | 2.38 | 0.15 | 0.969 | O 40% |
| 56 | 3.81 to 4.02 | 2.37 | 0.13 | 0.968 | O 41% |
| 57 | 3.91 to 4.14 | 2.27 | 0.11 | 0.966 | K 50% |
| 58 | 4.00 to 4.20 | 2.39 | 0.17 | 0.965 | K 55% |
| 59 | 4.12 to 4.31 | 2.44 | 0.15 | 0.964 | K 59% |
| 60 | 4.16 to 4.48 | 2.18 | 0.27 | 0.962 | K 51% |
| 61 | 4.41 to 4.74 | 1.65 | 0.08 | 0.956 | O 80% |
| 62 | 4.53 to 4.82 | 1.68 | 0.10 | 0.955 | O 79% |
| 63 | 4.61 to 4.86 | 1.59 | 0.08 | 0.953 | O 82% |
| 64 | 4.75 to 4.90 | 1.62 | 0.10 | 0.952 | O 83% |
| 65 | 4.83 to 4.98 | 1.53 | 0.06 | 0.950 | O 87% |
| 66 | 4.90 to 5.10 | 1.55 | 0.05 | 0.949 | O 87% |
| 67 | 4.97 to 5.20 | 1.52 | 0.05 | 0.946 | O 90% |
| 68 | 5.17 to 5.31 | 1.53 | 0.03 | 0.943 | O 90% |
| 69 | 5.28 to 5.35 | 1.52 | 0.04 | 0.942 | O 91% |
| 70 | 5.37 to 5.45 | 1.59 | 0.06 | 0.940 | O 93% |
| 71 | 5.52 to 5.60 | 1.74 | 0.03 | 0.937 | O 95% |
| 72 | 5.67 to 5.78 | 1.79 | 0.02 | 0.933 | O 95% |
| 73 | 6.75 to 6.84 | 0.87 | 0.08 | 0.907 | O 93% |
| 74 | 6.87 to 6.97 | 0.95 | 0.07 | 0.904 | O 92% |
| 75 | 7.01 to 7.93 | 0.54 | 0.17 | 0.891 | O 90% |
| 76 | 7.05 to 7.97 | 0.54 | 0.17 | 0.890 | O 90% |
| 77 | 7.98 to 8.15 | 0.26 | 0.01 | 0.872 | O 98% |
| 78 | 8.06 to 8.21 | 0.29 | 0.03 | 0.870 | O 97% |
| 79 | 8.09 to 8.38 | 0.25 | 0.04 | 0.867 | O 93% |
| 80 | 8.10 to 8.45 | 0.27 | 0.03 | 0.865 | O 93% |
| 81 | 8.37 to 8.80 | 0.18 | 0.03 | 0.857 | O 88% |
| 82 | 8.44 to 8.89 | 0.21 | 0.03 | 0.854 | O 88% |
| 83 | 8.52 to 8.98 | 0.21 | 0.03 | 0.852 | O 88% |
| 84 | 8.58 to 9.03 | 0.23 | 0.03 | 0.850 | O 88% |
| 85 | 9.49 to 9.83 | 0.23 | 0.02 | 0.824 | O 87% |
| 86 | 9.54 to 9.87 | 0.25 | 0.01 | 0.822 | O 86% |
| 87 | 9.57 to 10.00 | 0.25 | 0.02 | 0.820 | O 86% |
| 88 | 9.66 to 10.03 | 0.28 | 0.01 | 0.818 | O 86% |
| 89 | 9.84 to 10.23 | 0.28 | 0.03 | 0.811 | O 87% |
| 90 | 9.97 to 10.28 | 0.31 | 0.04 | 0.808 | O 87% |
| 91 | 10.08 to 10.31 | 0.36 | 0.03 | 0.805 | O 88% |
| 92 | 10.15 to 10.36 | 0.38 | 0.03 | 0.803 | O 88% |
| 93 | 10.31 to 10.67 | 0.37 | 0.02 | 0.796 | O 87% |
| 94 | 10.39 to 10.73 | 0.40 | 0.02 | 0.792 | O 86% |
| 95 | 10.47 to 10.93 | 0.32 | 0.07 | 0.786 | O 82% |
| 96 | 10.48 to 10.99 | 0.34 | 0.08 | 0.783 | O 82% |
| 97 | 10.97 to 11.67 | 0.25 | 0.04 | 0.766 | O 84% |
| 98 | 11.08 to 11.71 | 0.26 | 0.05 | 0.765 | O 84% |
| 99 | 11.18 to 11.81 | 0.26 | 0.05 | 0.761 | O 83% |
| 100 | 11.25 to 11.87 | 0.27 | 0.05 | 0.759 | O 82% |
| 101 | 11.90 to 12.32 | 0.20 | 0.01 | 0.739 | O 76% |
| 102 | 11.93 to 12.33 | 0.21 | 0.02 | 0.738 | O 76% |
| 103 | 12.32 to 12.64 | 0.18 | 0.02 | 0.724 | O 74% |
| 104 | 12.33 to 12.68 | 0.20 | 0.02 | 0.722 | O 75% |
| 105 | 12.68 to 13.10 | 0.22 | 0.04 | 0.711 | O 85% |
| 106 | 12.70 to 13.12 | 0.23 | 0.04 | 0.710 | O 85% |
| 107 | 13.21 to 13.42 | 0.26 | 0.01 | 0.696 | O 95% |
| 108 | 13.25 to 13.46 | 0.28 | 0.01 | 0.694 | O 96% |
| 109 | 14.39 to 14.78 | 0.00 | 0.02 | 0.647 | O 57% |
| 110 | 14.44 to 14.87 | 0.02 | 0.02 | 0.644 | O 59% |
| 111 | 14.59 to 14.94 | 0.00 | 0.03 | 0.642 | O 63% |
| 112 | 14.63 to 15.01 | −0.01 | 0.04 | 0.639 | O 63% |
| 113 | 14.68 to 15.07 | −0.01 | 0.04 | 0.636 | O 64% |
| 114 | 14.73 to 15.13 | −0.01 | 0.04 | 0.634 | O 63% |
| 115 | 15.02 to 15.36 | 0.03 | 0.02 | 0.627 | O 61% |
| 116 | 15.11 to 15.47 | 0.02 | 0.03 | 0.623 | O 62% |
| 117 | 15.17 to 15.57 | 0.01 | 0.03 | 0.619 | O 62% |
| 118 | 15.32 to 16.00 | 0.02 | 0.03 | 0.611 | O 62% |
| 119 | 15.59 to 16.44 | 0.07 | 0.11 | 0.590 | O 74% |
| 120 | 15.65 to 16.51 | 0.09 | 0.11 | 0.585 | O 74% |
| 121 | 16.50 to 16.92 | 0.20 | 0.08 | 0.573 | O 84% |
| 122 | 16.56 to 16.97 | 0.18 | 0.10 | 0.569 | O 82% |
| 123 | 16.86 to 17.26 | 0.18 | 0.12 | 0.556 | O 81% |
| 124 | 16.87 to 17.29 | 0.20 | 0.10 | 0.555 | O 82% |
| 125 | 17.25 to 17.81 | 0.10 | 0.08 | 0.541 | O 75% |
| 126 | 17.32 to 17.84 | 0.11 | 0.07 | 0.538 | O 75% |
| 127 | 17.42 to 17.90 | 0.20 | 0.03 | 0.535 | O 82% |
| 128 | 17.49 to 17.93 | 0.22 | 0.02 | 0.533 | O 83% |
| 129 | 17.91 to 18.13 | 0.14 | 0.02 | 0.522 | O 77% |
| 130 | 17.96 to 18.17 | 0.15 | 0.01 | 0.520 | O 78% |
| 131 | 17.99 to 18.21 | 0.14 | 0.02 | 0.518 | O 77% |
| 132 | 18.01 to 18.23 | 0.15 | 0.02 | 0.518 | O 78% |
| 133 | 19.62 to 19.92 | 0.28 | 0.01 | 0.462 | O 61% |
| 134 | 19.71 to 19.99 | 0.30 | 0.01 | 0.459 | O 61% |
| 135 | 20.01 to 20.83 | 0.25 | 0.01 | 0.441 | O 56% |
| 136 | 20.08 to 20.91 | 0.26 | 0.01 | 0.439 | O 56% |
| 137 | 20.89 to 22.01 | 0.21 | 0.01 | 0.407 | O 51% |
| 138 | 20.98 to 22.09 | 0.23 | 0.01 | 0.404 | O 51% |
| 139 | 22.08 to 23.11 | 0.20 | 0.00 | 0.371 | P 54% |
| 140 | 22.16 to 23.14 | 0.22 | 0.00 | 0.369 | P 54% |
| 141 | 23.21 to 23.96 | 0.21 | 0.00 | 0.342 | P 58% |
| 142 | 23.35 to 24.08 | 0.24 | 0.00 | 0.339 | P 57% |
| 143 | 24.07 to 24.43 | 0.23 | 0.00 | 0.324 | P 59% |
| 144 | 24.15 to 24.65 | 0.25 | 0.00 | 0.321 | P 58% |
| 145 | 26.80 to 27.49 | 0.06 | 0.01 | 0.254 | O 87% |
| 146 | 26.83 to 28.01 | 0.05 | 0.01 | 0.250 | O 87% |
| 147 | 27.57 to 28.67 | 0.04 | 0.01 | 0.230 | O 84% |
| 148 | 27.77 to 29.28 | 0.03 | 0.01 | 0.223 | O 83% |
| 149 | 28.69 to 29.45 | 0.02 | 0.01 | 0.210 | O 82% |
| 150 | 28.83 to 29.62 | 0.02 | 0.01 | 0.206 | O 81% |
| 151 | 29.62 to 30.29 | −0.01 | 0.01 | 0.194 | O 83% |
| 152 | 29.78 to 30.34 | 0.01 | 0.01 | 0.191 | O 83% |
| 153 | 30.30 to 30.73 | −0.01 | 0.00 | 0.183 | O 88% |
| 154 | 30.40 to 30.82 | −0.01 | 0.00 | 0.181 | O 89% |
| 155 | 30.80 to 31.06 | 0.00 | 0.01 | 0.176 | O 94% |
| 156 | 30.99 to 31.12 | 0.01 | 0.01 | 0.174 | O 96% |
| 157 | 32.44 to 32.98 | 0.16 | 0.01 | 0.147 | O 73% |
| 158 | 32.70 to 33.09 | 0.16 | 0.00 | 0.144 | O 73% |
| 159 | 32.99 to 33.25 | 0.16 | 0.00 | 0.142 | O 73% |
| 160 | 33.09 to 33.39 | 0.16 | 0.00 | 0.141 | O 73% |
| 161 | 33.15 to 33.60 | 0.15 | 0.00 | 0.139 | O 74% |
| 162 | 33.22 to 33.96 | 0.15 | 0.01 | 0.136 | O 71% |
| 163 | 33.54 to 34.03 | 0.15 | 0.00 | 0.133 | O 74% |
| 164 | 33.60 to 34.13 | 0.15 | 0.00 | 0.132 | O 74% |
| 165 | 34.06 to 34.40 | 0.15 | 0.00 | 0.127 | O 71% |
| 166 | 34.12 to 34.48 | 0.14 | 0.00 | 0.126 | O 72% |
| 167 | 34.47 to 34.65 | 0.15 | 0.00 | 0.122 | O 70% |
| 168 | 34.52 to 34.74 | 0.15 | 0.00 | 0.122 | O 70% |
| 169 | 37.73 to 37.83 | 0.14 | 0.00 | 0.087 | O 54% |
| 170 | 37.83 to 37.90 | 0.14 | 0.00 | 0.086 | O 54% |
| 171 | 37.97 to 38.04 | 0.14 | 0.00 | 0.085 | O 54% |
| 172 | 38.04 to 38.12 | 0.15 | 0.00 | 0.084 | O 54% |
| 173 | 38.10 to 38.22 | 0.14 | 0.00 | 0.084 | O 54% |
| 174 | 38.20 to 38.29 | 0.14 | 0.00 | 0.083 | O 53% |
| 175 | 38.29 to 38.44 | 0.14 | 0.01 | 0.082 | O 53% |
| 176 | 38.36 to 38.51 | 0.15 | 0.01 | 0.081 | O 53% |
| 177 | 38.48 to 38.79 | 0.14 | 0.01 | 0.080 | O 53% |
| 178 | 38.55 to 38.94 | 0.14 | 0.01 | 0.078 | O 53% |
| 179 | 38.69 to 39.25 | 0.13 | 0.01 | 0.077 | O 53% |
| 180 | 38.79 to 39.65 | 0.13 | 0.01 | 0.075 | O 53% |

#### Expansion to first order

Warming at a fixed cell builds up a thermal pressure, positive in compression, whose slope with temperature is Σ c·γᵢ/V over the modes, where c is a mode's heat capacity. Letting the cell yield turns that into α = S·Σ c·γ/V. At 300 K, Cv = 2.0513 k per atom and V = 15.616 Å³ per atom, so Cv/V = 1.8136 MPa/K.

| Direction | γ, weighted by heat capacity | Thermal pressure's slope (MPa/K) | α (10⁻⁶/K) |
| --- | --- | --- | --- |
| xx | 1.326 | 2.405 | 29.63 |
| yy | 1.286 | 2.332 | 23.37 |
| zz | 1.258 | 2.282 | 19.98 |
| yz | −0.020 | −0.036 | −4.20 |
| xz | −0.025 | −0.045 | 1.56 |
| xy | 0.117 | 0.213 | −2.64 |

The first three add up to a volume coefficient of 73.0×10⁻⁶/K, and the shears are engineering strains. The tensor's principal values are 19.0, 24.0, 30.0×10⁻⁶/K. Zero-point motion alone swells the static cell by 0.84% in volume. The heat capacity at constant pressure adds T·V·α·C·α, which is 0.0580 k per atom at 300 K.

| T (K) | γ = αBV/Cv | α along a (10⁻⁶/K) | along b | along c | α volume | Volume over the static one (%) | Cp (J/(K mol of atoms)) |
| --- | --- | --- | --- | --- | --- | --- | --- |
| 30 | 2.050 | 9.15 | 6.77 | 5.94 | 21.15 | 0.859 | 3.061 |
| 40 | 2.069 | 13.52 | 9.63 | 8.77 | 31.04 | 0.886 | 4.455 |
| 50 | 2.064 | 16.95 | 12.01 | 11.14 | 39.11 | 0.921 | 5.635 |
| 75 | 1.984 | 22.23 | 16.11 | 15.06 | 52.26 | 1.037 | 7.865 |
| 100 | 1.864 | 24.92 | 18.49 | 17.20 | 59.41 | 1.177 | 9.547 |
| 125 | 1.744 | 26.46 | 19.97 | 18.48 | 63.66 | 1.332 | 10.968 |
| 150 | 1.637 | 27.44 | 20.98 | 19.30 | 66.43 | 1.494 | 12.217 |
| 200 | 1.472 | 28.57 | 22.24 | 20.28 | 69.76 | 1.836 | 14.336 |
| 250 | 1.354 | 29.21 | 23.00 | 20.85 | 71.70 | 2.190 | 16.077 |
| 300 | 1.268 | 29.63 | 23.50 | 21.23 | 72.98 | 2.552 | 17.537 |
| 350 | 1.203 | 29.92 | 23.86 | 21.50 | 73.89 | 2.919 | 18.774 |
| 400 | 1.154 | 30.14 | 24.13 | 21.71 | 74.57 | 3.290 | 19.822 |
| 450 | 1.115 | 30.30 | 24.33 | 21.88 | 75.10 | 3.664 | 20.712 |
| 500 | 1.086 | 30.43 | 24.49 | 22.01 | 75.52 | 4.041 | 21.470 |
| 600 | 1.043 | 30.62 | 24.72 | 22.20 | 76.12 | 4.799 | 22.676 |
| 700 | 1.015 | 30.75 | 24.87 | 22.34 | 76.53 | 5.563 | 23.585 |

Under 30 K the mesh is too coarse for the few modes that count. By 800 K the strain from warming has passed 1.7% in the mean or 3% in one direction, and a theory of first order gives no value.

#### The quasi-harmonic approximation over volume

At each of these volumes the cell's shape and the atoms were relaxed in the static potential, and the phonons were calculated again. Energies are in meV per atom, the static one being measured from the static minimum.

| Change (%) | Volume (Å³/atom) | Static energy | Static pressure (GPa) | Lowest mode (THz) | Mean (THz) | Phonons' free energy at 0 K | 300 K | 600 K | 900 K | In the fit |
| --- | --- | --- | --- | --- | --- | --- | --- | --- | --- | --- |
| −3.5 | 15.069 | 2.03 | 1.231 | 0.16i | 13.771 | 85.43 | 48.60 | −44.03 | −170.98 | yes |
| −2.0 | 15.303 | 0.64 | 0.672 | 0.17i | 13.703 | 85.01 | 47.42 | −46.24 | −174.25 | yes |
| −1.0 | 15.459 | 0.16 | 0.326 | 0.17i | 13.661 | 84.74 | 46.66 | −47.65 | −176.33 | yes |
| 0.0 | 15.616 | 0.00 | 0.000 | 0.19i | 13.618 | 84.48 | 45.85 | −49.19 | −178.61 | yes |
| 1.0 | 15.772 | 0.15 | −0.305 | 0.19i | 13.577 | 84.22 | 45.07 | −50.65 | −180.76 | yes |
| 2.0 | 15.928 | 0.59 | −0.592 | 0.20i | 13.538 | 83.99 | 44.32 | −52.05 | −182.84 | yes |
| 3.5 | 16.162 | 1.75 | −0.987 | 0.20i | 13.479 | 83.61 | 43.10 | −54.37 | −186.26 | yes |
| 5.0 | 16.396 | 3.45 | −1.343 | 0.22i | 13.426 | 83.29 | 41.97 | −56.50 | −189.43 | yes |
| 7.0 | 16.709 | 6.48 | −1.754 | 0.28i | 13.356 | 82.86 | 40.36 | −59.58 | −193.99 | yes |
| 9.5 | 17.099 | 11.29 | −2.165 | 0.35i | 13.278 | 82.37 | 38.36 | −63.41 | −199.68 | yes |

Modes that are imaginary or under 0.1 THz are left out of the sums, and take their entropy with them. So the fit uses the longest run of volumes round the static one in which a real lowest mode keeps a third of its frequency, the share that is left out changes by under 0.05%, the cell relaxed, and the results lie on smooth curves.

The static energy is fitted by a third-order Birch–Murnaghan curve, which gives the calculated pressures within 0.03 GPa, and the phonons' free energy by a parabola, which misses it at 300 K by at most 0.032 meV per atom. Their sum F is least at the equilibrium volume. There B = V·∂²F/∂V², α = (∂s/∂V)/B with s the entropy, and Cp = Cv + T·V·B·α².

| T (K) | Volume (Å³/atom) | B (GPa) | α volume (10⁻⁶/K) | The same to first order | Cp (J/(K mol of atoms)) |
| --- | --- | --- | --- | --- | --- |
| 0 | 15.7451 | 30.8 | 0.0 | 0.0 | 0.000 |
| 50 | 15.7593 | 30.5 | 41.8 | 39.1 | 5.737 |
| 75 | 15.7786 | 30.1 | 55.9 | 52.3 | 7.958 |
| 100 | 15.8024 | 29.8 | 64.1 | 59.4 | 9.632 |
| 125 | 15.8288 | 29.4 | 69.4 | 63.7 | 11.050 |
| 150 | 15.8572 | 29.0 | 73.4 | 66.4 | 12.302 |
| 200 | 15.9181 | 28.2 | 79.3 | 69.8 | 14.436 |
| 250 | 15.9831 | 27.4 | 84.0 | 71.7 | 16.204 |
| 300 | 16.0521 | 26.5 | 88.3 | 73.0 | 17.705 |
| 350 | 16.1247 | 25.7 | 92.6 | 73.9 | 18.993 |
| 400 | 16.2013 | 24.8 | 96.9 | 74.6 | 20.107 |
| 450 | 16.2820 | 23.9 | 101.4 | 75.1 | 21.078 |
| 500 | 16.3668 | 23.0 | 106.2 | 75.5 | 21.935 |
| 600 | 16.5500 | 21.2 | 117.0 | 76.1 | 23.404 |
| 700 | 16.7555 | 19.3 | 130.3 | 76.5 | 24.695 |
| 800 | 16.9890 | 17.2 | 147.3 | none | 25.962 |

By 900 K the least free energy has left the volumes in the fit, and no value is given.

#### Error bars

The first-order calculation was repeated with a supercell of 1080 atoms, a mesh of 6×4×4 and strains of ±1.0%. Its lowest mode is 0.23i THz. At 300 K the two runs give the following.

| Run | α along a (10⁻⁶/K) | along b | along c | α volume | γ = αBV/Cv | Static B (GPa) | Cp (J/(K mol of atoms)) | Entropy (J/(K mol of atoms)) |
| --- | --- | --- | --- | --- | --- | --- | --- | --- |
| Main | 29.63 | 23.50 | 21.23 | 72.98 | 1.27 | 31.50 | 17.54 | 23.30 |
| Repeated | 29.30 | 25.64 | 19.97 | 73.55 | 1.28 | 31.54 | 17.54 | 23.30 |

The fit over volume was repeated without an outer volume.

| Fit | B (GPa) | α volume (10⁻⁶/K) |
| --- | --- | --- |
| All volumes | 26.53 | 88.33 |
| Without the smallest | 26.56 | 88.06 |
| Without the largest | 26.82 | 87.11 |

| Value | Source | Arithmetic | Change |
| --- | --- | --- | --- |
| Volume expansion, first order (10⁻⁶/K) | supercell, mesh and strain | 73.55 − 72.98 | 0.57 |
| Volume expansion, first order (10⁻⁶/K) | the two theories | 88.33 − 72.98 | 15.35 |
| Volume expansion, quasi-harmonic over volume (10⁻⁶/K) | the two theories | 72.98 − 88.33 | −15.35 |
| Volume expansion, quasi-harmonic over volume (10⁻⁶/K) | the fit's range | 87.11 − 88.33 | −1.22 |
| Grüneisen parameter, αBV/Cv | supercell, mesh and strain | 1.28 − 1.27 | 0.01 |
| Grüneisen parameter, αBV/Cv | the two theories | 15.35 × 0.0174, which is BV/Cv in 10⁶ K | 0.27 |
| Cp (J/(K mol of atoms)) | supercell, mesh and strain | 17.54 − 17.54 | 0.00 |
| Cp (J/(K mol of atoms)) | the expansion's bar | 2 × 15.36/72.98 × 0.48, which is Cp − Cv | 0.20 |
| Vibrational entropy (J/(K mol of atoms)) | supercell, mesh and strain | 23.30 − 23.30 | 0.00 |
| Static bulk modulus (GPa) | supercell, mesh and strain | 31.54 − 31.50 | 0.04 |
| Bulk modulus, quasi-harmonic over volume (GPa) | the fit's range | 26.82 − 26.53 | 0.29 |

A value's bar is the root of the sum of the squares of its changes, and at least one in the last place that is printed.

### The polymorph's values

| At 300 K | Value | Error bar | The bar covers | Spread among orderings |
| --- | --- | --- | --- | --- |
| Volume expansion, first order (10⁻⁶/K) | 72.8 | ±14.3 | supercell, mesh and strain; the two theories | 0.1 |
| Volume expansion, quasi-harmonic over volume (10⁻⁶/K) | 87.1 | ±14.4 | the two theories; the fit's range | 1.0 |
| Grüneisen parameter, αBV/Cv | 1.27 | ±0.25 | supercell, mesh and strain; the two theories | 0.00 |
| Cp (J/(K mol of atoms)) | 17.53 | ±0.19 | supercell, mesh and strain; the expansion's bar | 0.00 |
| Vibrational entropy (J/(K mol of atoms)) | 23.27 | ±0.01 | supercell, mesh and strain | 0.02 |
| Static bulk modulus (GPa) | 31.6 | ±0.1 | supercell, mesh and strain | 0.1 |
| Bulk modulus, quasi-harmonic over volume (GPa) | 26.6 | ±0.4 | the fit's range | 0.1 |
| Cp (J/(g K)) | 0.465 | ±0.005 | supercell, mesh and strain; the expansion's bar | 0.000 |
| Debye temperature of the hot limit, from the mean square frequency (K) | 1118 | not calculated | nothing | 0 |

The linear expansion of ordering F2-229 at 300 K, to first order and in 10⁻⁶/K, is:

| Run | Along a | Along b | Along c | Least principal value | Middle | Greatest |
| --- | --- | --- | --- | --- | --- | --- |
| Main | 30.5 | 24.0 | 20.3 | 17.6 | 22.2 | 33.0 |
| Repeated with other settings | 29.8 | 24.6 | 19.3 | 18.1 | 21.6 | 32.5 |

As a test, six supercells were drawn from the harmonic phonons' own distribution of displacements, with zero-point motion. This is the rms force that the harmonic constants miss in them, as a share of the whole, at the first of 100, 300 and 600 K where it passes 40%. The test's supercell is smaller than the phonons', and has harmonic constants of its own. A large share need not shift an element's mean frequency much.

| T (K) | All atoms of ordering F2-229 | P | Rb | K | O | Tl |
| --- | --- | --- | --- | --- | --- | --- |
| 300 | 23% | 20% | 37% | 41% | 24% | 39% |

| T (K) | All atoms of ordering F2-895 | P | Rb | Tl | K | O |
| --- | --- | --- | --- | --- | --- | --- |
| 300 | 24% | 22% | 34% | 42% | 44% | 26% |

| T (K) | All atoms of ordering F2-1592 | P | Rb | Tl | K | O |
| --- | --- | --- | --- | --- | --- | --- |
| 300 | 23% | 21% | 37% | 41% | 40% | 25% |

Each error bar is the weighted mean of the orderings' own. No bar covers anharmonicity beyond the quasi-harmonic level or the functional's error. With the force constants interpolated between the supercell's own wave vectors, ordering F2-229 has imaginary modes down to 0.18i THz, which are left out of any sum that meets them. At q = (−1/10, −1/10, 1/10) in the conventional cell's reciprocal axes, interpolation gives 0.18i THz, and a supercell that holds that wave vector gives 0.32 THz. So that mode is an artefact of the interpolation. With the force constants interpolated between the supercell's own wave vectors, ordering F2-895 has imaginary modes down to 0.22i THz, which are left out of any sum that meets them. At q = (−1/9, −1/9, 1/9) in the conventional cell's reciprocal axes, interpolation gives 0.22i THz, and a supercell that holds that wave vector gives 0.35 THz. So that mode is an artefact of the interpolation. With the force constants interpolated between the supercell's own wave vectors, ordering F2-1592 has imaginary modes down to 0.26i THz, which are left out of any sum that meets them. At q = (−1/9, −1/9, 1/9) in the conventional cell's reciprocal axes, interpolation gives 0.26i THz, and a supercell that holds that wave vector gives 0.35 THz. So that mode is an artefact of the interpolation. For K in ordering F2-229 41% of the rms force isn't harmonic at 300 K, so that element's motion is rough from there. For K in ordering F2-895 44% of the rms force isn't harmonic at 300 K, so that element's motion is rough from there. For Tl in ordering F2-1592 41% of the rms force isn't harmonic at 300 K, so that element's motion is rough from there. No separate long-range electric term is added to the phonons, so the splitting of longitudinal from transverse optical modes is missing at Γ and rough near it. Values above room temperature assume that the phase survives.

## Thermal conductivity of the lattice of polymorph F2

The phonons here are calculated in the learned interatomic potential that was used for the structure search.

Phonons carry heat in two ways. Each mode travels as a particle until it is scattered, which gives κ = Σ c·v·v·τ/V from its heat capacity c, group velocity v and lifetime τ. Where branches lie closer together than their widths, heat also passes between them like a wave. That second part, the coherence, comes from the terms of the Green–Kubo formula that join two different branches at one wave vector, each weighted by a Lorentzian of their difference in frequency with the sum of their widths. It is negligible in simple crystals, but its share grows with temperature, and it can dominate in large or soft cells. Both need the modes' widths, and so the cubic part of the energy.

Polymorph F2 is an ensemble of orderings. The values are for ordering F2-229 (P1, 60 atoms), ordering F2-895 (P1, 60 atoms) and ordering F2-1592 (P1, 60 atoms), which stand for 40%, 35% and 22% of its weight at 300 K, each for itself and for any uncalculated orderings that are assigned to it. Its values are their averages with those weights, scaled to add up to one, at every temperature, and a spread is their weighted standard deviation. Each is a periodic ordering, so disorder within a crystal isn't included.

### Ordering F2-229

The structure (60 atoms in the primitive cell) is at rest in the potential, and its harmonic constants come from a supercell of 2940 atoms.

#### How anharmonic it is

Six supercells were drawn at each temperature from the harmonic phonons' own distribution of displacements, with zero-point motion and without modes under 0.3 THz. The measure is the rms of the force that the harmonic constants miss, over the rms of the whole force. The test's supercell is smaller than the phonons', and has harmonic constants of its own. Perturbation theory is taken here to be rough where that passes 0.4.

| T (K) | All atoms | P | Rb | K | O | Tl |
| --- | --- | --- | --- | --- | --- | --- |
| 100 | 0.184 | 0.178 | 0.241 | 0.280 | 0.188 | 0.217 |
| 300 | 0.227 | 0.204 | 0.365 | 0.415 | 0.242 | 0.394 |
| 600 | 0.337 | 0.274 | 0.458 | 0.511 | 0.377 | 0.541 |

#### Third-order force constants

Each atom of the primitive cell was moved by ±0.03 Å along each axis, together with each atom within 5.69 Å of it, in a supercell of 120 atoms. That took 103,392 supercells. From the force F on a third atom, Φ = −[F(+,+) − F(+,−) − F(−,+) + F(−,−)]/(4h²), where h is the step. The constants were kept for the 71,658 ordered sets of three atoms, the first in the primitive cell, that all lie within that range of one another. They should not depend on the order of the three, and averaging over the orders changed them by 0.26%. They should also sum to zero over any one atom, since moving the whole crystal costs nothing. The cut-off breaks that rule slightly, and restoring it changed them by 0.21%.

#### Widths

A mode decays into two others, or merges with one, at a rate given by the golden rule, and its width is that rate over 2π. The sum runs over a mesh of 60 wave vectors, of which 31 are distinct, with tetrahedra for the conservation of energy. Natural isotopes add a width that doesn't depend on temperature. Widths here are full widths in THz, and a lifetime is τ = 1/(2π × width). These are the optical modes at Γ. The rule fails for a mode that is wider than its frequency, and overstates the isotopes' width in a flat branch. No separate long-range electric term is added to the phonons, so the splitting of longitudinal from transverse optical modes is missing at Γ and rough near it.

| Mode | THz | Width at 100 K | 300 K | 600 K | From isotopes | Lifetime at 300 K (ps) |
| --- | --- | --- | --- | --- | --- | --- |
| 4 | 0.98 | 0.0065 | 0.0220 | 0.0446 | 0.0000 | 7.22 |
| 5 | 1.11 | 0.0151 | 0.0492 | 0.0993 | 0.0001 | 3.23 |
| 6 | 1.15 | 0.0103 | 0.0341 | 0.0689 | 0.0001 | 4.66 |
| 7 | 1.19 | 0.0097 | 0.0322 | 0.0651 | 0.0000 | 4.94 |
| 8 | 1.23 | 0.0120 | 0.0405 | 0.0820 | 0.0001 | 3.92 |
| 9 | 1.29 | 0.0173 | 0.0576 | 0.1164 | 0.0001 | 2.76 |
| 10 | 1.32 | 0.0138 | 0.0461 | 0.0932 | 0.0001 | 3.45 |
| 11 | 1.37 | 0.0127 | 0.0424 | 0.0859 | 0.0000 | 3.75 |
| 12 | 1.42 | 0.0138 | 0.0464 | 0.0939 | 0.0001 | 3.43 |
| 13 | 1.44 | 0.0143 | 0.0486 | 0.0985 | 0.0001 | 3.27 |
| 14 | 1.50 | 0.0143 | 0.0475 | 0.0961 | 0.0000 | 3.35 |
| 15 | 1.57 | 0.0152 | 0.0514 | 0.1042 | 0.0000 | 3.09 |
| 16 | 1.59 | 0.0143 | 0.0490 | 0.0993 | 0.0001 | 3.25 |
| 17 | 1.65 | 0.0174 | 0.0591 | 0.1199 | 0.0001 | 2.69 |
| 18 | 1.70 | 0.0194 | 0.0659 | 0.1336 | 0.0001 | 2.41 |
| 19 | 1.82 | 0.0240 | 0.0819 | 0.1662 | 0.0001 | 1.94 |
| 20 | 1.90 | 0.0274 | 0.0930 | 0.1885 | 0.0001 | 1.71 |
| 21 | 1.96 | 0.0218 | 0.0743 | 0.1507 | 0.0001 | 2.14 |
| 22 | 2.06 | 0.0339 | 0.1146 | 0.2323 | 0.0001 | 1.39 |
| 23 | 2.11 | 0.0260 | 0.0870 | 0.1762 | 0.0002 | 1.83 |
| 24 | 2.15 | 0.0340 | 0.1119 | 0.2264 | 0.0004 | 1.42 |
| 25 | 2.16 | 0.0333 | 0.1094 | 0.2213 | 0.0003 | 1.45 |
| 26 | 2.22 | 0.0325 | 0.1066 | 0.2156 | 0.0002 | 1.49 |
| 27 | 2.28 | 0.0293 | 0.0989 | 0.2005 | 0.0005 | 1.60 |
| 28 | 2.33 | 0.0275 | 0.0915 | 0.1852 | 0.0001 | 1.74 |
| 29 | 2.40 | 0.0289 | 0.0952 | 0.1926 | 0.0002 | 1.67 |
| 30 | 2.49 | 0.0329 | 0.1067 | 0.2157 | 0.0001 | 1.49 |
| 31 | 2.52 | 0.0429 | 0.1405 | 0.2839 | 0.0002 | 1.13 |
| 32 | 2.57 | 0.0328 | 0.1057 | 0.2134 | 0.0004 | 1.50 |
| 33 | 2.63 | 0.0397 | 0.1275 | 0.2573 | 0.0002 | 1.25 |
| 34 | 2.70 | 0.0402 | 0.1279 | 0.2577 | 0.0002 | 1.24 |
| 35 | 2.74 | 0.0355 | 0.1154 | 0.2332 | 0.0005 | 1.37 |
| 36 | 2.82 | 0.0293 | 0.0973 | 0.1970 | 0.0004 | 1.63 |
| 37 | 2.83 | 0.0406 | 0.1338 | 0.2708 | 0.0002 | 1.19 |
| 38 | 2.85 | 0.0372 | 0.1179 | 0.2376 | 0.0004 | 1.35 |
| 39 | 2.93 | 0.0380 | 0.1226 | 0.2479 | 0.0004 | 1.29 |
| 40 | 3.05 | 0.0412 | 0.1312 | 0.2646 | 0.0006 | 1.21 |
| 41 | 3.13 | 0.0377 | 0.1185 | 0.2388 | 0.0001 | 1.34 |
| 42 | 3.14 | 0.0553 | 0.1705 | 0.3427 | 0.0004 | 0.931 |
| 43 | 3.22 | 0.0430 | 0.1384 | 0.2799 | 0.0007 | 1.14 |
| 44 | 3.25 | 0.0404 | 0.1273 | 0.2573 | 0.0007 | 1.24 |
| 45 | 3.31 | 0.0488 | 0.1540 | 0.3104 | 0.0019 | 1.02 |
| 46 | 3.34 | 0.0511 | 0.1625 | 0.3278 | 0.0016 | 0.970 |
| 47 | 3.39 | 0.0506 | 0.1665 | 0.3373 | 0.0005 | 0.953 |
| 48 | 3.42 | 0.0495 | 0.1532 | 0.3083 | 0.0005 | 1.04 |
| 49 | 3.50 | 0.0417 | 0.1307 | 0.2635 | 0.0006 | 1.21 |
| 50 | 3.54 | 0.0454 | 0.1405 | 0.2828 | 0.0016 | 1.12 |
| 51 | 3.59 | 0.0598 | 0.1841 | 0.3701 | 0.0021 | 0.855 |
| 52 | 3.64 | 0.0626 | 0.1941 | 0.3905 | 0.0019 | 0.812 |
| 53 | 3.77 | 0.0566 | 0.1712 | 0.3436 | 0.0017 | 0.920 |
| 54 | 3.80 | 0.0665 | 0.2017 | 0.4051 | 0.0004 | 0.788 |
| 55 | 3.94 | 0.0746 | 0.2245 | 0.4506 | 0.0012 | 0.705 |
| 56 | 4.01 | 0.0688 | 0.2118 | 0.4265 | 0.0026 | 0.742 |
| 57 | 4.09 | 0.0681 | 0.2051 | 0.4116 | 0.0057 | 0.755 |
| 58 | 4.15 | 0.0589 | 0.1815 | 0.3654 | 0.0074 | 0.843 |
| 59 | 4.23 | 0.0809 | 0.2382 | 0.4768 | 0.0013 | 0.664 |
| 60 | 4.37 | 0.0676 | 0.2038 | 0.4095 | 0.0035 | 0.768 |
| 61 | 4.73 | 0.1045 | 0.3201 | 0.6473 | 0.0001 | 0.497 |
| 62 | 4.74 | 0.1183 | 0.3497 | 0.7033 | 0.0003 | 0.455 |
| 63 | 4.83 | 0.1108 | 0.3348 | 0.6745 | 0.0006 | 0.474 |
| 64 | 4.87 | 0.0900 | 0.2804 | 0.5679 | 0.0010 | 0.566 |
| 65 | 4.93 | 0.1104 | 0.3316 | 0.6673 | 0.0003 | 0.480 |
| 66 | 5.02 | 0.1038 | 0.3082 | 0.6195 | 0.0003 | 0.516 |
| 67 | 5.04 | 0.0815 | 0.2586 | 0.5268 | 0.0007 | 0.614 |
| 68 | 5.24 | 0.0701 | 0.2264 | 0.4654 | 0.0004 | 0.702 |
| 69 | 5.36 | 0.0725 | 0.2236 | 0.4559 | 0.0004 | 0.710 |
| 70 | 5.43 | 0.0704 | 0.2152 | 0.4402 | 0.0000 | 0.740 |
| 71 | 5.58 | 0.0811 | 0.2413 | 0.4905 | 0.0028 | 0.652 |
| 72 | 5.84 | 0.0652 | 0.2083 | 0.4281 | 0.0037 | 0.751 |
| 73 | 6.77 | 0.0824 | 0.2607 | 0.5319 | 0.0000 | 0.610 |
| 74 | 6.87 | 0.1055 | 0.3112 | 0.6277 | 0.0031 | 0.506 |
| 75 | 7.94 | 0.0510 | 0.1538 | 0.3136 | 0.0000 | 1.03 |
| 76 | 7.98 | 0.0584 | 0.1727 | 0.3505 | 0.0000 | 0.921 |
| 77 | 7.99 | 0.0668 | 0.1865 | 0.3750 | 0.0000 | 0.853 |
| 78 | 8.05 | 0.0461 | 0.1396 | 0.2849 | 0.0002 | 1.14 |
| 79 | 8.10 | 0.0438 | 0.1311 | 0.2672 | 0.0008 | 1.21 |
| 80 | 8.14 | 0.0553 | 0.1550 | 0.3127 | 0.0017 | 1.02 |
| 81 | 8.48 | 0.0593 | 0.1560 | 0.3107 | 0.0002 | 1.02 |
| 82 | 8.53 | 0.0533 | 0.1414 | 0.2821 | 0.0004 | 1.12 |
| 83 | 8.54 | 0.0505 | 0.1345 | 0.2688 | 0.0004 | 1.18 |
| 84 | 8.59 | 0.0558 | 0.1456 | 0.2898 | 0.0006 | 1.09 |
| 85 | 9.53 | 0.0371 | 0.1020 | 0.2153 | 0.0001 | 1.56 |
| 86 | 9.56 | 0.0308 | 0.0874 | 0.1865 | 0.0009 | 1.80 |
| 87 | 9.62 | 0.0372 | 0.1022 | 0.2113 | 0.0009 | 1.54 |
| 88 | 9.63 | 0.0309 | 0.0880 | 0.1848 | 0.0009 | 1.79 |
| 89 | 9.86 | 0.0450 | 0.1143 | 0.2272 | 0.0008 | 1.38 |
| 90 | 10.03 | 0.0357 | 0.0947 | 0.1897 | 0.0015 | 1.65 |
| 91 | 10.08 | 0.0361 | 0.1009 | 0.2053 | 0.0014 | 1.56 |
| 92 | 10.12 | 0.0327 | 0.0909 | 0.1850 | 0.0021 | 1.71 |
| 93 | 10.63 | 0.0268 | 0.0757 | 0.1561 | 0.0006 | 2.08 |
| 94 | 10.71 | 0.0302 | 0.0831 | 0.1704 | 0.0002 | 1.91 |
| 95 | 10.73 | 0.0306 | 0.0841 | 0.1715 | 0.0005 | 1.88 |
| 96 | 10.81 | 0.0305 | 0.0845 | 0.1728 | 0.0010 | 1.86 |
| 97 | 11.64 | 0.0446 | 0.1182 | 0.2387 | 0.0002 | 1.34 |
| 98 | 11.70 | 0.0292 | 0.0892 | 0.1841 | 0.0002 | 1.78 |
| 99 | 11.73 | 0.0284 | 0.0808 | 0.1662 | 0.0002 | 1.96 |
| 100 | 11.77 | 0.0267 | 0.0816 | 0.1697 | 0.0001 | 1.95 |
| 101 | 12.17 | 0.0329 | 0.0880 | 0.1792 | 0.0008 | 1.79 |
| 102 | 12.23 | 0.0359 | 0.0930 | 0.1877 | 0.0007 | 1.70 |
| 103 | 12.29 | 0.0290 | 0.0836 | 0.1716 | 0.0000 | 1.90 |
| 104 | 12.32 | 0.0248 | 0.0683 | 0.1385 | 0.0000 | 2.33 |
| 105 | 12.72 | 0.1962 | 0.4024 | 0.7673 | 0.0004 | 0.395 |
| 106 | 12.75 | 0.0919 | 0.2010 | 0.3893 | 0.0006 | 0.789 |
| 107 | 13.23 | 0.0269 | 0.0686 | 0.1401 | 0.0008 | 2.29 |
| 108 | 13.40 | 0.0292 | 0.0720 | 0.1430 | 0.0024 | 2.14 |
| 109 | 14.40 | 0.0090 | 0.0380 | 0.0839 | 0.0000 | 4.19 |
| 110 | 14.45 | 0.0112 | 0.0514 | 0.1143 | 0.0001 | 3.09 |
| 111 | 14.63 | 0.0143 | 0.0411 | 0.0851 | 0.0010 | 3.79 |
| 112 | 14.68 | 0.0159 | 0.0459 | 0.0950 | 0.0011 | 3.38 |
| 113 | 14.73 | 0.0146 | 0.0420 | 0.0870 | 0.0008 | 3.71 |
| 114 | 14.76 | 0.0141 | 0.0417 | 0.0871 | 0.0010 | 3.73 |
| 115 | 15.16 | 0.0140 | 0.0376 | 0.0821 | 0.0007 | 4.15 |
| 116 | 15.28 | 0.0131 | 0.0366 | 0.0798 | 0.0003 | 4.31 |
| 117 | 15.31 | 0.0122 | 0.0343 | 0.0757 | 0.0008 | 4.54 |
| 118 | 15.38 | 0.0125 | 0.0340 | 0.0740 | 0.0006 | 4.60 |
| 119 | 16.43 | 0.0622 | 0.1548 | 0.3141 | 0.0014 | 1.02 |
| 120 | 16.45 | 0.0656 | 0.1598 | 0.3218 | 0.0017 | 0.985 |
| 121 | 16.48 | 0.0252 | 0.0768 | 0.1638 | 0.0000 | 2.07 |
| 122 | 16.88 | 0.0354 | 0.0854 | 0.1729 | 0.0001 | 1.86 |
| 123 | 17.11 | 0.0253 | 0.0700 | 0.1461 | 0.0020 | 2.21 |
| 124 | 17.18 | 0.0272 | 0.0708 | 0.1473 | 0.0012 | 2.21 |
| 125 | 17.37 | 0.0396 | 0.1242 | 0.2678 | 0.0017 | 1.26 |
| 126 | 17.39 | 0.0286 | 0.1094 | 0.2433 | 0.0011 | 1.44 |
| 127 | 17.46 | 0.0288 | 0.1034 | 0.2292 | 0.0010 | 1.52 |
| 128 | 17.49 | 0.0339 | 0.1116 | 0.2427 | 0.0010 | 1.41 |
| 129 | 18.14 | 0.0249 | 0.0901 | 0.2040 | 0.0047 | 1.68 |
| 130 | 18.16 | 0.0266 | 0.1176 | 0.2724 | 0.0021 | 1.33 |
| 131 | 18.18 | 0.0279 | 0.1298 | 0.2997 | 0.0013 | 1.21 |
| 132 | 18.21 | 0.0216 | 0.0843 | 0.1939 | 0.0007 | 1.87 |
| 133 | 19.63 | 0.0607 | 0.1800 | 0.3876 | 0.0000 | 0.884 |
| 134 | 19.68 | 0.0701 | 0.1945 | 0.4064 | 0.0003 | 0.817 |
| 135 | 20.80 | 0.0580 | 0.1399 | 0.2909 | 0.0000 | 1.14 |
| 136 | 20.82 | 0.0536 | 0.1379 | 0.2931 | 0.0000 | 1.15 |
| 137 | 20.93 | 0.0722 | 0.1690 | 0.3490 | 0.0000 | 0.942 |
| 138 | 20.96 | 0.0742 | 0.1748 | 0.3630 | 0.0000 | 0.911 |
| 139 | 23.10 | 0.2450 | 0.4404 | 0.8070 | 0.0000 | 0.361 |
| 140 | 23.13 | 0.2543 | 0.4509 | 0.8232 | 0.0000 | 0.353 |
| 141 | 23.26 | 0.1451 | 0.2668 | 0.4959 | 0.0000 | 0.596 |
| 142 | 23.27 | 0.1690 | 0.3028 | 0.5562 | 0.0000 | 0.526 |
| 143 | 24.22 | 0.0384 | 0.0923 | 0.1823 | 0.0020 | 1.69 |
| 144 | 24.37 | 0.1357 | 0.2612 | 0.4838 | 0.0018 | 0.605 |
| 145 | 26.79 | 0.0866 | 0.2004 | 0.3976 | 0.0000 | 0.794 |
| 146 | 26.84 | 0.0724 | 0.2093 | 0.4349 | 0.0005 | 0.759 |
| 147 | 28.53 | 0.0775 | 0.1695 | 0.3400 | 0.0058 | 0.908 |
| 148 | 28.63 | 0.0771 | 0.1696 | 0.3395 | 0.0044 | 0.915 |
| 149 | 28.78 | 0.0692 | 0.1410 | 0.2714 | 0.0014 | 1.12 |
| 150 | 28.87 | 0.0589 | 0.1252 | 0.2432 | 0.0019 | 1.25 |
| 151 | 30.21 | 0.0811 | 0.1410 | 0.2545 | 0.0029 | 1.11 |
| 152 | 30.26 | 0.1005 | 0.1665 | 0.2946 | 0.0005 | 0.953 |
| 153 | 30.40 | 0.0838 | 0.1469 | 0.2635 | 0.0067 | 1.04 |
| 154 | 30.42 | 0.0757 | 0.1377 | 0.2498 | 0.0097 | 1.08 |
| 155 | 30.81 | 0.0600 | 0.1148 | 0.2090 | 0.0003 | 1.38 |
| 156 | 31.09 | 0.0714 | 0.1349 | 0.2445 | 0.0951 | 0.692 |
| 157 | 32.42 | 0.1517 | 0.1973 | 0.3155 | 0.0000 | 0.807 |
| 158 | 32.96 | 0.0730 | 0.1090 | 0.1863 | 0.0064 | 1.38 |
| 159 | 33.01 | 0.0667 | 0.0975 | 0.1648 | 0.0289 | 1.26 |
| 160 | 33.15 | 0.0375 | 0.0639 | 0.1143 | 0.0089 | 2.18 |
| 161 | 33.19 | 0.0425 | 0.0651 | 0.1118 | 0.0059 | 2.24 |
| 162 | 33.57 | 0.0878 | 0.1456 | 0.2590 | 0.0043 | 1.06 |
| 163 | 33.96 | 0.0467 | 0.0864 | 0.1584 | 0.0008 | 1.83 |
| 164 | 33.98 | 0.0432 | 0.0818 | 0.1511 | 0.0009 | 1.93 |
| 165 | 34.13 | 0.0403 | 0.0724 | 0.1319 | 0.0001 | 2.19 |
| 166 | 34.17 | 0.0426 | 0.0758 | 0.1379 | 0.0018 | 2.05 |
| 167 | 34.60 | 0.0350 | 0.0764 | 0.1480 | 0.0300 | 1.50 |
| 168 | 34.62 | 0.0341 | 0.0805 | 0.1592 | 0.0251 | 1.51 |
| 169 | 37.65 | 0.0982 | 0.1620 | 0.2780 | 0.0000 | 0.983 |
| 170 | 37.84 | 0.1067 | 0.1622 | 0.2697 | 0.0365 | 0.801 |
| 171 | 37.92 | 0.1265 | 0.1807 | 0.2935 | 0.0014 | 0.874 |
| 172 | 38.04 | 0.0641 | 0.1049 | 0.1803 | 0.0215 | 1.26 |
| 173 | 38.15 | 0.0766 | 0.1116 | 0.1827 | 0.0072 | 1.34 |
| 174 | 38.36 | 0.0551 | 0.0771 | 0.1239 | 0.0077 | 1.88 |
| 175 | 38.42 | 0.0705 | 0.0943 | 0.1482 | 0.0129 | 1.49 |
| 176 | 38.52 | 0.0655 | 0.0854 | 0.1326 | 0.0023 | 1.81 |
| 177 | 38.56 | 0.0658 | 0.0856 | 0.1328 | 0.0000 | 1.86 |
| 178 | 38.59 | 0.0795 | 0.1028 | 0.1589 | 0.0001 | 1.55 |
| 179 | 38.72 | 0.0727 | 0.0958 | 0.1495 | 0.0153 | 1.43 |
| 180 | 38.73 | 0.0685 | 0.0892 | 0.1384 | 0.0139 | 1.54 |

Over the whole mesh at 300 K, with the branches numbered by frequency and the means weighted by heat capacity:

| Branch | Mean THz | Heat capacity (kJ/(m³ K)) | Mean speed (km/s) | Mean width (THz) | Particle conductivity (mW/(m K)) |
| --- | --- | --- | --- | --- | --- |
| 1 | 0.79 | 14.5 | 1.176 | 0.0272 | 77.1 |
| 2 | 0.87 | 14.5 | 1.106 | 0.0258 | 74.5 |
| 3 | 1.01 | 14.5 | 0.626 | 0.0301 | 27.3 |
| 4 | 1.08 | 14.7 | 0.514 | 0.0319 | 14.6 |
| 5 | 1.13 | 14.7 | 0.313 | 0.0382 | 2.4 |
| 6 | 1.18 | 14.7 | 0.211 | 0.0374 | 1.6 |
| 7 | 1.22 | 14.7 | 0.164 | 0.0392 | 0.7 |
| 8 | 1.26 | 14.7 | 0.151 | 0.0422 | 0.5 |
| 9 | 1.30 | 14.7 | 0.163 | 0.0440 | 0.6 |
| 10 | 1.35 | 14.7 | 0.204 | 0.0476 | 0.8 |
| 11 | 1.40 | 14.7 | 0.176 | 0.0524 | 0.6 |
| 12 | 1.45 | 14.7 | 0.204 | 0.0496 | 0.8 |
| 13 | 1.53 | 14.7 | 0.295 | 0.0542 | 1.5 |
| 14 | 1.58 | 14.7 | 0.406 | 0.0559 | 2.9 |
| 15 | 1.65 | 14.7 | 0.333 | 0.0598 | 1.8 |
| 16 | 1.71 | 14.7 | 0.376 | 0.0623 | 2.7 |
| 17 | 1.75 | 14.6 | 0.373 | 0.0643 | 2.3 |
| 18 | 1.81 | 14.6 | 0.363 | 0.0670 | 1.9 |
| 19 | 1.87 | 14.6 | 0.353 | 0.0721 | 1.7 |
| 20 | 1.93 | 14.6 | 0.342 | 0.0751 | 1.5 |
| 21 | 1.98 | 14.6 | 0.358 | 0.0751 | 2.0 |
| 22 | 2.05 | 14.6 | 0.365 | 0.0822 | 1.6 |
| 23 | 2.11 | 14.6 | 0.323 | 0.0831 | 1.2 |
| 24 | 2.16 | 14.6 | 0.362 | 0.0886 | 1.4 |
| 25 | 2.21 | 14.6 | 0.313 | 0.0947 | 1.0 |
| 26 | 2.26 | 14.6 | 0.287 | 0.0969 | 0.9 |
| 27 | 2.32 | 14.6 | 0.314 | 0.1011 | 0.9 |
| 28 | 2.38 | 14.6 | 0.334 | 0.1105 | 1.0 |
| 29 | 2.44 | 14.6 | 0.339 | 0.1216 | 0.8 |
| 30 | 2.51 | 14.6 | 0.298 | 0.1245 | 0.7 |
| 31 | 2.56 | 14.5 | 0.286 | 0.1232 | 0.6 |
| 32 | 2.61 | 14.5 | 0.278 | 0.1323 | 0.6 |
| 33 | 2.67 | 14.5 | 0.254 | 0.1289 | 0.5 |
| 34 | 2.72 | 14.5 | 0.253 | 0.1251 | 0.5 |
| 35 | 2.76 | 14.5 | 0.304 | 0.1230 | 0.7 |
| 36 | 2.81 | 14.5 | 0.273 | 0.1252 | 0.5 |
| 37 | 2.87 | 14.5 | 0.268 | 0.1170 | 0.6 |
| 38 | 2.92 | 14.5 | 0.274 | 0.1252 | 0.6 |
| 39 | 2.97 | 14.5 | 0.249 | 0.1276 | 0.5 |
| 40 | 3.04 | 14.5 | 0.275 | 0.1361 | 0.5 |
| 41 | 3.10 | 14.4 | 0.256 | 0.1352 | 0.5 |
| 42 | 3.16 | 14.4 | 0.264 | 0.1434 | 0.5 |
| 43 | 3.21 | 14.4 | 0.273 | 0.1396 | 0.5 |
| 44 | 3.27 | 14.4 | 0.248 | 0.1464 | 0.4 |
| 45 | 3.32 | 14.4 | 0.249 | 0.1526 | 0.4 |
| 46 | 3.36 | 14.4 | 0.233 | 0.1610 | 0.3 |
| 47 | 3.41 | 14.4 | 0.242 | 0.1627 | 0.4 |
| 48 | 3.46 | 14.4 | 0.240 | 0.1716 | 0.3 |
| 49 | 3.52 | 14.4 | 0.283 | 0.1734 | 0.4 |
| 50 | 3.58 | 14.4 | 0.281 | 0.1686 | 0.4 |
| 51 | 3.63 | 14.3 | 0.277 | 0.1799 | 0.4 |
| 52 | 3.69 | 14.3 | 0.357 | 0.1874 | 0.6 |
| 53 | 3.76 | 14.3 | 0.355 | 0.1879 | 0.7 |
| 54 | 3.83 | 14.3 | 0.348 | 0.1958 | 0.6 |
| 55 | 3.91 | 14.3 | 0.352 | 0.2080 | 0.6 |
| 56 | 4.01 | 14.3 | 0.397 | 0.2007 | 0.7 |
| 57 | 4.10 | 14.2 | 0.300 | 0.1915 | 0.4 |
| 58 | 4.15 | 14.2 | 0.275 | 0.1972 | 0.4 |
| 59 | 4.23 | 14.2 | 0.431 | 0.1967 | 0.9 |
| 60 | 4.35 | 14.2 | 0.415 | 0.2066 | 0.8 |
| 61 | 4.59 | 14.1 | 0.422 | 0.3239 | 0.5 |
| 62 | 4.66 | 14.1 | 0.373 | 0.3181 | 0.4 |
| 63 | 4.81 | 14.0 | 0.246 | 0.3191 | 0.2 |
| 64 | 4.87 | 14.0 | 0.227 | 0.3183 | 0.2 |
| 65 | 4.92 | 14.0 | 0.200 | 0.3163 | 0.1 |
| 66 | 4.99 | 14.0 | 0.317 | 0.3000 | 0.3 |
| 67 | 5.08 | 14.0 | 0.290 | 0.2749 | 0.3 |
| 68 | 5.18 | 13.9 | 0.303 | 0.2515 | 0.3 |
| 69 | 5.33 | 13.9 | 0.111 | 0.2351 | 0.0 |
| 70 | 5.39 | 13.9 | 0.175 | 0.2376 | 0.1 |
| 71 | 5.57 | 13.8 | 0.110 | 0.2519 | 0.0 |
| 72 | 5.83 | 13.7 | 0.103 | 0.2018 | 0.1 |
| 73 | 6.82 | 13.4 | 0.125 | 0.2921 | 0.0 |
| 74 | 6.87 | 13.3 | 0.107 | 0.3006 | 0.0 |
| 75 | 7.40 | 13.1 | 2.126 | 0.1908 | 25.1 |
| 76 | 7.46 | 13.1 | 2.008 | 0.2118 | 19.6 |
| 77 | 8.08 | 12.9 | 0.320 | 0.1804 | 0.4 |
| 78 | 8.13 | 12.8 | 0.330 | 0.1799 | 0.5 |
| 79 | 8.28 | 12.8 | 1.050 | 0.1550 | 11.4 |
| 80 | 8.32 | 12.7 | 1.139 | 0.1704 | 10.9 |
| 81 | 8.62 | 12.6 | 1.020 | 0.1364 | 7.6 |
| 82 | 8.67 | 12.6 | 0.931 | 0.1398 | 7.8 |
| 83 | 8.75 | 12.6 | 1.000 | 0.1468 | 7.2 |
| 84 | 8.82 | 12.5 | 0.844 | 0.1509 | 4.3 |
| 85 | 9.63 | 12.1 | 0.704 | 0.1247 | 5.1 |
| 86 | 9.68 | 12.1 | 0.820 | 0.1294 | 5.8 |
| 87 | 9.75 | 12.1 | 0.924 | 0.1195 | 7.5 |
| 88 | 9.81 | 12.1 | 0.843 | 0.1056 | 7.6 |
| 89 | 10.02 | 12.0 | 0.809 | 0.1010 | 11.6 |
| 90 | 10.10 | 11.9 | 0.649 | 0.0963 | 9.0 |
| 91 | 10.18 | 11.9 | 0.499 | 0.0999 | 2.8 |
| 92 | 10.23 | 11.9 | 0.417 | 0.1038 | 1.5 |
| 93 | 10.48 | 11.7 | 0.732 | 0.0811 | 4.7 |
| 94 | 10.57 | 11.7 | 0.710 | 0.0801 | 4.9 |
| 95 | 10.77 | 11.6 | 1.576 | 0.0825 | 38.7 |
| 96 | 10.84 | 11.5 | 1.562 | 0.0863 | 38.4 |
| 97 | 11.32 | 11.3 | 1.784 | 0.0833 | 35.9 |
| 98 | 11.37 | 11.3 | 1.582 | 0.0827 | 31.4 |
| 99 | 11.47 | 11.2 | 1.576 | 0.0936 | 26.8 |
| 100 | 11.51 | 11.2 | 1.671 | 0.0920 | 28.7 |
| 101 | 12.10 | 10.9 | 1.770 | 0.1897 | 22.4 |
| 102 | 12.13 | 10.9 | 1.578 | 0.1484 | 17.0 |
| 103 | 12.51 | 10.7 | 1.311 | 0.1727 | 16.6 |
| 104 | 12.53 | 10.7 | 1.252 | 0.1240 | 16.1 |
| 105 | 12.85 | 10.5 | 0.818 | 0.1551 | 7.5 |
| 106 | 12.88 | 10.5 | 0.954 | 0.1994 | 10.0 |
| 107 | 13.28 | 10.3 | 0.305 | 0.0698 | 0.9 |
| 108 | 13.38 | 10.2 | 0.210 | 0.0799 | 0.4 |
| 109 | 14.59 | 9.5 | 0.965 | 0.0404 | 13.7 |
| 110 | 14.65 | 9.5 | 0.921 | 0.0434 | 11.9 |
| 111 | 14.74 | 9.5 | 0.667 | 0.0419 | 7.9 |
| 112 | 14.82 | 9.4 | 1.029 | 0.0462 | 18.5 |
| 113 | 14.89 | 9.4 | 1.067 | 0.0479 | 14.6 |
| 114 | 14.97 | 9.3 | 0.987 | 0.0472 | 12.8 |
| 115 | 15.13 | 9.3 | 0.725 | 0.0455 | 7.7 |
| 116 | 15.24 | 9.2 | 0.984 | 0.0490 | 15.1 |
| 117 | 15.35 | 9.1 | 1.293 | 0.0520 | 17.6 |
| 118 | 15.56 | 9.0 | 1.656 | 0.0510 | 37.6 |
| 119 | 16.16 | 8.7 | 2.243 | 0.1230 | 27.3 |
| 120 | 16.27 | 8.6 | 1.754 | 0.1229 | 22.9 |
| 121 | 16.60 | 8.5 | 0.998 | 0.1140 | 7.3 |
| 122 | 16.68 | 8.4 | 1.432 | 0.1111 | 13.1 |
| 123 | 17.06 | 8.2 | 1.141 | 0.1105 | 6.3 |
| 124 | 17.09 | 8.2 | 1.249 | 0.1074 | 7.9 |
| 125 | 17.48 | 8.0 | 1.183 | 0.1114 | 6.8 |
| 126 | 17.55 | 7.9 | 1.389 | 0.1132 | 8.9 |
| 127 | 17.69 | 7.9 | 1.072 | 0.1024 | 5.4 |
| 128 | 17.71 | 7.9 | 1.090 | 0.1051 | 5.3 |
| 129 | 18.06 | 7.7 | 0.497 | 0.1133 | 1.1 |
| 130 | 18.08 | 7.7 | 0.496 | 0.1181 | 1.1 |
| 131 | 18.10 | 7.7 | 0.495 | 0.1216 | 1.1 |
| 132 | 18.14 | 7.6 | 0.387 | 0.0971 | 0.8 |
| 133 | 19.77 | 6.8 | 0.569 | 0.1891 | 0.8 |
| 134 | 19.80 | 6.8 | 0.563 | 0.1854 | 0.8 |
| 135 | 20.38 | 6.5 | 1.863 | 0.1615 | 8.7 |
| 136 | 20.42 | 6.5 | 1.851 | 0.1572 | 8.7 |
| 137 | 21.46 | 6.0 | 2.571 | 0.2403 | 10.1 |
| 138 | 21.50 | 6.0 | 2.498 | 0.2380 | 9.3 |
| 139 | 22.61 | 5.5 | 2.388 | 0.3183 | 6.2 |
| 140 | 22.64 | 5.5 | 2.412 | 0.3348 | 5.9 |
| 141 | 23.62 | 5.0 | 1.625 | 0.3077 | 3.4 |
| 142 | 23.67 | 5.0 | 1.809 | 0.3117 | 3.5 |
| 143 | 24.25 | 4.8 | 0.701 | 0.1613 | 1.1 |
| 144 | 24.34 | 4.7 | 0.959 | 0.1918 | 1.5 |
| 145 | 27.04 | 3.7 | 1.479 | 0.1718 | 3.3 |
| 146 | 27.21 | 3.7 | 2.386 | 0.1638 | 11.2 |
| 147 | 28.13 | 3.4 | 2.355 | 0.2349 | 5.1 |
| 148 | 28.46 | 3.3 | 2.522 | 0.2534 | 5.4 |
| 149 | 29.16 | 3.1 | 1.681 | 0.1725 | 3.2 |
| 150 | 29.35 | 3.0 | 1.398 | 0.1847 | 2.1 |
| 151 | 29.93 | 2.9 | 1.268 | 0.1688 | 1.7 |
| 152 | 30.02 | 2.8 | 1.380 | 0.1625 | 2.0 |
| 153 | 30.51 | 2.7 | 0.797 | 0.1524 | 0.7 |
| 154 | 30.66 | 2.7 | 0.972 | 0.1416 | 1.0 |
| 155 | 30.92 | 2.6 | 0.406 | 0.1416 | 0.2 |
| 156 | 31.11 | 2.6 | 0.177 | 0.2484 | 0.0 |
| 157 | 32.74 | 2.2 | 0.824 | 0.1948 | 0.6 |
| 158 | 32.91 | 2.1 | 0.435 | 0.1798 | 0.1 |
| 159 | 33.04 | 2.1 | 0.524 | 0.1736 | 0.2 |
| 160 | 33.22 | 2.1 | 0.829 | 0.1482 | 0.7 |
| 161 | 33.33 | 2.0 | 0.844 | 0.1030 | 1.0 |
| 162 | 33.50 | 2.0 | 1.197 | 0.1191 | 1.6 |
| 163 | 33.77 | 2.0 | 0.985 | 0.0702 | 1.7 |
| 164 | 33.81 | 1.9 | 1.029 | 0.0740 | 1.7 |
| 165 | 34.26 | 1.9 | 0.665 | 0.0886 | 0.6 |
| 166 | 34.30 | 1.9 | 0.746 | 0.0932 | 0.6 |
| 167 | 34.58 | 1.8 | 0.383 | 0.1058 | 0.2 |
| 168 | 34.60 | 1.8 | 0.364 | 0.1042 | 0.1 |
| 169 | 37.73 | 1.3 | 0.155 | 0.1787 | 0.0 |
| 170 | 37.87 | 1.3 | 0.132 | 0.2118 | 0.0 |
| 171 | 38.01 | 1.3 | 0.270 | 0.1473 | 0.0 |
| 172 | 38.10 | 1.2 | 0.212 | 0.1335 | 0.0 |
| 173 | 38.18 | 1.2 | 0.170 | 0.1377 | 0.0 |
| 174 | 38.25 | 1.2 | 0.235 | 0.1231 | 0.0 |
| 175 | 38.36 | 1.2 | 0.286 | 0.1222 | 0.1 |
| 176 | 38.45 | 1.2 | 0.299 | 0.1153 | 0.1 |
| 177 | 38.69 | 1.2 | 0.443 | 0.0974 | 0.2 |
| 178 | 38.77 | 1.2 | 0.665 | 0.0954 | 0.4 |
| 179 | 39.04 | 1.1 | 0.875 | 0.1089 | 0.5 |
| 180 | 39.23 | 1.1 | 1.310 | 0.1407 | 1.0 |

The heat capacity comes to 1.81 MJ/(m³ K), and the last column to 1.07 W/(m K). The mean mode moves at 0.64 km/s and has a width of 0.14 THz, against a mean spacing between branches of 39.68/180 = 0.22 THz. Weighted by the particle conductivity, the median speed is 2.31 km/s, the median lifetime 2.0 ps and the median mean free path 5.0 nm.

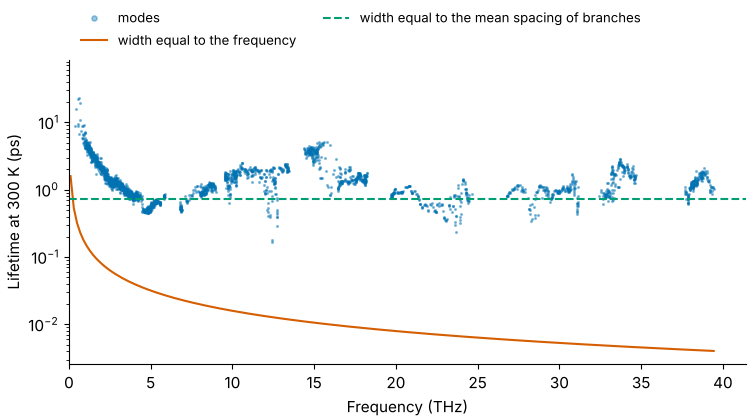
The lifetimes at 300 K of 2,500 modes of ordering F2-229, picked at random from the mesh's distinct wave vectors. Modes below the dashed line overlap their neighbours, as do some above it where branches crowd. Below the solid line a mode would hardly oscillate, and none of those drawn lies there.

#### The conductivity

Conductivities are in W/(m K). x, y and z are the Cartesian axes in which the conventional cell's unit vectors are a = (1.000, 0.000, 0.000), b = (−0.051, 0.999, 0.000), c = (−0.183, −0.274, 0.944).

| T (K) | xx | yy | zz | yz | xz | xy | Mean as particles | Mean between branches | Mean in total | Width ÷ frequency, capped at 100%, mean by heat capacity |
| --- | --- | --- | --- | --- | --- | --- | --- | --- | --- | --- |
| 50 | 2.423 | 2.071 | 1.947 | 0.244 | −0.065 | 0.163 | 2.096 | 0.051 | 2.147 | 0.6% |
| 100 | 1.356 | 1.593 | 0.864 | 0.090 | −0.022 | 0.539 | 1.125 | 0.146 | 1.271 | 1.3% |
| 150 | 1.389 | 2.070 | 0.667 | 0.052 | −0.016 | 0.988 | 1.147 | 0.228 | 1.375 | 1.8% |
| 200 | 1.437 | 2.347 | 0.596 | 0.035 | −0.014 | 1.219 | 1.166 | 0.294 | 1.460 | 2.2% |
| 300 | 1.406 | 2.430 | 0.540 | 0.020 | −0.012 | 1.307 | 1.074 | 0.384 | 1.459 | 3.0% |
| 400 | 1.318 | 2.300 | 0.517 | 0.015 | −0.010 | 1.231 | 0.942 | 0.437 | 1.378 | 3.7% |
| 500 | 1.229 | 2.134 | 0.504 | 0.012 | −0.008 | 1.126 | 0.822 | 0.468 | 1.289 | 4.4% |
| 600 | 1.152 | 1.980 | 0.496 | 0.010 | −0.007 | 1.025 | 0.722 | 0.487 | 1.209 | 5.1% |
| 750 | 1.058 | 1.785 | 0.490 | 0.009 | −0.006 | 0.896 | 0.606 | 0.505 | 1.111 | 6.2% |
| 900 | 0.987 | 1.632 | 0.488 | 0.008 | −0.005 | 0.793 | 0.520 | 0.516 | 1.036 | 7.3% |

At 300 K the principal values are 0.502, 0.552 and 3.32, and the terms between branches give 26% of the mean. From 300 to 600 K the mean goes as T to the power −0.27, where particles with a classical heat capacity would give −1. The value at 50 K hangs on few modes, and is the least sure.

With the heat capacity C, the mean conductivity gives the diffusivity κ/C, which sets how fast a change of temperature spreads, and the effusivity √(κC), which sets how much heat a surface takes up.

| T (K) | κ (W/(m K)) | C (MJ/(m³ K)) | Diffusivity (mm²/s) | Effusivity (W √s/(m² K)) |
| --- | --- | --- | --- | --- |
| 100 | 1.27 | 1.00 | 1.27 | 1130 |
| 300 | 1.46 | 1.81 | 0.804 | 1630 |
| 600 | 1.21 | 2.30 | 0.526 | 1670 |

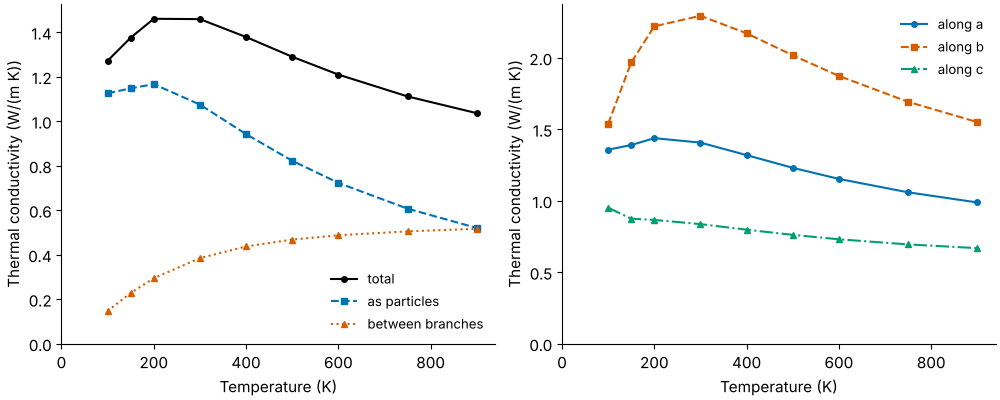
The lattice's thermal conductivity of ordering F2-229, from the first run (on a mesh, with Lorentzian lines), as the mean over directions with its two parts (left), and in total along the conventional cell's axes (right).

#### Which phonons carry it

| Frequency (THz) | Particle conductivity at 300 K (mW/(m K)) |
| --- | --- |
| 0.00 to 1.98 | 219.0 |
| 1.98 to 3.97 | 23.0 |
| 3.97 to 5.95 | 5.6 |
| 5.95 to 7.94 | 44.7 |
| 7.94 to 9.92 | 74.5 |
| 9.92 to 11.90 | 236.2 |
| 11.90 to 13.89 | 90.9 |
| 13.89 to 15.87 | 159.7 |
| 15.87 to 17.85 | 108.5 |
| 17.85 to 19.84 | 5.4 |
| 19.84 to 21.82 | 34.4 |
| 21.82 to 23.81 | 21.4 |
| 23.81 to 25.79 | 3.8 |
| 25.79 to 27.77 | 13.9 |
| 27.77 to 29.76 | 16.4 |
| 29.76 to 31.74 | 5.5 |
| 31.74 to 33.73 | 5.5 |
| 33.73 to 35.71 | 3.7 |
| 35.71 to 37.69 | 0.0 |
| 37.69 to 39.68 | 2.3 |

| Mean free path up to (nm) | Share of the particle conductivity |
| --- | --- |
| 0.24 | 0.3% |
| 0.48 | 1.7% |
| 0.96 | 5.6% |
| 1.9 | 17.7% |
| 3.9 | 41.0% |
| 7.7 | 72.9% |
| 15 | 87.3% |
| 31 | 95.7% |

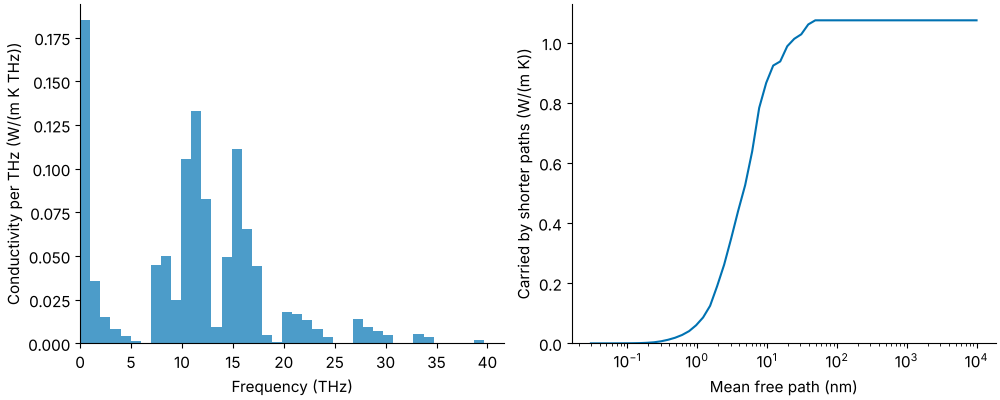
Which phonons of ordering F2-229 carry the particle part of the conductivity at 300 K, by frequency (left) and accumulated over mean free path (right). Half of it comes from under 11.4 THz, and half from paths shorter than 5.0 nm.

Walls a distance L apart add a rate of about v/L to each mode. This is the mean conductivity with them, taking the terms between branches as unchanged, beside that of an isotopically pure crystal.

| T (K) | Large crystal | L = 10 nm | L = 30 nm | L = 100 nm | L = 1,000 nm | No isotopes |
| --- | --- | --- | --- | --- | --- | --- |
| 100 | 1.27 | 0.528 | 0.745 | 0.982 | 1.22 | 1.28 |
| 300 | 1.46 | 1.09 | 1.27 | 1.39 | 1.45 | 1.47 |
| 600 | 1.21 | 1.06 | 1.15 | 1.19 | 1.21 | 1.21 |

#### Convergence

At 300 K, as means over directions in W/(m K):

| Run | Wave vectors | Range of the constants (Å) | As particles | Between branches | Total |
| --- | --- | --- | --- | --- | --- |
| Main | 60 | 5.69 | 1.074 | 0.384 | 1.459 |
| Coarser mesh | 24 | 5.69 | 0.926 | 0.430 | 1.356 |
| Coarser mesh and shorter range | 24 | 4.67 | 0.906 | 0.437 | 1.343 |

The runs' differences give an error bar on the mean at 300 K. Where the finer mesh gives more, what a mesh misses is taken to go as its spacing.

| Source | Arithmetic | Change (W/(m K)) |
| --- | --- | --- |
| Mesh, carried on to an endless one | (1.459 − 1.356)/(∛(60/24) − 1) | 0.288 |
| Range of the constants | 1.343 − 1.356 | −0.013 |

The root of the sum of their squares is 0.288 W/(m K).

A finite mesh misses the longest sound waves, and relaxation times treat collisions that keep the crystal momentum as if they resisted the flow. Both tend to make the value too low, and leaving out four-phonon scattering and defects makes it too high.

### Ordering F2-895

The structure (60 atoms in the primitive cell) is at rest in the potential, and its harmonic constants come from a supercell of 2940 atoms.

#### How anharmonic it is

Six supercells were drawn at each temperature from the harmonic phonons' own distribution of displacements, with zero-point motion and without modes under 0.3 THz. The measure is the rms of the force that the harmonic constants miss, over the rms of the whole force. The test's supercell is smaller than the phonons', and has harmonic constants of its own. Perturbation theory is taken here to be rough where that passes 0.4.

| T (K) | All atoms | P | Rb | Tl | K | O |
| --- | --- | --- | --- | --- | --- | --- |
| 100 | 0.181 | 0.175 | 0.203 | 0.245 | 0.284 | 0.186 |
| 300 | 0.245 | 0.219 | 0.339 | 0.419 | 0.437 | 0.264 |
| 600 | 0.345 | 0.276 | 0.446 | 0.546 | 0.597 | 0.384 |

#### Third-order force constants

Each atom of the primitive cell was moved by ±0.03 Å along each axis, together with each atom within 5.56 Å of it, in a supercell of 120 atoms. That took 99,576 supercells. From the force F on a third atom, Φ = −[F(+,+) − F(+,−) − F(−,+) + F(−,−)]/(4h²), where h is the step. The constants were kept for the 65,886 ordered sets of three atoms, the first in the primitive cell, that all lie within that range of one another. They should not depend on the order of the three, and averaging over the orders changed them by 0.27%. They should also sum to zero over any one atom, since moving the whole crystal costs nothing. The cut-off breaks that rule slightly, and restoring it changed them by 0.21%.

#### Widths

A mode decays into two others, or merges with one, at a rate given by the golden rule, and its width is that rate over 2π. The sum runs over a mesh of 60 wave vectors, of which 31 are distinct, with tetrahedra for the conservation of energy. Natural isotopes add a width that doesn't depend on temperature. Widths here are full widths in THz, and a lifetime is τ = 1/(2π × width). These are the optical modes at Γ. The rule fails for a mode that is wider than its frequency, and overstates the isotopes' width in a flat branch. No separate long-range electric term is added to the phonons, so the splitting of longitudinal from transverse optical modes is missing at Γ and rough near it.

| Mode | THz | Width at 100 K | 300 K | 600 K | From isotopes | Lifetime at 300 K (ps) |
| --- | --- | --- | --- | --- | --- | --- |
| 4 | 1.03 | 0.0083 | 0.0278 | 0.0562 | 0.0000 | 5.73 |
| 5 | 1.08 | 0.0093 | 0.0308 | 0.0624 | 0.0000 | 5.16 |
| 6 | 1.09 | 0.0121 | 0.0399 | 0.0805 | 0.0000 | 3.99 |
| 7 | 1.15 | 0.0147 | 0.0477 | 0.0962 | 0.0001 | 3.33 |
| 8 | 1.20 | 0.0124 | 0.0414 | 0.0838 | 0.0001 | 3.83 |
| 9 | 1.24 | 0.0109 | 0.0365 | 0.0740 | 0.0001 | 4.35 |
| 10 | 1.28 | 0.0129 | 0.0432 | 0.0875 | 0.0001 | 3.67 |
| 11 | 1.32 | 0.0109 | 0.0362 | 0.0732 | 0.0000 | 4.39 |
| 12 | 1.39 | 0.0123 | 0.0410 | 0.0830 | 0.0001 | 3.88 |
| 13 | 1.48 | 0.0117 | 0.0392 | 0.0793 | 0.0001 | 4.06 |
| 14 | 1.55 | 0.0167 | 0.0556 | 0.1125 | 0.0001 | 2.86 |
| 15 | 1.59 | 0.0178 | 0.0602 | 0.1221 | 0.0001 | 2.64 |
| 16 | 1.62 | 0.0177 | 0.0598 | 0.1212 | 0.0001 | 2.66 |
| 17 | 1.68 | 0.0225 | 0.0765 | 0.1552 | 0.0001 | 2.08 |
| 18 | 1.73 | 0.0227 | 0.0785 | 0.1595 | 0.0001 | 2.03 |
| 19 | 1.81 | 0.0257 | 0.0864 | 0.1750 | 0.0001 | 1.84 |
| 20 | 1.86 | 0.0244 | 0.0828 | 0.1680 | 0.0001 | 1.92 |
| 21 | 1.92 | 0.0215 | 0.0721 | 0.1462 | 0.0001 | 2.20 |
| 22 | 1.95 | 0.0308 | 0.1039 | 0.2105 | 0.0001 | 1.53 |
| 23 | 2.02 | 0.0307 | 0.1033 | 0.2093 | 0.0001 | 1.54 |
| 24 | 2.14 | 0.0370 | 0.1219 | 0.2464 | 0.0002 | 1.30 |
| 25 | 2.19 | 0.0271 | 0.0903 | 0.1828 | 0.0003 | 1.76 |
| 26 | 2.21 | 0.0295 | 0.0976 | 0.1975 | 0.0003 | 1.63 |
| 27 | 2.27 | 0.0311 | 0.1035 | 0.2097 | 0.0003 | 1.53 |
| 28 | 2.34 | 0.0301 | 0.0984 | 0.1988 | 0.0004 | 1.61 |
| 29 | 2.41 | 0.0381 | 0.1250 | 0.2528 | 0.0003 | 1.27 |
| 30 | 2.44 | 0.0303 | 0.0992 | 0.2005 | 0.0002 | 1.60 |
| 31 | 2.57 | 0.0349 | 0.1147 | 0.2319 | 0.0002 | 1.39 |
| 32 | 2.60 | 0.0316 | 0.1024 | 0.2070 | 0.0003 | 1.55 |
| 33 | 2.65 | 0.0354 | 0.1156 | 0.2337 | 0.0004 | 1.37 |
| 34 | 2.72 | 0.0352 | 0.1140 | 0.2302 | 0.0002 | 1.39 |
| 35 | 2.75 | 0.0393 | 0.1244 | 0.2507 | 0.0003 | 1.28 |
| 36 | 2.78 | 0.0338 | 0.1099 | 0.2221 | 0.0001 | 1.45 |
| 37 | 2.88 | 0.0442 | 0.1404 | 0.2831 | 0.0009 | 1.13 |
| 38 | 2.96 | 0.0450 | 0.1430 | 0.2883 | 0.0004 | 1.11 |
| 39 | 2.98 | 0.0391 | 0.1246 | 0.2512 | 0.0012 | 1.27 |
| 40 | 3.08 | 0.0468 | 0.1471 | 0.2964 | 0.0004 | 1.08 |
| 41 | 3.12 | 0.0349 | 0.1110 | 0.2239 | 0.0007 | 1.43 |
| 42 | 3.14 | 0.0424 | 0.1347 | 0.2722 | 0.0003 | 1.18 |
| 43 | 3.21 | 0.0397 | 0.1236 | 0.2487 | 0.0012 | 1.28 |
| 44 | 3.24 | 0.0501 | 0.1582 | 0.3190 | 0.0004 | 1.00 |
| 45 | 3.32 | 0.0508 | 0.1597 | 0.3218 | 0.0023 | 0.983 |
| 46 | 3.35 | 0.0536 | 0.1695 | 0.3417 | 0.0003 | 0.937 |
| 47 | 3.41 | 0.0508 | 0.1587 | 0.3197 | 0.0010 | 0.996 |
| 48 | 3.44 | 0.0529 | 0.1670 | 0.3366 | 0.0019 | 0.942 |
| 49 | 3.47 | 0.0446 | 0.1384 | 0.2788 | 0.0015 | 1.14 |
| 50 | 3.52 | 0.0486 | 0.1517 | 0.3056 | 0.0012 | 1.04 |
| 51 | 3.61 | 0.0579 | 0.1804 | 0.3633 | 0.0032 | 0.867 |
| 52 | 3.64 | 0.0594 | 0.1804 | 0.3622 | 0.0003 | 0.880 |
| 53 | 3.76 | 0.0683 | 0.2091 | 0.4204 | 0.0008 | 0.758 |
| 54 | 3.85 | 0.0680 | 0.2047 | 0.4107 | 0.0007 | 0.775 |
| 55 | 3.92 | 0.0665 | 0.2021 | 0.4064 | 0.0006 | 0.785 |
| 56 | 3.95 | 0.0703 | 0.2143 | 0.4308 | 0.0012 | 0.739 |
| 57 | 4.02 | 0.0639 | 0.1940 | 0.3899 | 0.0011 | 0.816 |
| 58 | 4.09 | 0.0868 | 0.2585 | 0.5183 | 0.0041 | 0.606 |
| 59 | 4.17 | 0.0672 | 0.2009 | 0.4027 | 0.0040 | 0.777 |
| 60 | 4.34 | 0.0753 | 0.2272 | 0.4564 | 0.0065 | 0.681 |
| 61 | 4.71 | 0.1056 | 0.3216 | 0.6504 | 0.0004 | 0.494 |
| 62 | 4.74 | 0.1174 | 0.3505 | 0.7056 | 0.0005 | 0.453 |
| 63 | 4.80 | 0.1130 | 0.3388 | 0.6828 | 0.0005 | 0.469 |
| 64 | 4.82 | 0.1069 | 0.3201 | 0.6444 | 0.0005 | 0.497 |
| 65 | 4.96 | 0.1110 | 0.3262 | 0.6551 | 0.0004 | 0.487 |
| 66 | 4.96 | 0.1081 | 0.3235 | 0.6507 | 0.0006 | 0.491 |
| 67 | 5.10 | 0.0831 | 0.2622 | 0.5361 | 0.0007 | 0.605 |
| 68 | 5.20 | 0.0791 | 0.2555 | 0.5248 | 0.0004 | 0.622 |
| 69 | 5.37 | 0.0657 | 0.2054 | 0.4209 | 0.0004 | 0.774 |
| 70 | 5.43 | 0.0759 | 0.2303 | 0.4704 | 0.0000 | 0.691 |
| 71 | 5.61 | 0.0656 | 0.2028 | 0.4162 | 0.0000 | 0.785 |
| 72 | 5.78 | 0.0633 | 0.2062 | 0.4253 | 0.0031 | 0.760 |
| 73 | 6.74 | 0.0944 | 0.2836 | 0.5738 | 0.0000 | 0.561 |
| 74 | 6.87 | 0.1128 | 0.3577 | 0.7302 | 0.0021 | 0.442 |
| 75 | 7.93 | 0.0602 | 0.1736 | 0.3509 | 0.0000 | 0.917 |
| 76 | 7.98 | 0.0690 | 0.1946 | 0.3919 | 0.0000 | 0.818 |
| 77 | 8.01 | 0.0634 | 0.1841 | 0.3727 | 0.0000 | 0.864 |
| 78 | 8.04 | 0.0527 | 0.1568 | 0.3186 | 0.0002 | 1.01 |
| 79 | 8.06 | 0.0510 | 0.1487 | 0.3020 | 0.0004 | 1.07 |
| 80 | 8.14 | 0.0606 | 0.1675 | 0.3372 | 0.0018 | 0.941 |
| 81 | 8.48 | 0.0606 | 0.1575 | 0.3132 | 0.0003 | 1.01 |
| 82 | 8.49 | 0.0630 | 0.1639 | 0.3263 | 0.0002 | 0.970 |
| 83 | 8.56 | 0.0514 | 0.1367 | 0.2730 | 0.0005 | 1.16 |
| 84 | 8.59 | 0.0551 | 0.1447 | 0.2884 | 0.0007 | 1.09 |
| 85 | 9.54 | 0.0364 | 0.1011 | 0.2108 | 0.0006 | 1.56 |
| 86 | 9.55 | 0.0353 | 0.0983 | 0.2060 | 0.0008 | 1.61 |
| 87 | 9.58 | 0.0288 | 0.0852 | 0.1798 | 0.0008 | 1.85 |
| 88 | 9.64 | 0.0274 | 0.0799 | 0.1673 | 0.0009 | 1.97 |
| 89 | 9.85 | 0.0356 | 0.0952 | 0.1910 | 0.0009 | 1.66 |
| 90 | 10.05 | 0.0338 | 0.0901 | 0.1811 | 0.0024 | 1.72 |
| 91 | 10.07 | 0.0453 | 0.1194 | 0.2402 | 0.0016 | 1.31 |
| 92 | 10.15 | 0.0482 | 0.1260 | 0.2531 | 0.0009 | 1.25 |
| 93 | 10.65 | 0.0308 | 0.0839 | 0.1715 | 0.0006 | 1.88 |
| 94 | 10.67 | 0.0316 | 0.0847 | 0.1721 | 0.0005 | 1.87 |
| 95 | 10.76 | 0.0294 | 0.0821 | 0.1686 | 0.0008 | 1.92 |
| 96 | 10.82 | 0.0285 | 0.0805 | 0.1648 | 0.0009 | 1.95 |
| 97 | 11.67 | 0.0305 | 0.0993 | 0.2081 | 0.0002 | 1.60 |
| 98 | 11.69 | 0.0298 | 0.0959 | 0.1998 | 0.0002 | 1.66 |
| 99 | 11.72 | 0.0325 | 0.0925 | 0.1890 | 0.0002 | 1.72 |
| 100 | 11.80 | 0.0313 | 0.0859 | 0.1746 | 0.0001 | 1.85 |
| 101 | 12.19 | 0.0292 | 0.0797 | 0.1621 | 0.0007 | 1.98 |
| 102 | 12.22 | 0.0268 | 0.0724 | 0.1480 | 0.0008 | 2.17 |
| 103 | 12.30 | 0.0290 | 0.0800 | 0.1627 | 0.0001 | 1.99 |
| 104 | 12.31 | 0.0256 | 0.0705 | 0.1433 | 0.0000 | 2.26 |
| 105 | 12.70 | 0.0823 | 0.1816 | 0.3520 | 0.0004 | 0.875 |
| 106 | 12.75 | 0.0893 | 0.1939 | 0.3744 | 0.0007 | 0.818 |
| 107 | 13.23 | 0.0290 | 0.0731 | 0.1475 | 0.0000 | 2.18 |
| 108 | 13.40 | 0.0294 | 0.0731 | 0.1456 | 0.0013 | 2.14 |
| 109 | 14.40 | 0.0106 | 0.0452 | 0.1006 | 0.0000 | 3.52 |
| 110 | 14.46 | 0.0124 | 0.0555 | 0.1241 | 0.0001 | 2.86 |
| 111 | 14.64 | 0.0134 | 0.0398 | 0.0825 | 0.0013 | 3.87 |
| 112 | 14.68 | 0.0137 | 0.0396 | 0.0816 | 0.0008 | 3.93 |
| 113 | 14.74 | 0.0132 | 0.0384 | 0.0796 | 0.0011 | 4.04 |
| 114 | 14.75 | 0.0148 | 0.0449 | 0.0951 | 0.0009 | 3.47 |
| 115 | 15.20 | 0.0136 | 0.0377 | 0.0822 | 0.0006 | 4.16 |
| 116 | 15.21 | 0.0131 | 0.0356 | 0.0777 | 0.0006 | 4.39 |
| 117 | 15.37 | 0.0110 | 0.0311 | 0.0695 | 0.0006 | 5.02 |
| 118 | 15.38 | 0.0117 | 0.0326 | 0.0725 | 0.0006 | 4.79 |
| 119 | 16.40 | 0.0594 | 0.1541 | 0.3149 | 0.0014 | 1.02 |
| 120 | 16.46 | 0.0572 | 0.1451 | 0.2944 | 0.0015 | 1.09 |
| 121 | 16.50 | 0.0372 | 0.1016 | 0.2108 | 0.0000 | 1.57 |
| 122 | 16.88 | 0.0382 | 0.0905 | 0.1821 | 0.0001 | 1.76 |
| 123 | 17.11 | 0.0270 | 0.0749 | 0.1567 | 0.0021 | 2.07 |
| 124 | 17.20 | 0.0305 | 0.0799 | 0.1662 | 0.0016 | 1.95 |
| 125 | 17.35 | 0.0318 | 0.1141 | 0.2501 | 0.0012 | 1.38 |
| 126 | 17.44 | 0.0302 | 0.1129 | 0.2500 | 0.0012 | 1.40 |
| 127 | 17.46 | 0.0302 | 0.1070 | 0.2354 | 0.0010 | 1.47 |
| 128 | 17.48 | 0.0340 | 0.1099 | 0.2385 | 0.0010 | 1.44 |
| 129 | 18.13 | 0.0292 | 0.1380 | 0.3201 | 0.0017 | 1.14 |
| 130 | 18.15 | 0.0263 | 0.1122 | 0.2571 | 0.0035 | 1.38 |
| 131 | 18.19 | 0.0250 | 0.1028 | 0.2364 | 0.0003 | 1.54 |
| 132 | 18.24 | 0.0290 | 0.0952 | 0.2113 | 0.0002 | 1.67 |
| 133 | 19.61 | 0.0764 | 0.1964 | 0.4069 | 0.0000 | 0.810 |
| 134 | 19.72 | 0.0937 | 0.2458 | 0.5035 | 0.0002 | 0.647 |
| 135 | 20.77 | 0.0617 | 0.1446 | 0.2981 | 0.0000 | 1.10 |
| 136 | 20.89 | 0.0575 | 0.1450 | 0.3100 | 0.0000 | 1.10 |
| 137 | 20.92 | 0.0632 | 0.1586 | 0.3363 | 0.0000 | 1.00 |
| 138 | 20.94 | 0.0628 | 0.1536 | 0.3251 | 0.0000 | 1.04 |
| 139 | 23.07 | 0.2239 | 0.4015 | 0.7355 | 0.0000 | 0.396 |
| 140 | 23.17 | 0.2314 | 0.4158 | 0.7623 | 0.0000 | 0.383 |
| 141 | 23.22 | 0.2153 | 0.3804 | 0.6939 | 0.0000 | 0.418 |
| 142 | 23.30 | 0.1552 | 0.2823 | 0.5209 | 0.0000 | 0.564 |
| 143 | 24.22 | 0.0684 | 0.1462 | 0.2798 | 0.0024 | 1.07 |
| 144 | 24.38 | 0.1171 | 0.2292 | 0.4267 | 0.0018 | 0.689 |
| 145 | 26.81 | 0.0882 | 0.2189 | 0.4409 | 0.0000 | 0.727 |
| 146 | 26.82 | 0.0737 | 0.1916 | 0.3909 | 0.0003 | 0.830 |
| 147 | 28.52 | 0.0888 | 0.1848 | 0.3656 | 0.0049 | 0.839 |
| 148 | 28.64 | 0.0690 | 0.1455 | 0.2864 | 0.0042 | 1.06 |
| 149 | 28.71 | 0.0729 | 0.1467 | 0.2832 | 0.0025 | 1.07 |
| 150 | 28.89 | 0.0774 | 0.1630 | 0.3164 | 0.0023 | 0.963 |
| 151 | 30.22 | 0.1129 | 0.1840 | 0.3241 | 0.0053 | 0.841 |
| 152 | 30.29 | 0.0924 | 0.1572 | 0.2798 | 0.0000 | 1.01 |
| 153 | 30.35 | 0.0665 | 0.1192 | 0.2157 | 0.0007 | 1.33 |
| 154 | 30.46 | 0.0774 | 0.1363 | 0.2457 | 0.0109 | 1.08 |
| 155 | 30.77 | 0.0673 | 0.1260 | 0.2281 | 0.0069 | 1.20 |
| 156 | 31.05 | 0.0611 | 0.1188 | 0.2173 | 0.0322 | 1.05 |
| 157 | 32.42 | 0.1531 | 0.1956 | 0.3099 | 0.0000 | 0.814 |
| 158 | 32.95 | 0.0669 | 0.1012 | 0.1742 | 0.0079 | 1.46 |
| 159 | 33.08 | 0.0859 | 0.1189 | 0.1955 | 0.0081 | 1.25 |
| 160 | 33.11 | 0.0597 | 0.0879 | 0.1488 | 0.0117 | 1.60 |
| 161 | 33.22 | 0.0606 | 0.0855 | 0.1423 | 0.0153 | 1.58 |
| 162 | 33.57 | 0.1017 | 0.1551 | 0.2668 | 0.0037 | 1.00 |
| 163 | 33.99 | 0.0421 | 0.0816 | 0.1527 | 0.0010 | 1.93 |
| 164 | 34.05 | 0.0416 | 0.0775 | 0.1427 | 0.0003 | 2.05 |
| 165 | 34.08 | 0.0440 | 0.0806 | 0.1478 | 0.0001 | 1.97 |
| 166 | 34.16 | 0.0401 | 0.0823 | 0.1574 | 0.0014 | 1.90 |
| 167 | 34.56 | 0.0373 | 0.0944 | 0.1901 | 0.0243 | 1.34 |
| 168 | 34.67 | 0.0331 | 0.0735 | 0.1435 | 0.0338 | 1.48 |
| 169 | 37.76 | 0.0941 | 0.1596 | 0.2774 | 0.0000 | 0.997 |
| 170 | 37.95 | 0.1301 | 0.1839 | 0.2973 | 0.0187 | 0.786 |
| 171 | 38.00 | 0.0983 | 0.1488 | 0.2476 | 0.0438 | 0.826 |
| 172 | 38.02 | 0.0860 | 0.1314 | 0.2194 | 0.0134 | 1.10 |
| 173 | 38.14 | 0.0692 | 0.1104 | 0.1876 | 0.0144 | 1.28 |
| 174 | 38.30 | 0.0633 | 0.0892 | 0.1436 | 0.0148 | 1.53 |
| 175 | 38.37 | 0.0700 | 0.0976 | 0.1563 | 0.0029 | 1.58 |
| 176 | 38.42 | 0.0728 | 0.0979 | 0.1542 | 0.0029 | 1.58 |
| 177 | 38.48 | 0.0606 | 0.0833 | 0.1325 | 0.0082 | 1.74 |
| 178 | 38.58 | 0.0823 | 0.1091 | 0.1707 | 0.0084 | 1.35 |
| 179 | 38.71 | 0.0669 | 0.0878 | 0.1366 | 0.0068 | 1.68 |
| 180 | 38.78 | 0.0758 | 0.1037 | 0.1644 | 0.0145 | 1.35 |

Over the whole mesh at 300 K, with the branches numbered by frequency and the means weighted by heat capacity:

| Branch | Mean THz | Heat capacity (kJ/(m³ K)) | Mean speed (km/s) | Mean width (THz) | Particle conductivity (mW/(m K)) |
| --- | --- | --- | --- | --- | --- |
| 1 | 0.78 | 14.5 | 1.164 | 0.0282 | 75.0 |
| 2 | 0.86 | 14.5 | 1.046 | 0.0290 | 67.9 |
| 3 | 1.01 | 14.5 | 0.565 | 0.0342 | 20.2 |
| 4 | 1.07 | 14.7 | 0.484 | 0.0358 | 12.3 |
| 5 | 1.13 | 14.7 | 0.312 | 0.0385 | 2.7 |
| 6 | 1.17 | 14.7 | 0.248 | 0.0405 | 1.4 |
| 7 | 1.20 | 14.7 | 0.198 | 0.0388 | 0.9 |
| 8 | 1.24 | 14.7 | 0.207 | 0.0388 | 1.3 |
| 9 | 1.28 | 14.7 | 0.197 | 0.0380 | 1.0 |
| 10 | 1.34 | 14.7 | 0.218 | 0.0399 | 1.2 |
| 11 | 1.39 | 14.7 | 0.221 | 0.0398 | 1.2 |
| 12 | 1.44 | 14.7 | 0.218 | 0.0418 | 1.2 |
| 13 | 1.51 | 14.7 | 0.315 | 0.0499 | 2.1 |
| 14 | 1.59 | 14.7 | 0.344 | 0.0570 | 2.0 |
| 15 | 1.65 | 14.7 | 0.332 | 0.0644 | 1.6 |
| 16 | 1.71 | 14.7 | 0.339 | 0.0682 | 1.7 |
| 17 | 1.76 | 14.6 | 0.385 | 0.0713 | 2.0 |
| 18 | 1.82 | 14.6 | 0.346 | 0.0725 | 1.6 |
| 19 | 1.87 | 14.6 | 0.369 | 0.0755 | 1.8 |
| 20 | 1.93 | 14.6 | 0.344 | 0.0802 | 1.4 |
| 21 | 1.98 | 14.6 | 0.341 | 0.0854 | 1.3 |
| 22 | 2.05 | 14.6 | 0.321 | 0.0902 | 1.1 |
| 23 | 2.10 | 14.6 | 0.339 | 0.0941 | 1.2 |
| 24 | 2.15 | 14.6 | 0.400 | 0.0987 | 1.5 |
| 25 | 2.21 | 14.6 | 0.301 | 0.1005 | 0.9 |
| 26 | 2.26 | 14.6 | 0.248 | 0.1078 | 0.6 |
| 27 | 2.32 | 14.6 | 0.335 | 0.1152 | 0.9 |
| 28 | 2.38 | 14.6 | 0.408 | 0.1124 | 1.4 |
| 29 | 2.45 | 14.6 | 0.406 | 0.1116 | 1.3 |
| 30 | 2.51 | 14.5 | 0.291 | 0.1131 | 0.8 |
| 31 | 2.57 | 14.5 | 0.277 | 0.1170 | 0.6 |
| 32 | 2.62 | 14.5 | 0.294 | 0.1163 | 0.7 |
| 33 | 2.68 | 14.5 | 0.356 | 0.1192 | 1.0 |
| 34 | 2.74 | 14.5 | 0.314 | 0.1212 | 0.8 |
| 35 | 2.80 | 14.5 | 0.307 | 0.1276 | 0.7 |
| 36 | 2.86 | 14.5 | 0.287 | 0.1296 | 0.6 |
| 37 | 2.91 | 14.5 | 0.295 | 0.1305 | 0.6 |
| 38 | 2.96 | 14.5 | 0.310 | 0.1319 | 0.7 |
| 39 | 3.01 | 14.5 | 0.313 | 0.1348 | 0.7 |
| 40 | 3.06 | 14.5 | 0.348 | 0.1397 | 0.8 |
| 41 | 3.11 | 14.4 | 0.314 | 0.1333 | 0.7 |
| 42 | 3.16 | 14.4 | 0.273 | 0.1396 | 0.5 |
| 43 | 3.22 | 14.4 | 0.246 | 0.1380 | 0.4 |
| 44 | 3.27 | 14.4 | 0.294 | 0.1503 | 0.6 |
| 45 | 3.32 | 14.4 | 0.262 | 0.1543 | 0.4 |
| 46 | 3.37 | 14.4 | 0.248 | 0.1555 | 0.4 |
| 47 | 3.42 | 14.4 | 0.226 | 0.1593 | 0.3 |
| 48 | 3.47 | 14.4 | 0.222 | 0.1607 | 0.3 |
| 49 | 3.51 | 14.4 | 0.229 | 0.1640 | 0.3 |
| 50 | 3.56 | 14.4 | 0.273 | 0.1663 | 0.4 |
| 51 | 3.61 | 14.3 | 0.222 | 0.1689 | 0.3 |
| 52 | 3.68 | 14.3 | 0.303 | 0.1791 | 0.5 |
| 53 | 3.74 | 14.3 | 0.380 | 0.1869 | 0.7 |
| 54 | 3.81 | 14.3 | 0.411 | 0.2019 | 0.8 |
| 55 | 3.86 | 14.3 | 0.384 | 0.2065 | 0.6 |
| 56 | 3.94 | 14.3 | 0.424 | 0.2103 | 0.8 |
| 57 | 4.06 | 14.2 | 0.240 | 0.2103 | 0.3 |
| 58 | 4.12 | 14.2 | 0.340 | 0.2061 | 0.5 |
| 59 | 4.20 | 14.2 | 0.410 | 0.2089 | 0.7 |
| 60 | 4.36 | 14.2 | 0.409 | 0.2247 | 0.8 |
| 61 | 4.57 | 14.1 | 0.441 | 0.3364 | 0.5 |
| 62 | 4.66 | 14.1 | 0.331 | 0.3465 | 0.3 |
| 63 | 4.76 | 14.1 | 0.254 | 0.3388 | 0.2 |
| 64 | 4.83 | 14.0 | 0.229 | 0.3480 | 0.2 |
| 65 | 4.95 | 14.0 | 0.338 | 0.3077 | 0.3 |
| 66 | 5.00 | 14.0 | 0.350 | 0.2995 | 0.4 |
| 67 | 5.09 | 14.0 | 0.264 | 0.2675 | 0.2 |
| 68 | 5.16 | 13.9 | 0.278 | 0.2587 | 0.3 |
| 69 | 5.31 | 13.9 | 0.181 | 0.2195 | 0.1 |
| 70 | 5.38 | 13.9 | 0.209 | 0.2280 | 0.2 |
| 71 | 5.63 | 13.8 | 0.055 | 0.2194 | 0.0 |
| 72 | 5.77 | 13.7 | 0.134 | 0.2116 | 0.1 |
| 73 | 6.79 | 13.4 | 0.131 | 0.2727 | 0.1 |
| 74 | 6.86 | 13.4 | 0.118 | 0.3349 | 0.0 |
| 75 | 7.38 | 13.1 | 2.141 | 0.2049 | 24.4 |
| 76 | 7.45 | 13.1 | 2.043 | 0.2063 | 20.9 |
| 77 | 8.07 | 12.9 | 0.405 | 0.1941 | 0.9 |
| 78 | 8.14 | 12.8 | 0.302 | 0.1915 | 0.4 |
| 79 | 8.27 | 12.8 | 1.123 | 0.1675 | 12.1 |
| 80 | 8.32 | 12.7 | 1.275 | 0.1710 | 13.5 |
| 81 | 8.61 | 12.6 | 0.984 | 0.1477 | 6.6 |
| 82 | 8.66 | 12.6 | 0.979 | 0.1467 | 8.0 |
| 83 | 8.75 | 12.6 | 1.010 | 0.1444 | 6.6 |
| 84 | 8.81 | 12.5 | 0.865 | 0.1412 | 4.5 |
| 85 | 9.64 | 12.1 | 0.732 | 0.0917 | 6.3 |
| 86 | 9.69 | 12.1 | 0.867 | 0.0916 | 8.6 |
| 87 | 9.75 | 12.1 | 0.932 | 0.0888 | 9.3 |
| 88 | 9.81 | 12.1 | 0.770 | 0.0928 | 5.3 |
| 89 | 10.02 | 12.0 | 0.806 | 0.0908 | 13.0 |
| 90 | 10.10 | 11.9 | 0.673 | 0.1023 | 9.2 |
| 91 | 10.18 | 11.9 | 0.489 | 0.1044 | 3.9 |
| 92 | 10.26 | 11.8 | 0.463 | 0.1090 | 1.8 |
| 93 | 10.47 | 11.7 | 0.763 | 0.0840 | 5.2 |
| 94 | 10.57 | 11.7 | 0.768 | 0.0846 | 5.0 |
| 95 | 10.77 | 11.6 | 1.431 | 0.0765 | 36.9 |
| 96 | 10.84 | 11.5 | 1.552 | 0.0822 | 38.3 |
| 97 | 11.32 | 11.3 | 1.791 | 0.0838 | 33.4 |
| 98 | 11.37 | 11.3 | 1.525 | 0.0871 | 28.8 |
| 99 | 11.48 | 11.2 | 1.693 | 0.0991 | 29.3 |
| 100 | 11.53 | 11.2 | 1.576 | 0.0959 | 25.1 |
| 101 | 12.10 | 10.9 | 1.794 | 0.1559 | 22.3 |
| 102 | 12.14 | 10.9 | 1.588 | 0.2004 | 15.7 |
| 103 | 12.52 | 10.7 | 1.370 | 0.2204 | 16.6 |
| 104 | 12.55 | 10.6 | 1.428 | 0.2008 | 18.3 |
| 105 | 12.85 | 10.5 | 0.982 | 0.1055 | 11.7 |
| 106 | 12.88 | 10.5 | 0.986 | 0.1098 | 12.6 |
| 107 | 13.29 | 10.3 | 0.241 | 0.0755 | 0.6 |
| 108 | 13.35 | 10.2 | 0.321 | 0.0755 | 0.9 |
| 109 | 14.60 | 9.5 | 0.979 | 0.0496 | 11.3 |
| 110 | 14.66 | 9.5 | 0.898 | 0.0467 | 11.0 |
| 111 | 14.74 | 9.5 | 0.619 | 0.0399 | 7.0 |
| 112 | 14.83 | 9.4 | 1.029 | 0.0438 | 19.9 |
| 113 | 14.90 | 9.4 | 1.067 | 0.0470 | 16.3 |
| 114 | 14.97 | 9.3 | 0.974 | 0.0466 | 13.3 |
| 115 | 15.14 | 9.2 | 0.779 | 0.0470 | 10.7 |
| 116 | 15.24 | 9.2 | 1.008 | 0.0495 | 13.6 |
| 117 | 15.36 | 9.1 | 1.358 | 0.0557 | 18.1 |
| 118 | 15.56 | 9.0 | 1.604 | 0.0531 | 38.2 |
| 119 | 16.15 | 8.7 | 2.068 | 0.1260 | 24.6 |
| 120 | 16.27 | 8.6 | 1.820 | 0.1238 | 24.4 |
| 121 | 16.60 | 8.5 | 0.981 | 0.1252 | 6.3 |
| 122 | 16.69 | 8.4 | 1.373 | 0.1108 | 12.2 |
| 123 | 17.04 | 8.2 | 1.122 | 0.1167 | 5.7 |
| 124 | 17.12 | 8.2 | 1.243 | 0.1110 | 7.7 |
| 125 | 17.49 | 8.0 | 1.256 | 0.1137 | 7.6 |
| 126 | 17.57 | 7.9 | 1.434 | 0.1192 | 8.9 |
| 127 | 17.67 | 7.9 | 1.037 | 0.1074 | 4.7 |
| 128 | 17.72 | 7.9 | 1.054 | 0.1080 | 5.0 |
| 129 | 18.04 | 7.7 | 0.483 | 0.1347 | 0.9 |
| 130 | 18.08 | 7.7 | 0.440 | 0.1208 | 0.8 |
| 131 | 18.11 | 7.6 | 0.465 | 0.1180 | 0.9 |
| 132 | 18.17 | 7.6 | 0.409 | 0.1055 | 0.8 |
| 133 | 19.76 | 6.8 | 0.580 | 0.1990 | 0.8 |
| 134 | 19.83 | 6.8 | 0.567 | 0.2165 | 0.8 |
| 135 | 20.36 | 6.5 | 1.882 | 0.1600 | 9.0 |
| 136 | 20.45 | 6.5 | 1.983 | 0.1551 | 9.7 |
| 137 | 21.43 | 6.0 | 2.556 | 0.2368 | 9.7 |
| 138 | 21.52 | 6.0 | 2.598 | 0.2301 | 10.7 |
| 139 | 22.59 | 5.5 | 2.388 | 0.3278 | 5.8 |
| 140 | 22.68 | 5.4 | 2.410 | 0.3419 | 5.6 |
| 141 | 23.59 | 5.1 | 1.652 | 0.2946 | 3.6 |
| 142 | 23.69 | 5.0 | 1.718 | 0.2550 | 4.4 |
| 143 | 24.24 | 4.8 | 0.684 | 0.1643 | 0.9 |
| 144 | 24.37 | 4.7 | 0.892 | 0.1920 | 1.4 |
| 145 | 27.06 | 3.7 | 1.603 | 0.1719 | 4.0 |
| 146 | 27.21 | 3.7 | 2.510 | 0.1694 | 11.6 |
| 147 | 28.10 | 3.4 | 2.366 | 0.2381 | 5.2 |
| 148 | 28.45 | 3.3 | 2.795 | 0.2504 | 6.7 |
| 149 | 29.12 | 3.1 | 1.527 | 0.1725 | 2.8 |
| 150 | 29.31 | 3.0 | 1.327 | 0.1884 | 1.9 |
| 151 | 29.94 | 2.9 | 1.184 | 0.1764 | 1.4 |
| 152 | 30.04 | 2.8 | 1.278 | 0.1690 | 1.6 |
| 153 | 30.53 | 2.7 | 0.872 | 0.1389 | 0.9 |
| 154 | 30.66 | 2.7 | 0.903 | 0.1383 | 0.9 |
| 155 | 30.92 | 2.6 | 0.418 | 0.1482 | 0.2 |
| 156 | 31.04 | 2.6 | 0.250 | 0.1722 | 0.1 |
| 157 | 32.74 | 2.2 | 0.915 | 0.2059 | 0.6 |
| 158 | 32.91 | 2.1 | 0.535 | 0.1804 | 0.2 |
| 159 | 33.06 | 2.1 | 0.517 | 0.1836 | 0.3 |
| 160 | 33.21 | 2.1 | 0.750 | 0.1448 | 0.6 |
| 161 | 33.31 | 2.1 | 0.820 | 0.1143 | 0.8 |
| 162 | 33.53 | 2.0 | 1.131 | 0.1207 | 1.5 |
| 163 | 33.76 | 2.0 | 1.074 | 0.0722 | 1.9 |
| 164 | 33.86 | 1.9 | 0.970 | 0.0714 | 1.6 |
| 165 | 34.24 | 1.9 | 0.792 | 0.0995 | 0.7 |
| 166 | 34.32 | 1.9 | 0.717 | 0.0863 | 0.7 |
| 167 | 34.55 | 1.8 | 0.346 | 0.1102 | 0.1 |
| 168 | 34.66 | 1.8 | 0.345 | 0.0939 | 0.1 |
| 169 | 37.84 | 1.3 | 0.177 | 0.2021 | 0.0 |
| 170 | 37.93 | 1.3 | 0.127 | 0.1756 | 0.0 |
| 171 | 38.00 | 1.3 | 0.142 | 0.1669 | 0.0 |
| 172 | 38.08 | 1.2 | 0.182 | 0.1487 | 0.0 |
| 173 | 38.17 | 1.2 | 0.160 | 0.1271 | 0.0 |
| 174 | 38.25 | 1.2 | 0.229 | 0.1298 | 0.0 |
| 175 | 38.33 | 1.2 | 0.263 | 0.1199 | 0.0 |
| 176 | 38.46 | 1.2 | 0.263 | 0.1172 | 0.0 |
| 177 | 38.63 | 1.2 | 0.568 | 0.1055 | 0.2 |
| 178 | 38.77 | 1.2 | 0.705 | 0.1080 | 0.4 |
| 179 | 38.99 | 1.1 | 0.849 | 0.1267 | 0.4 |
| 180 | 39.24 | 1.1 | 1.310 | 0.1315 | 1.0 |

The heat capacity comes to 1.81 MJ/(m³ K), and the last column to 1.07 W/(m K). The mean mode moves at 0.65 km/s and has a width of 0.14 THz, against a mean spacing between branches of 39.67/180 = 0.22 THz. Weighted by the particle conductivity, the median speed is 2.32 km/s, the median lifetime 1.9 ps and the median mean free path 4.6 nm.

#### The conductivity

Conductivities are in W/(m K). x, y and z are the Cartesian axes in which the conventional cell's unit vectors are a = (1.000, 0.000, −0.003), b = (−0.051, 0.999, 0.002), c = (−0.186, −0.272, 0.944).

| T (K) | xx | yy | zz | yz | xz | xy | Mean as particles | Mean between branches | Mean in total | Width ÷ frequency, capped at 100%, mean by heat capacity |
| --- | --- | --- | --- | --- | --- | --- | --- | --- | --- | --- |
| 50 | 2.150 | 2.013 | 1.739 | 0.222 | −0.050 | 0.075 | 1.914 | 0.053 | 1.967 | 0.6% |
| 100 | 1.276 | 1.615 | 0.785 | 0.083 | −0.022 | 0.522 | 1.074 | 0.151 | 1.225 | 1.3% |
| 150 | 1.354 | 2.105 | 0.612 | 0.048 | −0.021 | 0.988 | 1.123 | 0.234 | 1.357 | 1.8% |
| 200 | 1.422 | 2.383 | 0.553 | 0.031 | −0.021 | 1.225 | 1.153 | 0.300 | 1.453 | 2.3% |
| 300 | 1.406 | 2.465 | 0.510 | 0.017 | −0.020 | 1.317 | 1.069 | 0.391 | 1.460 | 3.0% |
| 400 | 1.322 | 2.332 | 0.493 | 0.012 | −0.018 | 1.241 | 0.939 | 0.443 | 1.382 | 3.8% |
| 500 | 1.234 | 2.164 | 0.484 | 0.010 | −0.016 | 1.134 | 0.820 | 0.474 | 1.294 | 4.5% |
| 600 | 1.156 | 2.006 | 0.479 | 0.008 | −0.014 | 1.032 | 0.721 | 0.492 | 1.213 | 5.2% |
| 750 | 1.061 | 1.807 | 0.476 | 0.007 | −0.012 | 0.901 | 0.606 | 0.509 | 1.114 | 6.3% |
| 900 | 0.989 | 1.650 | 0.476 | 0.006 | −0.011 | 0.797 | 0.519 | 0.519 | 1.038 | 7.4% |

At 300 K the principal values are 0.487, 0.539 and 3.35, and the terms between branches give 27% of the mean. From 300 to 600 K the mean goes as T to the power −0.27, where particles with a classical heat capacity would give −1. The value at 50 K hangs on few modes, and is the least sure.

With the heat capacity C, the mean conductivity gives the diffusivity κ/C, which sets how fast a change of temperature spreads, and the effusivity √(κC), which sets how much heat a surface takes up.

| T (K) | κ (W/(m K)) | C (MJ/(m³ K)) | Diffusivity (mm²/s) | Effusivity (W √s/(m² K)) |
| --- | --- | --- | --- | --- |
| 100 | 1.23 | 1.00 | 1.22 | 1110 |
| 300 | 1.46 | 1.81 | 0.805 | 1630 |
| 600 | 1.21 | 2.30 | 0.528 | 1670 |

#### Which phonons carry it

| Frequency (THz) | Particle conductivity at 300 K (mW/(m K)) |
| --- | --- |
| 0.00 to 1.98 | 200.9 |
| 1.98 to 3.97 | 25.6 |
| 3.97 to 5.95 | 5.2 |
| 5.95 to 7.94 | 45.3 |
| 7.94 to 9.92 | 80.7 |
| 9.92 to 11.90 | 231.6 |
| 11.90 to 13.89 | 98.5 |
| 13.89 to 15.87 | 164.2 |
| 15.87 to 17.85 | 101.5 |
| 17.85 to 19.84 | 4.9 |
| 19.84 to 21.82 | 36.9 |
| 21.82 to 23.81 | 21.4 |
| 23.81 to 25.79 | 3.2 |
| 25.79 to 27.77 | 15.4 |
| 27.77 to 29.76 | 16.9 |
| 29.76 to 31.74 | 5.1 |
| 31.74 to 33.72 | 4.6 |
| 33.72 to 35.71 | 4.6 |
| 35.71 to 37.69 | 0.0 |
| 37.69 to 39.68 | 2.2 |

| Mean free path up to (nm) | Share of the particle conductivity |
| --- | --- |
| 0.24 | 0.4% |
| 0.48 | 1.7% |
| 0.96 | 5.9% |
| 1.9 | 17.9% |
| 3.9 | 42.0% |
| 7.7 | 74.0% |
| 15 | 87.8% |
| 31 | 95.9% |

Walls a distance L apart add a rate of about v/L to each mode. This is the mean conductivity with them, taking the terms between branches as unchanged, beside that of an isotopically pure crystal.

| T (K) | Large crystal | L = 10 nm | L = 30 nm | L = 100 nm | L = 1,000 nm | No isotopes |
| --- | --- | --- | --- | --- | --- | --- |
| 100 | 1.23 | 0.535 | 0.743 | 0.964 | 1.18 | 1.23 |
| 300 | 1.46 | 1.10 | 1.28 | 1.39 | 1.45 | 1.47 |
| 600 | 1.21 | 1.07 | 1.15 | 1.19 | 1.21 | 1.22 |

#### Convergence

At 300 K, as means over directions in W/(m K):

| Run | Wave vectors | Range of the constants (Å) | As particles | Between branches | Total |
| --- | --- | --- | --- | --- | --- |
| Main | 60 | 5.56 | 1.069 | 0.391 | 1.460 |
| Coarser mesh | 24 | 5.56 | 0.925 | 0.424 | 1.349 |
| Coarser mesh and shorter range | 24 | 4.56 | 0.910 | 0.432 | 1.342 |

The runs' differences give an error bar on the mean at 300 K. Where the finer mesh gives more, what a mesh misses is taken to go as its spacing.

| Source | Arithmetic | Change (W/(m K)) |
| --- | --- | --- |
| Mesh, carried on to an endless one | (1.460 − 1.349)/(∛(60/24) − 1) | 0.311 |
| Range of the constants | 1.342 − 1.349 | −0.007 |

The root of the sum of their squares is 0.311 W/(m K).

A finite mesh misses the longest sound waves, and relaxation times treat collisions that keep the crystal momentum as if they resisted the flow. Both tend to make the value too low, and leaving out four-phonon scattering and defects makes it too high.

### Ordering F2-1592

The structure (60 atoms in the primitive cell) is at rest in the potential, and its harmonic constants come from a supercell of 2940 atoms.

#### How anharmonic it is

Six supercells were drawn at each temperature from the harmonic phonons' own distribution of displacements, with zero-point motion and without modes under 0.3 THz. The measure is the rms of the force that the harmonic constants miss, over the rms of the whole force. The test's supercell is smaller than the phonons', and has harmonic constants of its own. Perturbation theory is taken here to be rough where that passes 0.4.

| T (K) | All atoms | P | Rb | Tl | K | O |
| --- | --- | --- | --- | --- | --- | --- |
| 100 | 0.179 | 0.174 | 0.239 | 0.225 | 0.252 | 0.183 |
| 300 | 0.233 | 0.207 | 0.365 | 0.407 | 0.399 | 0.253 |
| 600 | 0.334 | 0.276 | 0.494 | 0.581 | 0.602 | 0.363 |

#### Third-order force constants

Each atom of the primitive cell was moved by ±0.03 Å along each axis, together with each atom within 5.69 Å of it, in a supercell of 120 atoms. That took 103,536 supercells. From the force F on a third atom, Φ = −[F(+,+) − F(+,−) − F(−,+) + F(−,−)]/(4h²), where h is the step. The constants were kept for the 71,976 ordered sets of three atoms, the first in the primitive cell, that all lie within that range of one another. They should not depend on the order of the three, and averaging over the orders changed them by 0.26%. They should also sum to zero over any one atom, since moving the whole crystal costs nothing. The cut-off breaks that rule slightly, and restoring it changed them by 0.21%.

#### Widths

A mode decays into two others, or merges with one, at a rate given by the golden rule, and its width is that rate over 2π. The sum runs over a mesh of 60 wave vectors, of which 31 are distinct, with tetrahedra for the conservation of energy. Natural isotopes add a width that doesn't depend on temperature. Widths here are full widths in THz, and a lifetime is τ = 1/(2π × width). These are the optical modes at Γ. The rule fails for a mode that is wider than its frequency, and overstates the isotopes' width in a flat branch. No separate long-range electric term is added to the phonons, so the splitting of longitudinal from transverse optical modes is missing at Γ and rough near it.

| Mode | THz | Width at 100 K | 300 K | 600 K | From isotopes | Lifetime at 300 K (ps) |
| --- | --- | --- | --- | --- | --- | --- |
| 4 | 0.99 | 0.0134 | 0.0436 | 0.0879 | 0.0000 | 3.65 |
| 5 | 1.08 | 0.0074 | 0.0252 | 0.0510 | 0.0000 | 6.31 |
| 6 | 1.13 | 0.0100 | 0.0340 | 0.0689 | 0.0000 | 4.68 |
| 7 | 1.16 | 0.0103 | 0.0349 | 0.0708 | 0.0000 | 4.55 |
| 8 | 1.21 | 0.0117 | 0.0391 | 0.0792 | 0.0001 | 4.05 |
| 9 | 1.24 | 0.0111 | 0.0375 | 0.0760 | 0.0001 | 4.23 |
| 10 | 1.33 | 0.0138 | 0.0469 | 0.0949 | 0.0000 | 3.39 |
| 11 | 1.35 | 0.0123 | 0.0413 | 0.0837 | 0.0000 | 3.84 |
| 12 | 1.38 | 0.0154 | 0.0520 | 0.1053 | 0.0001 | 3.06 |
| 13 | 1.40 | 0.0115 | 0.0388 | 0.0787 | 0.0001 | 4.09 |
| 14 | 1.50 | 0.0105 | 0.0358 | 0.0728 | 0.0001 | 4.43 |
| 15 | 1.62 | 0.0203 | 0.0686 | 0.1391 | 0.0001 | 2.32 |
| 16 | 1.64 | 0.0200 | 0.0682 | 0.1384 | 0.0001 | 2.33 |
| 17 | 1.71 | 0.0193 | 0.0651 | 0.1318 | 0.0001 | 2.44 |
| 18 | 1.78 | 0.0248 | 0.0844 | 0.1711 | 0.0001 | 1.89 |
| 19 | 1.82 | 0.0296 | 0.1003 | 0.2034 | 0.0000 | 1.59 |
| 20 | 1.88 | 0.0209 | 0.0698 | 0.1413 | 0.0001 | 2.28 |
| 21 | 1.91 | 0.0220 | 0.0733 | 0.1483 | 0.0002 | 2.17 |
| 22 | 1.97 | 0.0266 | 0.0902 | 0.1829 | 0.0001 | 1.76 |
| 23 | 2.00 | 0.0359 | 0.1216 | 0.2464 | 0.0001 | 1.31 |
| 24 | 2.12 | 0.0326 | 0.1099 | 0.2229 | 0.0003 | 1.44 |
| 25 | 2.14 | 0.0273 | 0.0922 | 0.1871 | 0.0003 | 1.72 |
| 26 | 2.21 | 0.0262 | 0.0860 | 0.1741 | 0.0003 | 1.84 |
| 27 | 2.24 | 0.0325 | 0.1087 | 0.2202 | 0.0003 | 1.46 |
| 28 | 2.27 | 0.0278 | 0.0909 | 0.1838 | 0.0003 | 1.75 |
| 29 | 2.32 | 0.0337 | 0.1113 | 0.2251 | 0.0002 | 1.43 |
| 30 | 2.36 | 0.0326 | 0.1069 | 0.2163 | 0.0003 | 1.48 |
| 31 | 2.47 | 0.0361 | 0.1178 | 0.2379 | 0.0002 | 1.35 |
| 32 | 2.58 | 0.0365 | 0.1216 | 0.2464 | 0.0005 | 1.30 |
| 33 | 2.64 | 0.0400 | 0.1316 | 0.2661 | 0.0004 | 1.21 |
| 34 | 2.68 | 0.0359 | 0.1178 | 0.2382 | 0.0001 | 1.35 |
| 35 | 2.73 | 0.0340 | 0.1100 | 0.2221 | 0.0002 | 1.44 |
| 36 | 2.79 | 0.0451 | 0.1477 | 0.2989 | 0.0001 | 1.08 |
| 37 | 2.85 | 0.0360 | 0.1174 | 0.2373 | 0.0003 | 1.35 |
| 38 | 2.91 | 0.0449 | 0.1417 | 0.2855 | 0.0002 | 1.12 |
| 39 | 3.01 | 0.0495 | 0.1560 | 0.3145 | 0.0004 | 1.02 |
| 40 | 3.04 | 0.0429 | 0.1341 | 0.2700 | 0.0004 | 1.18 |
| 41 | 3.07 | 0.0445 | 0.1403 | 0.2826 | 0.0005 | 1.13 |
| 42 | 3.17 | 0.0468 | 0.1462 | 0.2942 | 0.0013 | 1.08 |
| 43 | 3.18 | 0.0648 | 0.2003 | 0.4027 | 0.0004 | 0.793 |
| 44 | 3.24 | 0.0565 | 0.1753 | 0.3525 | 0.0003 | 0.906 |
| 45 | 3.33 | 0.0560 | 0.1717 | 0.3450 | 0.0005 | 0.925 |
| 46 | 3.37 | 0.0607 | 0.1968 | 0.3979 | 0.0007 | 0.806 |
| 47 | 3.41 | 0.0525 | 0.1672 | 0.3375 | 0.0025 | 0.938 |
| 48 | 3.44 | 0.0577 | 0.1778 | 0.3574 | 0.0020 | 0.885 |
| 49 | 3.48 | 0.0540 | 0.1678 | 0.3379 | 0.0006 | 0.945 |
| 50 | 3.51 | 0.0584 | 0.1827 | 0.3679 | 0.0023 | 0.860 |
| 51 | 3.60 | 0.0435 | 0.1337 | 0.2690 | 0.0015 | 1.18 |
| 52 | 3.67 | 0.0597 | 0.1826 | 0.3670 | 0.0028 | 0.858 |
| 53 | 3.74 | 0.0588 | 0.1783 | 0.3581 | 0.0005 | 0.890 |
| 54 | 3.83 | 0.0619 | 0.1868 | 0.3749 | 0.0011 | 0.847 |
| 55 | 3.87 | 0.0735 | 0.2194 | 0.4399 | 0.0018 | 0.720 |
| 56 | 3.91 | 0.0762 | 0.2270 | 0.4549 | 0.0008 | 0.699 |
| 57 | 4.04 | 0.0807 | 0.2404 | 0.4819 | 0.0023 | 0.656 |
| 58 | 4.10 | 0.0678 | 0.2090 | 0.4207 | 0.0045 | 0.745 |
| 59 | 4.18 | 0.0714 | 0.2160 | 0.4339 | 0.0073 | 0.713 |
| 60 | 4.22 | 0.0902 | 0.2670 | 0.5346 | 0.0040 | 0.587 |
| 61 | 4.72 | 0.1128 | 0.3440 | 0.6948 | 0.0003 | 0.462 |
| 62 | 4.75 | 0.1270 | 0.3801 | 0.7652 | 0.0002 | 0.418 |
| 63 | 4.78 | 0.1081 | 0.3222 | 0.6484 | 0.0003 | 0.494 |
| 64 | 4.87 | 0.1029 | 0.3134 | 0.6330 | 0.0003 | 0.507 |
| 65 | 4.90 | 0.1081 | 0.3225 | 0.6484 | 0.0003 | 0.493 |
| 66 | 4.93 | 0.0996 | 0.2960 | 0.5952 | 0.0004 | 0.537 |
| 67 | 5.12 | 0.0782 | 0.2525 | 0.5170 | 0.0006 | 0.629 |
| 68 | 5.29 | 0.0830 | 0.2624 | 0.5358 | 0.0010 | 0.604 |
| 69 | 5.34 | 0.0785 | 0.2446 | 0.4983 | 0.0003 | 0.650 |
| 70 | 5.43 | 0.0636 | 0.1962 | 0.4023 | 0.0002 | 0.810 |
| 71 | 5.55 | 0.0673 | 0.2084 | 0.4278 | 0.0018 | 0.757 |
| 72 | 5.69 | 0.0785 | 0.2765 | 0.5777 | 0.0034 | 0.569 |
| 73 | 6.75 | 0.0932 | 0.2959 | 0.6039 | 0.0000 | 0.538 |
| 74 | 6.89 | 0.1085 | 0.3226 | 0.6517 | 0.0015 | 0.491 |
| 75 | 7.96 | 0.0596 | 0.1729 | 0.3498 | 0.0000 | 0.921 |
| 76 | 7.99 | 0.0568 | 0.1641 | 0.3324 | 0.0000 | 0.970 |
| 77 | 8.00 | 0.0550 | 0.1645 | 0.3349 | 0.0000 | 0.967 |
| 78 | 8.04 | 0.0523 | 0.1560 | 0.3178 | 0.0001 | 1.02 |
| 79 | 8.05 | 0.0511 | 0.1562 | 0.3189 | 0.0005 | 1.02 |
| 80 | 8.12 | 0.0662 | 0.1790 | 0.3588 | 0.0023 | 0.878 |
| 81 | 8.49 | 0.0638 | 0.1656 | 0.3290 | 0.0004 | 0.959 |
| 82 | 8.53 | 0.0549 | 0.1438 | 0.2866 | 0.0004 | 1.10 |
| 83 | 8.53 | 0.0553 | 0.1451 | 0.2896 | 0.0005 | 1.09 |
| 84 | 8.57 | 0.0697 | 0.1772 | 0.3508 | 0.0004 | 0.896 |
| 85 | 9.52 | 0.0339 | 0.0947 | 0.1972 | 0.0004 | 1.67 |
| 86 | 9.55 | 0.0303 | 0.0858 | 0.1802 | 0.0006 | 1.84 |
| 87 | 9.57 | 0.0310 | 0.0877 | 0.1855 | 0.0007 | 1.80 |
| 88 | 9.66 | 0.0300 | 0.0842 | 0.1746 | 0.0009 | 1.87 |
| 89 | 9.83 | 0.0340 | 0.0920 | 0.1852 | 0.0008 | 1.72 |
| 90 | 10.03 | 0.0315 | 0.0865 | 0.1748 | 0.0021 | 1.79 |
| 91 | 10.09 | 0.0280 | 0.0807 | 0.1649 | 0.0012 | 1.94 |
| 92 | 10.14 | 0.0375 | 0.1009 | 0.2041 | 0.0009 | 1.56 |
| 93 | 10.65 | 0.0319 | 0.0879 | 0.1794 | 0.0005 | 1.80 |
| 94 | 10.69 | 0.0279 | 0.0780 | 0.1602 | 0.0005 | 2.03 |
| 95 | 10.74 | 0.0291 | 0.0817 | 0.1677 | 0.0008 | 1.93 |
| 96 | 10.79 | 0.0274 | 0.0773 | 0.1585 | 0.0008 | 2.04 |
| 97 | 11.67 | 0.0330 | 0.1021 | 0.2118 | 0.0002 | 1.56 |
| 98 | 11.70 | 0.0247 | 0.0787 | 0.1648 | 0.0002 | 2.02 |
| 99 | 11.72 | 0.0500 | 0.1324 | 0.2672 | 0.0002 | 1.20 |
| 100 | 11.76 | 0.0291 | 0.0839 | 0.1724 | 0.0002 | 1.89 |
| 101 | 12.22 | 0.0332 | 0.0874 | 0.1759 | 0.0006 | 1.81 |
| 102 | 12.25 | 0.0270 | 0.0744 | 0.1511 | 0.0005 | 2.13 |
| 103 | 12.27 | 0.0283 | 0.0796 | 0.1623 | 0.0002 | 2.00 |
| 104 | 12.30 | 0.0232 | 0.0688 | 0.1420 | 0.0000 | 2.31 |
| 105 | 12.70 | 0.0857 | 0.1877 | 0.3631 | 0.0003 | 0.846 |
| 106 | 12.73 | 0.1715 | 0.3557 | 0.6796 | 0.0005 | 0.447 |
| 107 | 13.22 | 0.0266 | 0.0673 | 0.1362 | 0.0006 | 2.34 |
| 108 | 13.40 | 0.0290 | 0.0720 | 0.1445 | 0.0011 | 2.18 |
| 109 | 14.40 | 0.0091 | 0.0426 | 0.0959 | 0.0000 | 3.74 |
| 110 | 14.47 | 0.0117 | 0.0600 | 0.1367 | 0.0001 | 2.65 |
| 111 | 14.63 | 0.0126 | 0.0368 | 0.0762 | 0.0013 | 4.18 |
| 112 | 14.67 | 0.0128 | 0.0367 | 0.0758 | 0.0010 | 4.21 |
| 113 | 14.73 | 0.0132 | 0.0384 | 0.0801 | 0.0011 | 4.03 |
| 114 | 14.74 | 0.0121 | 0.0361 | 0.0752 | 0.0010 | 4.29 |
| 115 | 15.20 | 0.0131 | 0.0371 | 0.0810 | 0.0008 | 4.20 |
| 116 | 15.22 | 0.0130 | 0.0352 | 0.0768 | 0.0007 | 4.44 |
| 117 | 15.36 | 0.0114 | 0.0322 | 0.0712 | 0.0006 | 4.85 |
| 118 | 15.40 | 0.0109 | 0.0303 | 0.0680 | 0.0005 | 5.16 |
| 119 | 16.41 | 0.0626 | 0.1540 | 0.3110 | 0.0013 | 1.02 |
| 120 | 16.47 | 0.0486 | 0.1279 | 0.2623 | 0.0012 | 1.23 |
| 121 | 16.51 | 0.0349 | 0.0975 | 0.2035 | 0.0000 | 1.63 |
| 122 | 16.89 | 0.0367 | 0.0905 | 0.1839 | 0.0002 | 1.76 |
| 123 | 17.12 | 0.0251 | 0.0688 | 0.1438 | 0.0017 | 2.26 |
| 124 | 17.19 | 0.0311 | 0.0821 | 0.1709 | 0.0015 | 1.90 |
| 125 | 17.39 | 0.0319 | 0.1102 | 0.2411 | 0.0020 | 1.42 |
| 126 | 17.41 | 0.0368 | 0.1167 | 0.2509 | 0.0010 | 1.35 |
| 127 | 17.42 | 0.0280 | 0.1008 | 0.2240 | 0.0011 | 1.56 |
| 128 | 17.49 | 0.0327 | 0.1111 | 0.2427 | 0.0011 | 1.42 |
| 129 | 18.13 | 0.0245 | 0.1072 | 0.2479 | 0.0013 | 1.47 |
| 130 | 18.17 | 0.0263 | 0.1132 | 0.2613 | 0.0028 | 1.37 |
| 131 | 18.21 | 0.0317 | 0.1559 | 0.3598 | 0.0006 | 1.02 |
| 132 | 18.21 | 0.0290 | 0.1251 | 0.2881 | 0.0001 | 1.27 |
| 133 | 19.62 | 0.0832 | 0.2130 | 0.4362 | 0.0000 | 0.747 |
| 134 | 19.72 | 0.0614 | 0.1837 | 0.3860 | 0.0002 | 0.865 |
| 135 | 20.81 | 0.0692 | 0.1593 | 0.3275 | 0.0000 | 0.999 |
| 136 | 20.87 | 0.0667 | 0.1592 | 0.3322 | 0.0000 | 1.000 |
| 137 | 20.88 | 0.0683 | 0.1672 | 0.3523 | 0.0000 | 0.952 |
| 138 | 20.97 | 0.0648 | 0.1533 | 0.3227 | 0.0000 | 1.04 |
| 139 | 23.12 | 0.1304 | 0.2447 | 0.4581 | 0.0000 | 0.650 |
| 140 | 23.14 | 0.2407 | 0.4280 | 0.7824 | 0.0000 | 0.372 |
| 141 | 23.20 | 0.1995 | 0.3562 | 0.6526 | 0.0000 | 0.447 |
| 142 | 23.34 | 0.1762 | 0.3143 | 0.5766 | 0.0000 | 0.506 |
| 143 | 24.22 | 0.0653 | 0.1389 | 0.2649 | 0.0023 | 1.13 |
| 144 | 24.39 | 0.1222 | 0.2368 | 0.4397 | 0.0019 | 0.667 |
| 145 | 26.80 | 0.0939 | 0.2303 | 0.4630 | 0.0000 | 0.691 |
| 146 | 26.83 | 0.0675 | 0.1905 | 0.3938 | 0.0003 | 0.834 |
| 147 | 28.53 | 0.0771 | 0.1589 | 0.3137 | 0.0046 | 0.974 |
| 148 | 28.67 | 0.0751 | 0.1598 | 0.3130 | 0.0034 | 0.976 |
| 149 | 28.68 | 0.0680 | 0.1429 | 0.2805 | 0.0034 | 1.09 |
| 150 | 28.83 | 0.0747 | 0.1556 | 0.3010 | 0.0025 | 1.01 |
| 151 | 30.27 | 0.0709 | 0.1232 | 0.2218 | 0.0013 | 1.28 |
| 152 | 30.30 | 0.0894 | 0.1515 | 0.2699 | 0.0002 | 1.05 |
| 153 | 30.38 | 0.1145 | 0.1823 | 0.3172 | 0.0028 | 0.860 |
| 154 | 30.41 | 0.0828 | 0.1423 | 0.2548 | 0.0067 | 1.07 |
| 155 | 30.79 | 0.0617 | 0.1158 | 0.2100 | 0.0002 | 1.37 |
| 156 | 31.06 | 0.0631 | 0.1222 | 0.2232 | 0.0298 | 1.05 |
| 157 | 32.42 | 0.1532 | 0.1957 | 0.3099 | 0.0000 | 0.813 |
| 158 | 32.99 | 0.0556 | 0.0795 | 0.1328 | 0.0053 | 1.88 |
| 159 | 33.03 | 0.0499 | 0.0776 | 0.1344 | 0.0019 | 2.00 |
| 160 | 33.12 | 0.0574 | 0.0833 | 0.1404 | 0.0155 | 1.61 |
| 161 | 33.18 | 0.0424 | 0.0648 | 0.1117 | 0.0071 | 2.21 |
| 162 | 33.60 | 0.0857 | 0.1344 | 0.2329 | 0.0026 | 1.16 |
| 163 | 33.98 | 0.0415 | 0.0758 | 0.1385 | 0.0012 | 2.07 |
| 164 | 34.05 | 0.0410 | 0.0820 | 0.1551 | 0.0000 | 1.94 |
| 165 | 34.07 | 0.0434 | 0.0754 | 0.1356 | 0.0000 | 2.11 |
| 166 | 34.12 | 0.0428 | 0.0825 | 0.1541 | 0.0009 | 1.91 |
| 167 | 34.57 | 0.0310 | 0.0703 | 0.1378 | 0.0243 | 1.68 |
| 168 | 34.64 | 0.0331 | 0.0717 | 0.1391 | 0.0271 | 1.61 |
| 169 | 37.72 | 0.0690 | 0.1180 | 0.2060 | 0.0000 | 1.35 |
| 170 | 37.91 | 0.0801 | 0.1254 | 0.2113 | 0.0000 | 1.27 |
| 171 | 37.99 | 0.0826 | 0.1275 | 0.2139 | 0.1431 | 0.588 |
| 172 | 38.09 | 0.0646 | 0.1084 | 0.1874 | 0.0313 | 1.14 |
| 173 | 38.21 | 0.0659 | 0.0994 | 0.1650 | 0.0099 | 1.46 |
| 174 | 38.24 | 0.0617 | 0.0905 | 0.1484 | 0.0219 | 1.42 |
| 175 | 38.39 | 0.0605 | 0.0845 | 0.1355 | 0.0074 | 1.73 |
| 176 | 38.40 | 0.0724 | 0.0992 | 0.1575 | 0.0083 | 1.48 |
| 177 | 38.43 | 0.0749 | 0.1000 | 0.1571 | 0.0127 | 1.41 |
| 178 | 38.59 | 0.0763 | 0.0984 | 0.1519 | 0.0098 | 1.47 |
| 179 | 38.67 | 0.0784 | 0.1033 | 0.1612 | 0.0069 | 1.44 |
| 180 | 38.70 | 0.0754 | 0.0959 | 0.1471 | 0.0078 | 1.53 |

Over the whole mesh at 300 K, with the branches numbered by frequency and the means weighted by heat capacity:

| Branch | Mean THz | Heat capacity (kJ/(m³ K)) | Mean speed (km/s) | Mean width (THz) | Particle conductivity (mW/(m K)) |
| --- | --- | --- | --- | --- | --- |
| 1 | 0.77 | 14.5 | 1.273 | 0.0287 | 79.1 |
| 2 | 0.87 | 14.5 | 1.053 | 0.0294 | 67.7 |
| 3 | 1.02 | 14.5 | 0.764 | 0.0346 | 22.3 |
| 4 | 1.09 | 14.7 | 0.552 | 0.0353 | 10.1 |
| 5 | 1.14 | 14.7 | 0.416 | 0.0370 | 5.2 |
| 6 | 1.19 | 14.7 | 0.273 | 0.0390 | 2.3 |
| 7 | 1.22 | 14.7 | 0.248 | 0.0399 | 1.8 |
| 8 | 1.26 | 14.7 | 0.160 | 0.0397 | 0.7 |
| 9 | 1.29 | 14.7 | 0.214 | 0.0409 | 1.2 |
| 10 | 1.33 | 14.7 | 0.252 | 0.0409 | 1.5 |
| 11 | 1.39 | 14.7 | 0.250 | 0.0437 | 1.4 |
| 12 | 1.45 | 14.7 | 0.315 | 0.0445 | 2.2 |
| 13 | 1.50 | 14.7 | 0.305 | 0.0443 | 2.2 |
| 14 | 1.58 | 14.7 | 0.442 | 0.0593 | 3.4 |
| 15 | 1.66 | 14.6 | 0.447 | 0.0678 | 2.9 |
| 16 | 1.71 | 14.6 | 0.396 | 0.0701 | 2.2 |
| 17 | 1.77 | 14.6 | 0.432 | 0.0739 | 2.5 |
| 18 | 1.83 | 14.6 | 0.339 | 0.0783 | 1.5 |
| 19 | 1.88 | 14.6 | 0.330 | 0.0809 | 1.3 |
| 20 | 1.93 | 14.6 | 0.325 | 0.0843 | 1.1 |
| 21 | 1.98 | 14.6 | 0.310 | 0.0847 | 1.0 |
| 22 | 2.04 | 14.6 | 0.294 | 0.0878 | 1.0 |
| 23 | 2.08 | 14.6 | 0.291 | 0.0973 | 0.8 |
| 24 | 2.13 | 14.6 | 0.284 | 0.0968 | 0.8 |
| 25 | 2.18 | 14.6 | 0.289 | 0.0966 | 0.9 |
| 26 | 2.23 | 14.6 | 0.276 | 0.0951 | 0.8 |
| 27 | 2.28 | 14.6 | 0.299 | 0.0986 | 0.9 |
| 28 | 2.33 | 14.6 | 0.307 | 0.1025 | 0.9 |
| 29 | 2.40 | 14.6 | 0.305 | 0.1121 | 0.8 |
| 30 | 2.45 | 14.5 | 0.345 | 0.1159 | 1.2 |
| 31 | 2.51 | 14.5 | 0.323 | 0.1173 | 0.9 |
| 32 | 2.58 | 14.5 | 0.325 | 0.1228 | 0.8 |
| 33 | 2.64 | 14.5 | 0.371 | 0.1238 | 1.1 |
| 34 | 2.71 | 14.5 | 0.293 | 0.1285 | 0.7 |
| 35 | 2.76 | 14.5 | 0.333 | 0.1269 | 0.8 |
| 36 | 2.82 | 14.5 | 0.340 | 0.1303 | 0.8 |
| 37 | 2.88 | 14.5 | 0.344 | 0.1321 | 0.9 |
| 38 | 2.94 | 14.5 | 0.344 | 0.1404 | 0.8 |
| 39 | 2.99 | 14.5 | 0.314 | 0.1455 | 0.7 |
| 40 | 3.05 | 14.4 | 0.286 | 0.1490 | 0.6 |
| 41 | 3.10 | 14.4 | 0.289 | 0.1488 | 0.6 |
| 42 | 3.15 | 14.4 | 0.257 | 0.1562 | 0.4 |
| 43 | 3.20 | 14.4 | 0.273 | 0.1628 | 0.5 |
| 44 | 3.26 | 14.4 | 0.240 | 0.1656 | 0.3 |
| 45 | 3.30 | 14.4 | 0.260 | 0.1684 | 0.4 |
| 46 | 3.35 | 14.4 | 0.264 | 0.1724 | 0.4 |
| 47 | 3.41 | 14.4 | 0.269 | 0.1773 | 0.4 |
| 48 | 3.45 | 14.4 | 0.204 | 0.1855 | 0.2 |
| 49 | 3.50 | 14.4 | 0.280 | 0.1822 | 0.4 |
| 50 | 3.56 | 14.3 | 0.248 | 0.1877 | 0.3 |
| 51 | 3.61 | 14.3 | 0.238 | 0.1813 | 0.3 |
| 52 | 3.68 | 14.3 | 0.336 | 0.1833 | 0.5 |
| 53 | 3.75 | 14.3 | 0.278 | 0.1917 | 0.4 |
| 54 | 3.81 | 14.3 | 0.344 | 0.1928 | 0.6 |
| 55 | 3.86 | 14.3 | 0.354 | 0.2026 | 0.6 |
| 56 | 3.92 | 14.3 | 0.368 | 0.2140 | 0.6 |
| 57 | 4.02 | 14.2 | 0.317 | 0.2048 | 0.5 |
| 58 | 4.10 | 14.2 | 0.353 | 0.2077 | 0.6 |
| 59 | 4.18 | 14.2 | 0.275 | 0.2168 | 0.4 |
| 60 | 4.27 | 14.2 | 0.552 | 0.2199 | 1.3 |
| 61 | 4.58 | 14.1 | 0.462 | 0.3527 | 0.5 |
| 62 | 4.65 | 14.1 | 0.368 | 0.3754 | 0.3 |
| 63 | 4.74 | 14.0 | 0.318 | 0.3462 | 0.3 |
| 64 | 4.83 | 14.0 | 0.213 | 0.3469 | 0.1 |
| 65 | 4.90 | 14.0 | 0.280 | 0.3068 | 0.2 |
| 66 | 4.99 | 14.0 | 0.361 | 0.2933 | 0.4 |
| 67 | 5.09 | 13.9 | 0.312 | 0.2627 | 0.3 |
| 68 | 5.26 | 13.9 | 0.200 | 0.2530 | 0.2 |
| 69 | 5.32 | 13.9 | 0.134 | 0.2689 | 0.1 |
| 70 | 5.40 | 13.9 | 0.106 | 0.2294 | 0.0 |
| 71 | 5.55 | 13.8 | 0.101 | 0.2151 | 0.0 |
| 72 | 5.71 | 13.8 | 0.144 | 0.2637 | 0.1 |
| 73 | 6.80 | 13.4 | 0.129 | 0.3244 | 0.0 |
| 74 | 6.91 | 13.3 | 0.176 | 0.3095 | 0.1 |
| 75 | 7.38 | 13.1 | 2.245 | 0.2263 | 25.8 |
| 76 | 7.43 | 13.1 | 2.149 | 0.2061 | 23.5 |
| 77 | 8.06 | 12.9 | 0.355 | 0.1831 | 0.6 |
| 78 | 8.14 | 12.8 | 0.258 | 0.1749 | 0.3 |
| 79 | 8.25 | 12.8 | 1.131 | 0.1688 | 12.9 |
| 80 | 8.32 | 12.7 | 1.291 | 0.1641 | 13.3 |
| 81 | 8.59 | 12.6 | 0.939 | 0.1351 | 7.0 |
| 82 | 8.67 | 12.6 | 0.984 | 0.1622 | 7.3 |
| 83 | 8.74 | 12.6 | 0.980 | 0.1557 | 6.3 |
| 84 | 8.81 | 12.5 | 0.879 | 0.1540 | 4.5 |
| 85 | 9.62 | 12.1 | 0.677 | 0.0828 | 6.3 |
| 86 | 9.68 | 12.1 | 0.769 | 0.0848 | 7.5 |
| 87 | 9.74 | 12.1 | 0.990 | 0.0852 | 12.3 |
| 88 | 9.81 | 12.0 | 0.854 | 0.0837 | 8.0 |
| 89 | 10.01 | 12.0 | 0.830 | 0.0983 | 13.2 |
| 90 | 10.09 | 11.9 | 0.712 | 0.0921 | 8.6 |
| 91 | 10.19 | 11.9 | 0.542 | 0.1001 | 4.9 |
| 92 | 10.26 | 11.8 | 0.366 | 0.1012 | 1.1 |
| 93 | 10.46 | 11.7 | 0.742 | 0.0841 | 4.9 |
| 94 | 10.57 | 11.7 | 0.806 | 0.0808 | 5.6 |
| 95 | 10.75 | 11.6 | 1.493 | 0.0770 | 38.5 |
| 96 | 10.83 | 11.5 | 1.587 | 0.0779 | 44.6 |
| 97 | 11.31 | 11.3 | 1.769 | 0.0787 | 36.6 |
| 98 | 11.37 | 11.3 | 1.605 | 0.0786 | 31.6 |
| 99 | 11.47 | 11.2 | 1.638 | 0.0977 | 26.6 |
| 100 | 11.53 | 11.2 | 1.639 | 0.0890 | 25.9 |
| 101 | 12.10 | 10.9 | 1.788 | 0.1850 | 23.3 |
| 102 | 12.13 | 10.9 | 1.728 | 0.2372 | 21.3 |
| 103 | 12.51 | 10.7 | 1.364 | 0.2094 | 16.5 |
| 104 | 12.54 | 10.6 | 1.411 | 0.3402 | 19.8 |
| 105 | 12.87 | 10.5 | 1.080 | 0.1083 | 13.0 |
| 106 | 12.89 | 10.5 | 1.056 | 0.1570 | 13.8 |
| 107 | 13.27 | 10.3 | 0.302 | 0.0729 | 0.9 |
| 108 | 13.34 | 10.2 | 0.409 | 0.0757 | 1.4 |
| 109 | 14.59 | 9.5 | 0.799 | 0.0450 | 9.0 |
| 110 | 14.66 | 9.5 | 1.025 | 0.0451 | 15.2 |
| 111 | 14.73 | 9.5 | 0.655 | 0.0386 | 8.2 |
| 112 | 14.81 | 9.4 | 1.096 | 0.0417 | 21.6 |
| 113 | 14.88 | 9.4 | 1.008 | 0.0452 | 16.2 |
| 114 | 14.95 | 9.3 | 1.068 | 0.0452 | 17.8 |
| 115 | 15.14 | 9.2 | 0.734 | 0.0445 | 9.2 |
| 116 | 15.24 | 9.2 | 1.082 | 0.0489 | 17.4 |
| 117 | 15.35 | 9.1 | 1.346 | 0.0539 | 19.5 |
| 118 | 15.55 | 9.0 | 1.531 | 0.0473 | 38.0 |
| 119 | 16.15 | 8.7 | 2.108 | 0.1369 | 22.3 |
| 120 | 16.27 | 8.6 | 1.846 | 0.1120 | 26.3 |
| 121 | 16.61 | 8.4 | 0.935 | 0.1196 | 6.1 |
| 122 | 16.71 | 8.4 | 1.436 | 0.1051 | 13.5 |
| 123 | 17.06 | 8.2 | 1.334 | 0.1089 | 8.6 |
| 124 | 17.10 | 8.2 | 1.347 | 0.1151 | 8.7 |
| 125 | 17.49 | 8.0 | 1.496 | 0.1123 | 10.2 |
| 126 | 17.57 | 7.9 | 1.416 | 0.1107 | 9.4 |
| 127 | 17.67 | 7.9 | 1.114 | 0.1106 | 5.2 |
| 128 | 17.72 | 7.8 | 1.066 | 0.0967 | 5.7 |
| 129 | 18.03 | 7.7 | 0.504 | 0.1174 | 1.1 |
| 130 | 18.08 | 7.7 | 0.477 | 0.1239 | 0.9 |
| 131 | 18.12 | 7.6 | 0.487 | 0.1316 | 1.0 |
| 132 | 18.14 | 7.6 | 0.468 | 0.1394 | 0.9 |
| 133 | 19.77 | 6.8 | 0.580 | 0.2020 | 0.8 |
| 134 | 19.83 | 6.8 | 0.560 | 0.1737 | 0.9 |
| 135 | 20.37 | 6.5 | 1.947 | 0.1535 | 9.9 |
| 136 | 20.46 | 6.5 | 1.913 | 0.1661 | 9.1 |
| 137 | 21.44 | 6.0 | 2.615 | 0.2337 | 10.5 |
| 138 | 21.52 | 6.0 | 2.514 | 0.2261 | 10.5 |
| 139 | 22.61 | 5.5 | 2.451 | 0.3374 | 5.9 |
| 140 | 22.68 | 5.4 | 2.322 | 0.3237 | 5.9 |
| 141 | 23.60 | 5.0 | 1.724 | 0.2733 | 4.2 |
| 142 | 23.71 | 5.0 | 1.676 | 0.3397 | 3.0 |
| 143 | 24.25 | 4.8 | 0.713 | 0.1650 | 1.0 |
| 144 | 24.37 | 4.7 | 0.926 | 0.1934 | 1.6 |
| 145 | 27.06 | 3.7 | 1.559 | 0.1748 | 3.8 |
| 146 | 27.21 | 3.7 | 2.415 | 0.1617 | 11.8 |
| 147 | 28.12 | 3.4 | 2.359 | 0.2292 | 5.1 |
| 148 | 28.47 | 3.3 | 2.709 | 0.2441 | 6.4 |
| 149 | 29.12 | 3.1 | 1.573 | 0.1674 | 2.8 |
| 150 | 29.31 | 3.0 | 1.447 | 0.1854 | 2.2 |
| 151 | 29.95 | 2.9 | 1.378 | 0.1630 | 2.0 |
| 152 | 30.08 | 2.8 | 1.213 | 0.1601 | 1.6 |
| 153 | 30.53 | 2.7 | 0.982 | 0.1386 | 1.2 |
| 154 | 30.65 | 2.7 | 0.957 | 0.1368 | 1.1 |
| 155 | 30.94 | 2.6 | 0.390 | 0.1470 | 0.2 |
| 156 | 31.05 | 2.6 | 0.251 | 0.1629 | 0.1 |
| 157 | 32.75 | 2.2 | 0.922 | 0.1941 | 0.7 |
| 158 | 32.93 | 2.1 | 0.648 | 0.1849 | 0.3 |
| 159 | 33.09 | 2.1 | 0.612 | 0.1881 | 0.3 |
| 160 | 33.20 | 2.1 | 0.813 | 0.1433 | 0.7 |
| 161 | 33.30 | 2.1 | 0.930 | 0.1155 | 1.1 |
| 162 | 33.51 | 2.0 | 1.374 | 0.1192 | 2.1 |
| 163 | 33.77 | 2.0 | 1.020 | 0.0688 | 1.8 |
| 164 | 33.84 | 1.9 | 1.093 | 0.0739 | 2.0 |
| 165 | 34.24 | 1.9 | 0.767 | 0.0918 | 0.8 |
| 166 | 34.30 | 1.9 | 0.814 | 0.0906 | 0.9 |
| 167 | 34.56 | 1.8 | 0.337 | 0.0952 | 0.1 |
| 168 | 34.62 | 1.8 | 0.410 | 0.0882 | 0.2 |
| 169 | 37.78 | 1.3 | 0.206 | 0.1707 | 0.0 |
| 170 | 37.87 | 1.3 | 0.133 | 0.2106 | 0.0 |
| 171 | 38.00 | 1.3 | 0.112 | 0.1941 | 0.0 |
| 172 | 38.07 | 1.2 | 0.123 | 0.1517 | 0.0 |
| 173 | 38.16 | 1.2 | 0.171 | 0.1222 | 0.0 |
| 174 | 38.24 | 1.2 | 0.156 | 0.1356 | 0.0 |
| 175 | 38.35 | 1.2 | 0.249 | 0.1225 | 0.0 |
| 176 | 38.44 | 1.2 | 0.319 | 0.1262 | 0.1 |
| 177 | 38.59 | 1.2 | 0.558 | 0.0990 | 0.3 |
| 178 | 38.74 | 1.2 | 0.784 | 0.0971 | 0.5 |
| 179 | 38.96 | 1.1 | 0.949 | 0.1188 | 0.5 |
| 180 | 39.21 | 1.1 | 1.304 | 0.1274 | 1.0 |

The heat capacity comes to 1.81 MJ/(m³ K), and the last column to 1.14 W/(m K). The mean mode moves at 0.67 km/s and has a width of 0.14 THz, against a mean spacing between branches of 39.65/180 = 0.22 THz. Weighted by the particle conductivity, the median speed is 2.33 km/s, the median lifetime 2.0 ps and the median mean free path 4.8 nm.

#### The conductivity

Conductivities are in W/(m K). x, y and z are the Cartesian axes in which the conventional cell's unit vectors are a = (1.000, 0.000, −0.004), b = (−0.052, 0.999, 0.003), c = (−0.186, −0.271, 0.944).

| T (K) | xx | yy | zz | yz | xz | xy | Mean as particles | Mean between branches | Mean in total | Width ÷ frequency, capped at 100%, mean by heat capacity |
| --- | --- | --- | --- | --- | --- | --- | --- | --- | --- | --- |
| 50 | 2.310 | 2.263 | 1.619 | 0.258 | −0.073 | 0.294 | 2.005 | 0.059 | 2.064 | 0.6% |
| 100 | 1.378 | 1.796 | 0.750 | 0.097 | −0.031 | 0.662 | 1.133 | 0.175 | 1.308 | 1.3% |
| 150 | 1.469 | 2.328 | 0.600 | 0.059 | −0.024 | 1.147 | 1.193 | 0.273 | 1.466 | 1.9% |
| 200 | 1.540 | 2.622 | 0.552 | 0.041 | −0.021 | 1.389 | 1.226 | 0.345 | 1.571 | 2.3% |
| 300 | 1.511 | 2.678 | 0.517 | 0.025 | −0.018 | 1.462 | 1.137 | 0.432 | 1.569 | 3.1% |
| 400 | 1.410 | 2.506 | 0.504 | 0.018 | −0.015 | 1.361 | 0.999 | 0.475 | 1.473 | 3.9% |
| 500 | 1.307 | 2.305 | 0.496 | 0.014 | −0.013 | 1.234 | 0.873 | 0.497 | 1.369 | 4.6% |
| 600 | 1.217 | 2.122 | 0.490 | 0.012 | −0.011 | 1.116 | 0.768 | 0.509 | 1.276 | 5.3% |
| 750 | 1.110 | 1.895 | 0.485 | 0.010 | −0.009 | 0.968 | 0.645 | 0.518 | 1.163 | 6.4% |
| 900 | 1.029 | 1.720 | 0.484 | 0.008 | −0.008 | 0.851 | 0.553 | 0.524 | 1.078 | 7.6% |

At 300 K the principal values are 0.490, 0.547 and 3.67, and the terms between branches give 28% of the mean. From 300 to 600 K the mean goes as T to the power −0.30, where particles with a classical heat capacity would give −1. The value at 50 K hangs on few modes, and is the least sure.

With the heat capacity C, the mean conductivity gives the diffusivity κ/C, which sets how fast a change of temperature spreads, and the effusivity √(κC), which sets how much heat a surface takes up.

| T (K) | κ (W/(m K)) | C (MJ/(m³ K)) | Diffusivity (mm²/s) | Effusivity (W √s/(m² K)) |
| --- | --- | --- | --- | --- |
| 100 | 1.31 | 1.00 | 1.30 | 1150 |
| 300 | 1.57 | 1.81 | 0.865 | 1690 |
| 600 | 1.28 | 2.30 | 0.555 | 1710 |

#### Which phonons carry it

| Frequency (THz) | Particle conductivity at 300 K (mW/(m K)) |
| --- | --- |
| 0.00 to 1.98 | 213.2 |
| 1.98 to 3.96 | 23.7 |
| 3.96 to 5.95 | 5.3 |
| 5.95 to 7.93 | 49.3 |
| 7.93 to 9.91 | 83.8 |
| 9.91 to 11.89 | 244.7 |
| 11.89 to 13.88 | 109.8 |
| 13.88 to 15.86 | 171.2 |
| 15.86 to 17.84 | 116.0 |
| 17.84 to 19.82 | 5.2 |
| 19.82 to 21.81 | 37.8 |
| 21.81 to 23.79 | 20.3 |
| 23.79 to 25.77 | 4.5 |
| 25.77 to 27.75 | 14.2 |
| 27.75 to 29.73 | 18.1 |
| 29.73 to 31.72 | 5.9 |
| 31.72 to 33.70 | 5.5 |
| 33.70 to 35.68 | 5.6 |
| 35.68 to 37.66 | 0.0 |
| 37.66 to 39.65 | 2.5 |

| Mean free path up to (nm) | Share of the particle conductivity |
| --- | --- |
| 0.24 | 0.4% |
| 0.48 | 1.7% |
| 0.96 | 5.3% |
| 1.9 | 16.0% |
| 3.9 | 39.8% |
| 7.7 | 73.8% |
| 15 | 89.9% |
| 31 | 96.9% |

Walls a distance L apart add a rate of about v/L to each mode. This is the mean conductivity with them, taking the terms between branches as unchanged, beside that of an isotopically pure crystal.

| T (K) | Large crystal | L = 10 nm | L = 30 nm | L = 100 nm | L = 1,000 nm | No isotopes |
| --- | --- | --- | --- | --- | --- | --- |
| 100 | 1.31 | 0.586 | 0.812 | 1.04 | 1.27 | 1.32 |
| 300 | 1.57 | 1.18 | 1.38 | 1.50 | 1.56 | 1.58 |
| 600 | 1.28 | 1.12 | 1.21 | 1.25 | 1.27 | 1.28 |

#### Convergence

At 300 K, as means over directions in W/(m K):

| Run | Wave vectors | Range of the constants (Å) | As particles | Between branches | Total |
| --- | --- | --- | --- | --- | --- |
| Main | 60 | 5.69 | 1.137 | 0.432 | 1.569 |
| Coarser mesh | 24 | 5.69 | 0.986 | 0.461 | 1.446 |
| Coarser mesh and shorter range | 24 | 4.67 | 0.970 | 0.468 | 1.438 |

The runs' differences give an error bar on the mean at 300 K. Where the finer mesh gives more, what a mesh misses is taken to go as its spacing.

| Source | Arithmetic | Change (W/(m K)) |
| --- | --- | --- |
| Mesh, carried on to an endless one | (1.569 − 1.446)/(∛(60/24) − 1) | 0.344 |
| Range of the constants | 1.438 − 1.446 | −0.008 |

The root of the sum of their squares is 0.344 W/(m K).

A finite mesh misses the longest sound waves, and relaxation times treat collisions that keep the crystal momentum as if they resisted the flow. Both tend to make the value too low, and leaving out four-phonon scattering and defects makes it too high.

### The polymorph's values

| T (K) | Mean over directions (W/(m K)) | Share from coherence between branches | Spread among orderings |
| --- | --- | --- | --- |
| 100 | 1.26 | 12% | 0.032 |
| 200 | 1.48 | 21% | 0.048 |
| 300 | 1.48 | 27% | 0.046 |
| 600 | 1.23 | 40% | 0.027 |
| 900 | 1.05 | 50% | 0.017 |

At 300 K the mean is 1.5 ± 0.3 W/(m K). That bar is the mean's alone, and covers the mesh and the range of the third-order constants, but those constants weren't tested against DFT for ordering F2-229, ordering F2-895 or ordering F2-1592. It doesn't cover the harmonic supercell's size, four-phonon scattering, the shift of frequencies with temperature or defects, which may matter more.

At 300 K ordering F2-229 conducts 1.41, 2.29 and 0.836 W/(m K) along its conventional axes a, b and c. Half of its particle part comes from mean free paths under 5.0 nm, and grains of 30 nm would bring the average over the orderings down to 1.30 W/(m K).

The error bar is the weighted mean of the orderings' own, which are 0.288 for ordering F2-229, 0.311 for ordering F2-895 and 0.344 for ordering F2-1592. With the force constants interpolated between the supercell's own wave vectors, ordering F2-229 has imaginary modes down to 0.18i THz, which are left out of any sum that meets them. At q = (−1/10, −1/10, 1/10) in the conventional cell's reciprocal axes, interpolation gives 0.18i THz, and a supercell that holds that wave vector gives 0.32 THz. So that mode is an artefact of the interpolation. With the force constants interpolated between the supercell's own wave vectors, ordering F2-895 has imaginary modes down to 0.22i THz, which are left out of any sum that meets them. At q = (−1/9, −1/9, 1/9) in the conventional cell's reciprocal axes, interpolation gives 0.22i THz, and a supercell that holds that wave vector gives 0.35 THz. So that mode is an artefact of the interpolation. With the force constants interpolated between the supercell's own wave vectors, ordering F2-1592 has imaginary modes down to 0.26i THz, which are left out of any sum that meets them. At q = (−1/9, −1/9, 1/9) in the conventional cell's reciprocal axes, interpolation gives 0.26i THz, and a supercell that holds that wave vector gives 0.35 THz. So that mode is an artefact of the interpolation. For K in ordering F2-229 41% of the rms force isn't harmonic at 300 K, so that element's motion is rough from there. For K in ordering F2-895 44% of the rms force isn't harmonic at 300 K, so that element's motion is rough from there. For Tl in ordering F2-1592 41% of the rms force isn't harmonic at 300 K, so that element's motion is rough from there. No separate long-range electric term is added to the phonons, so the splitting of longitudinal from transverse optical modes is missing at Γ and rough near it. The values are for a perfect crystal, and assume that the phase survives at each temperature.



## Inelastic neutron scattering of polymorph F2

The phonons here are calculated in the learned interatomic potential that was used for the structure search.

A neutron that creates a phonon loses that phonon's energy, so the scattering at each momentum transfer Q maps the spectrum. For one mode of angular frequency ω and eigenvector e, the strength is |Σ b·exp(−Q·U·Q/2)·(Q·e)/√m|²·(n + 1)·ħ/(2ω). Σ runs over the primitive cell's N atoms, b is the natural element's coherent scattering length in pymatgen's table, U the atom's mean square displacement, m its mass and n the mode's occupation. The dynamical matrix is taken at Q with the atoms' positions in its phases, so e already holds the phase factor through which the atoms interfere. S(Q, E) is the sum of the strengths in an energy bin, averaged over the directions of Q, and divided by N and by the bin's width. Modes under 0.1 THz are left out.

Polymorph F2 is an ensemble of orderings. This covers ordering F2-229 (P1, 60 atoms), ordering F2-895 (P1, 60 atoms) and ordering F2-1592 (P1, 60 atoms), which stand for 40%, 35% and 22% of its weight at 300 K, each for itself and for any uncalculated orderings that are assigned to it.

### Ordering F2-229

The phonons are the learned potential's, from a supercell of 2940 atoms. In each of 40 shells of Q, 0.25 1/Å thick, 100 vectors were drawn at random. The table gives S(Q, E) in thousandths of fm² per meV and atom, averaged over ranges of Q in 1/Å. Empty rows are skipped. Below the optical modes the scattering comes from few of the vectors, and is the least sure. Warming fills the low modes, but its thermal factor also weakens every one-phonon line, so the warm spectrum can lie under the cold one at high energies.

| Energy (meV) | 20 K, Q 0 to 2 | 20 K, Q 2 to 4 | 20 K, Q 4 to 6 | 20 K, Q 6 to 8 | 20 K, Q 8 to 10 | 300 K, Q 2 to 10 |
| --- | --- | --- | --- | --- | --- | --- |
| 0.0 to 2.6 | 0.8 | 10.9 | 32.3 | 34.3 | 67.6 | 173.5 |
| 2.6 to 5.2 | 5.0 | 38.0 | 128.2 | 197.6 | 319.8 | 451.6 |
| 5.2 to 7.8 | 6.2 | 52.8 | 164.1 | 251.3 | 405.9 | 429.8 |
| 7.8 to 10.3 | 6.3 | 48.7 | 153.3 | 220.5 | 371.5 | 308.5 |
| 10.3 to 12.9 | 6.7 | 43.4 | 136.3 | 190.2 | 321.9 | 220.1 |
| 12.9 to 15.5 | 5.4 | 32.6 | 92.5 | 134.9 | 228.3 | 134.0 |
| 15.5 to 18.1 | 2.8 | 16.7 | 50.0 | 72.2 | 119.5 | 63.2 |
| 18.1 to 20.7 | 2.8 | 22.5 | 54.9 | 86.3 | 129.8 | 63.6 |
| 20.7 to 23.3 | 2.4 | 19.4 | 51.2 | 80.9 | 120.5 | 58.7 |
| 23.3 to 25.9 | 0.4 | 3.6 | 8.8 | 14.9 | 22.0 | 10.4 |
| 25.9 to 28.4 | 0.6 | 4.2 | 12.0 | 20.6 | 29.0 | 11.5 |
| 28.4 to 31.0 | 0.4 | 3.6 | 10.5 | 17.8 | 26.1 | 10.3 |
| 31.0 to 33.6 | 0.4 | 4.7 | 14.4 | 23.6 | 32.0 | 12.3 |
| 33.6 to 36.2 | 1.2 | 10.3 | 28.2 | 47.3 | 69.4 | 23.9 |
| 36.2 to 38.8 | 0.5 | 3.8 | 8.2 | 15.9 | 21.2 | 7.7 |
| 38.8 to 41.4 | 1.7 | 8.6 | 21.0 | 36.7 | 53.7 | 17.0 |
| 41.4 to 44.0 | 1.7 | 9.6 | 24.6 | 44.1 | 62.1 | 20.1 |
| 44.0 to 46.5 | 0.8 | 5.4 | 14.3 | 24.4 | 35.3 | 11.7 |
| 46.5 to 49.1 | 0.4 | 4.0 | 11.6 | 19.0 | 28.9 | 9.5 |
| 49.1 to 51.7 | 0.4 | 3.8 | 10.8 | 16.6 | 26.9 | 8.7 |
| 51.7 to 54.3 | 0.7 | 3.7 | 12.6 | 19.9 | 28.4 | 9.5 |
| 54.3 to 56.9 | 0.6 | 2.6 | 8.0 | 12.9 | 19.5 | 5.9 |
| 56.9 to 59.5 | 0.0 | 0.0 | 0.0 | 0.0 | 0.0 | 0.0 |
| 59.5 to 62.1 | 0.5 | 4.7 | 15.2 | 24.3 | 37.7 | 10.7 |
| 62.1 to 64.6 | 0.4 | 3.3 | 12.3 | 18.4 | 31.2 | 8.5 |
| 64.6 to 67.2 | 0.1 | 0.9 | 3.6 | 5.8 | 8.4 | 2.6 |
| 67.2 to 69.8 | 0.6 | 2.7 | 9.7 | 14.7 | 23.4 | 7.1 |
| 69.8 to 72.4 | 0.5 | 2.9 | 9.1 | 14.4 | 24.0 | 7.1 |
| 72.4 to 75.0 | 0.9 | 4.2 | 14.6 | 22.7 | 37.4 | 11.1 |
| 75.0 to 77.6 | 0.2 | 1.0 | 4.0 | 6.1 | 10.6 | 3.0 |
| 80.2 to 82.8 | 0.4 | 1.4 | 4.4 | 7.4 | 10.1 | 3.2 |
| 82.8 to 85.3 | 0.2 | 1.2 | 3.1 | 5.0 | 7.3 | 2.3 |
| 85.3 to 87.9 | 0.1 | 0.7 | 1.7 | 3.4 | 5.8 | 1.6 |
| 87.9 to 90.5 | 0.1 | 0.7 | 1.6 | 3.2 | 4.8 | 1.4 |
| 90.5 to 93.1 | 0.1 | 0.8 | 1.5 | 3.0 | 4.1 | 1.3 |
| 93.1 to 95.7 | 0.1 | 0.7 | 1.9 | 3.5 | 4.8 | 1.5 |
| 95.7 to 98.3 | 0.1 | 0.8 | 1.7 | 3.6 | 5.2 | 1.5 |
| 98.3 to 100.9 | 0.2 | 1.3 | 3.1 | 6.2 | 7.9 | 2.6 |
| 100.9 to 103.4 | 0.0 | 0.3 | 0.7 | 1.5 | 1.9 | 0.6 |
| 108.6 to 111.2 | 0.1 | 0.3 | 0.7 | 1.9 | 2.0 | 0.7 |
| 111.2 to 113.8 | 0.1 | 1.0 | 2.3 | 4.9 | 5.8 | 2.0 |
| 113.8 to 116.4 | 0.1 | 0.7 | 1.3 | 3.4 | 3.8 | 1.3 |
| 116.4 to 119.0 | 0.1 | 1.0 | 1.7 | 3.8 | 4.6 | 1.6 |
| 119.0 to 121.5 | 0.1 | 1.1 | 1.9 | 4.7 | 5.6 | 1.9 |
| 121.5 to 124.1 | 0.2 | 1.5 | 2.2 | 5.8 | 7.2 | 2.4 |
| 124.1 to 126.7 | 0.3 | 1.4 | 3.2 | 7.1 | 9.6 | 3.0 |
| 126.7 to 129.3 | 0.6 | 1.4 | 4.3 | 8.9 | 11.9 | 3.7 |
| 131.9 to 134.5 | 0.0 | 0.0 | 0.0 | 0.1 | 0.0 | 0.0 |
| 134.5 to 137.1 | 0.3 | 1.8 | 3.7 | 7.7 | 9.7 | 3.0 |
| 137.1 to 139.6 | 0.4 | 2.3 | 4.1 | 9.5 | 11.8 | 3.6 |
| 139.6 to 142.2 | 0.3 | 1.8 | 2.8 | 7.1 | 9.0 | 2.7 |
| 142.2 to 144.8 | 0.2 | 1.4 | 2.5 | 5.7 | 6.9 | 2.2 |
| 155.2 to 157.7 | 0.1 | 2.4 | 2.7 | 8.8 | 8.7 | 3.0 |
| 157.7 to 160.3 | 0.2 | 3.4 | 3.9 | 11.2 | 12.0 | 4.1 |
| 160.3 to 162.9 | 0.1 | 1.4 | 1.7 | 5.3 | 4.9 | 1.8 |
| 162.9 to 165.5 | 0.0 | 0.1 | 0.1 | 0.4 | 0.3 | 0.1 |

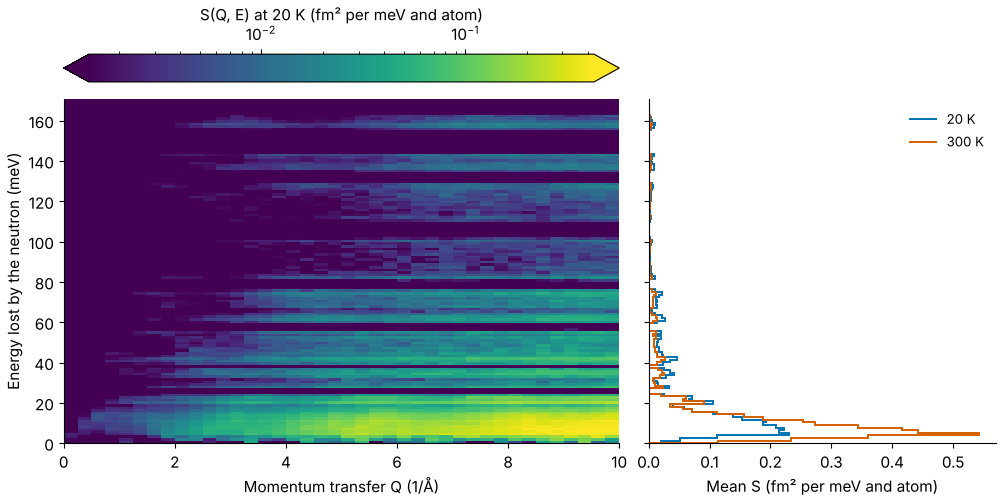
The coherent one-phonon scattering by a powder of ordering F2-229 at 20 K (left, on a logarithmic scale), and its mean over Q from 2 to 10 1/Å at two temperatures (right). The speckle comes from sampling 100 vectors in each shell of Q.

These are the peaks of the mean spectrum at 20 K. A peak is a bin, 1.29 meV wide, that stands over three combined standard errors above the dip between it and any higher one. The search starts after the first bin that lies wholly above 0.1 THz, and at most the ten highest are listed.

| Energy (meV) | THz | S (fm² per meV and atom) | Standard error of S over ten batches of directions |
| --- | --- | --- | --- |
| 4.5 | 1.09 | 0.2300 | ±0.0026 |
| 20.0 | 4.85 | 0.1065 | ±0.0018 |
| 27.8 | 6.72 | 0.0329 | ±0.0008 |
| 34.3 | 8.29 | 0.0420 | ±0.0012 |
| 42.0 | 10.16 | 0.0463 | ±0.0009 |
| 52.4 | 12.66 | 0.0203 | ±0.0002 |
| 55.0 | 13.29 | 0.0212 | ±0.0007 |
| 61.4 | 14.85 | 0.0265 | ±0.0005 |
| 74.3 | 17.98 | 0.0224 | ±0.0008 |
| 82.1 | 19.85 | 0.0103 | ±0.0002 |

### Ordering F2-895

The phonons are the learned potential's, from a supercell of 2940 atoms. In each of 40 shells of Q, 0.25 1/Å thick, 100 vectors were drawn at random. The table gives S(Q, E) in thousandths of fm² per meV and atom, averaged over ranges of Q in 1/Å. Empty rows are skipped. Below the optical modes the scattering comes from few of the vectors, and is the least sure. Warming fills the low modes, but its thermal factor also weakens every one-phonon line, so the warm spectrum can lie under the cold one at high energies.

| Energy (meV) | 20 K, Q 0 to 2 | 20 K, Q 2 to 4 | 20 K, Q 4 to 6 | 20 K, Q 6 to 8 | 20 K, Q 8 to 10 | 300 K, Q 2 to 10 |
| --- | --- | --- | --- | --- | --- | --- |
| 0.0 to 2.6 | 0.9 | 12.8 | 34.4 | 34.5 | 66.4 | 178.8 |
| 2.6 to 5.2 | 5.4 | 40.5 | 134.2 | 218.6 | 335.6 | 466.9 |
| 5.2 to 7.8 | 6.2 | 52.5 | 163.6 | 243.2 | 397.7 | 411.5 |
| 7.8 to 10.3 | 6.1 | 47.6 | 149.7 | 216.0 | 366.0 | 295.1 |
| 10.3 to 12.9 | 6.3 | 40.5 | 125.9 | 176.9 | 304.7 | 201.7 |
| 12.9 to 15.5 | 5.8 | 34.9 | 100.9 | 144.4 | 240.3 | 139.6 |
| 15.5 to 18.1 | 2.7 | 16.2 | 48.1 | 67.6 | 113.6 | 58.6 |
| 18.1 to 20.7 | 2.6 | 21.5 | 54.0 | 83.3 | 125.7 | 60.0 |
| 20.7 to 23.3 | 2.3 | 19.1 | 47.0 | 76.6 | 113.9 | 54.4 |
| 23.3 to 25.9 | 0.7 | 5.5 | 15.2 | 24.9 | 35.5 | 16.8 |
| 25.9 to 28.4 | 0.6 | 4.3 | 13.1 | 21.7 | 30.1 | 11.8 |
| 28.4 to 31.0 | 0.4 | 3.5 | 9.8 | 17.4 | 24.1 | 9.6 |
| 31.0 to 33.6 | 0.4 | 4.4 | 13.1 | 22.1 | 30.4 | 11.3 |
| 33.6 to 36.2 | 1.3 | 10.6 | 29.4 | 48.8 | 71.1 | 24.1 |
| 36.2 to 38.8 | 0.5 | 3.7 | 7.9 | 15.1 | 21.1 | 7.3 |
| 38.8 to 41.4 | 1.7 | 8.6 | 20.9 | 36.3 | 52.8 | 16.5 |
| 41.4 to 44.0 | 1.7 | 9.5 | 24.6 | 43.8 | 61.9 | 19.6 |
| 44.0 to 46.5 | 0.8 | 5.2 | 14.2 | 24.0 | 35.3 | 11.3 |
| 46.5 to 49.1 | 0.5 | 4.2 | 11.9 | 19.4 | 29.7 | 9.5 |
| 49.1 to 51.7 | 0.3 | 3.8 | 10.4 | 16.2 | 25.5 | 8.2 |
| 51.7 to 54.3 | 0.8 | 3.8 | 12.8 | 20.3 | 29.5 | 9.5 |
| 54.3 to 56.9 | 0.6 | 2.7 | 8.0 | 13.2 | 19.6 | 5.8 |
| 56.9 to 59.5 | 0.0 | 0.0 | 0.0 | 0.0 | 0.0 | 0.0 |
| 59.5 to 62.0 | 0.5 | 4.6 | 14.7 | 23.7 | 36.5 | 10.1 |
| 62.0 to 64.6 | 0.4 | 3.5 | 12.8 | 18.8 | 32.0 | 8.5 |
| 64.6 to 67.2 | 0.1 | 0.9 | 3.6 | 5.7 | 8.6 | 2.6 |
| 67.2 to 69.8 | 0.6 | 2.7 | 9.7 | 14.8 | 23.3 | 6.9 |
| 69.8 to 72.4 | 0.5 | 2.9 | 9.1 | 14.3 | 23.3 | 6.8 |
| 72.4 to 75.0 | 0.9 | 4.1 | 14.3 | 22.1 | 37.3 | 10.6 |
| 75.0 to 77.6 | 0.2 | 1.1 | 4.3 | 6.6 | 11.2 | 3.1 |
| 80.1 to 82.7 | 0.4 | 1.4 | 4.3 | 7.4 | 10.2 | 3.1 |
| 82.7 to 85.3 | 0.2 | 1.2 | 3.2 | 5.0 | 7.1 | 2.2 |
| 85.3 to 87.9 | 0.1 | 0.7 | 1.7 | 3.5 | 5.9 | 1.5 |
| 87.9 to 90.5 | 0.1 | 0.7 | 1.5 | 3.1 | 4.7 | 1.3 |
| 90.5 to 93.1 | 0.1 | 0.8 | 1.4 | 3.0 | 4.1 | 1.3 |
| 93.1 to 95.7 | 0.1 | 0.7 | 1.8 | 3.4 | 4.6 | 1.4 |
| 95.7 to 98.2 | 0.1 | 0.9 | 1.7 | 3.6 | 5.3 | 1.6 |
| 98.2 to 100.8 | 0.2 | 1.3 | 3.0 | 6.0 | 7.5 | 2.5 |
| 100.8 to 103.4 | 0.0 | 0.3 | 0.8 | 1.7 | 2.3 | 0.7 |
| 108.6 to 111.2 | 0.1 | 0.3 | 0.7 | 1.9 | 1.9 | 0.7 |
| 111.2 to 113.8 | 0.1 | 1.0 | 2.3 | 4.9 | 5.8 | 2.0 |
| 113.8 to 116.3 | 0.1 | 0.8 | 1.4 | 3.5 | 3.9 | 1.3 |
| 116.3 to 118.9 | 0.1 | 0.9 | 1.5 | 3.5 | 4.6 | 1.5 |
| 118.9 to 121.5 | 0.1 | 1.2 | 2.1 | 5.1 | 6.2 | 2.0 |
| 121.5 to 124.1 | 0.2 | 1.4 | 2.0 | 5.3 | 6.3 | 2.1 |
| 124.1 to 126.7 | 0.2 | 1.3 | 3.0 | 6.7 | 9.1 | 2.8 |
| 126.7 to 129.3 | 0.6 | 1.5 | 4.5 | 9.5 | 12.5 | 3.8 |
| 131.9 to 134.4 | 0.0 | 0.0 | 0.0 | 0.0 | 0.0 | 0.0 |
| 134.4 to 137.0 | 0.3 | 1.9 | 3.7 | 7.8 | 9.8 | 2.9 |
| 137.0 to 139.6 | 0.4 | 2.2 | 3.9 | 9.0 | 11.2 | 3.4 |
| 139.6 to 142.2 | 0.3 | 1.7 | 2.9 | 7.1 | 9.3 | 2.7 |
| 142.2 to 144.8 | 0.3 | 1.5 | 2.6 | 6.0 | 7.1 | 2.2 |
| 155.1 to 157.7 | 0.1 | 2.5 | 2.9 | 9.2 | 8.9 | 3.0 |
| 157.7 to 160.3 | 0.2 | 3.3 | 3.6 | 10.7 | 11.6 | 3.8 |
| 160.3 to 162.9 | 0.1 | 1.4 | 1.8 | 5.3 | 4.9 | 1.8 |
| 162.9 to 165.5 | 0.0 | 0.1 | 0.2 | 0.5 | 0.5 | 0.2 |

These are the peaks of the mean spectrum at 20 K. A peak is a bin, 1.29 meV wide, that stands over three combined standard errors above the dip between it and any higher one. The search starts after the first bin that lies wholly above 0.1 THz, and at most the ten highest are listed.

| Energy (meV) | THz | S (fm² per meV and atom) | Standard error of S over ten batches of directions |
| --- | --- | --- | --- |
| 4.5 | 1.09 | 0.2513 | ±0.0034 |
| 7.1 | 1.72 | 0.2319 | ±0.0025 |
| 20.0 | 4.84 | 0.0991 | ±0.0019 |
| 27.8 | 6.72 | 0.0347 | ±0.0009 |
| 34.3 | 8.28 | 0.0459 | ±0.0014 |
| 42.0 | 10.16 | 0.0453 | ±0.0010 |
| 52.4 | 12.66 | 0.0215 | ±0.0002 |
| 54.9 | 13.28 | 0.0215 | ±0.0008 |
| 61.4 | 14.85 | 0.0260 | ±0.0005 |
| 74.3 | 17.97 | 0.0217 | ±0.0006 |

### Ordering F2-1592

The phonons are the learned potential's, from a supercell of 2940 atoms. In each of 40 shells of Q, 0.25 1/Å thick, 100 vectors were drawn at random. The table gives S(Q, E) in thousandths of fm² per meV and atom, averaged over ranges of Q in 1/Å. Empty rows are skipped. Below the optical modes the scattering comes from few of the vectors, and is the least sure. Warming fills the low modes, but its thermal factor also weakens every one-phonon line, so the warm spectrum can lie under the cold one at high energies.

| Energy (meV) | 20 K, Q 0 to 2 | 20 K, Q 2 to 4 | 20 K, Q 4 to 6 | 20 K, Q 6 to 8 | 20 K, Q 8 to 10 | 300 K, Q 2 to 10 |
| --- | --- | --- | --- | --- | --- | --- |
| 0.0 to 2.6 | 1.0 | 13.0 | 34.5 | 40.3 | 69.1 | 184.0 |
| 2.6 to 5.2 | 5.1 | 39.7 | 133.8 | 211.4 | 325.9 | 459.4 |
| 5.2 to 7.8 | 6.2 | 50.4 | 158.0 | 238.2 | 392.5 | 399.4 |
| 7.8 to 10.3 | 6.7 | 53.9 | 165.9 | 236.8 | 413.8 | 326.2 |
| 10.3 to 12.9 | 6.3 | 38.4 | 121.4 | 169.2 | 286.6 | 191.4 |
| 12.9 to 15.5 | 5.4 | 32.3 | 93.5 | 135.1 | 222.9 | 130.1 |
| 15.5 to 18.1 | 2.9 | 17.5 | 51.9 | 73.5 | 121.2 | 62.8 |
| 18.1 to 20.7 | 2.8 | 23.2 | 56.8 | 88.3 | 131.8 | 63.0 |
| 20.7 to 23.3 | 2.4 | 19.6 | 50.3 | 82.7 | 122.1 | 57.5 |
| 23.3 to 25.8 | 0.4 | 3.7 | 9.3 | 15.1 | 22.2 | 10.5 |
| 25.8 to 28.4 | 0.4 | 2.4 | 7.9 | 13.0 | 17.4 | 6.9 |
| 28.4 to 31.0 | 0.6 | 5.4 | 15.1 | 25.3 | 37.2 | 14.2 |
| 31.0 to 33.6 | 0.4 | 4.5 | 13.3 | 22.3 | 30.3 | 11.3 |
| 33.6 to 36.2 | 1.3 | 10.7 | 29.8 | 49.9 | 72.2 | 24.2 |
| 36.2 to 38.8 | 0.5 | 3.5 | 7.6 | 14.9 | 20.0 | 7.0 |
| 38.8 to 41.3 | 1.6 | 8.6 | 21.0 | 35.9 | 52.6 | 16.3 |
| 41.3 to 43.9 | 1.7 | 9.6 | 24.7 | 43.3 | 62.4 | 19.4 |
| 43.9 to 46.5 | 0.8 | 5.1 | 14.2 | 23.6 | 34.0 | 11.0 |
| 46.5 to 49.1 | 0.5 | 4.3 | 11.7 | 20.4 | 30.4 | 9.6 |
| 49.1 to 51.7 | 0.4 | 3.7 | 10.4 | 16.1 | 25.4 | 8.1 |
| 51.7 to 54.3 | 0.8 | 3.7 | 12.7 | 20.2 | 29.7 | 9.4 |
| 54.3 to 56.8 | 0.6 | 2.7 | 8.1 | 13.4 | 19.9 | 5.8 |
| 59.4 to 62.0 | 0.5 | 4.6 | 14.8 | 23.8 | 36.7 | 10.2 |
| 62.0 to 64.6 | 0.4 | 3.4 | 12.5 | 18.8 | 31.3 | 8.3 |
| 64.6 to 67.2 | 0.1 | 0.9 | 3.8 | 5.9 | 8.8 | 2.6 |
| 67.2 to 69.8 | 0.6 | 2.7 | 9.8 | 14.8 | 23.1 | 6.9 |
| 69.8 to 72.3 | 0.5 | 2.9 | 8.8 | 14.0 | 23.1 | 6.6 |
| 72.3 to 74.9 | 0.9 | 4.2 | 14.4 | 22.1 | 37.1 | 10.6 |
| 74.9 to 77.5 | 0.2 | 1.1 | 4.6 | 6.9 | 11.8 | 3.3 |
| 80.1 to 82.7 | 0.4 | 1.4 | 4.3 | 7.5 | 10.1 | 3.1 |
| 82.7 to 85.3 | 0.2 | 1.1 | 3.0 | 4.8 | 6.8 | 2.1 |
| 85.3 to 87.8 | 0.1 | 0.7 | 1.7 | 3.4 | 6.1 | 1.5 |
| 87.8 to 90.4 | 0.1 | 0.7 | 1.5 | 3.2 | 4.5 | 1.3 |
| 90.4 to 93.0 | 0.1 | 0.8 | 1.5 | 2.9 | 4.1 | 1.3 |
| 93.0 to 95.6 | 0.1 | 0.7 | 1.8 | 3.5 | 4.8 | 1.5 |
| 95.6 to 98.2 | 0.1 | 0.8 | 1.6 | 3.5 | 4.9 | 1.5 |
| 98.2 to 100.8 | 0.2 | 1.3 | 3.0 | 5.6 | 7.3 | 2.4 |
| 100.8 to 103.3 | 0.1 | 0.4 | 1.1 | 2.2 | 2.8 | 0.9 |
| 108.5 to 111.1 | 0.1 | 0.3 | 0.5 | 1.7 | 1.4 | 0.5 |
| 111.1 to 113.7 | 0.2 | 1.0 | 2.4 | 5.1 | 6.2 | 2.0 |
| 113.7 to 116.3 | 0.1 | 0.8 | 1.3 | 3.4 | 3.7 | 1.3 |
| 116.3 to 118.9 | 0.1 | 1.0 | 1.6 | 3.4 | 4.5 | 1.5 |
| 118.9 to 121.4 | 0.1 | 1.2 | 2.1 | 5.2 | 6.2 | 2.1 |
| 121.4 to 124.0 | 0.2 | 1.3 | 1.8 | 4.9 | 5.8 | 2.0 |
| 124.0 to 126.6 | 0.2 | 1.4 | 3.1 | 7.0 | 9.4 | 2.9 |
| 126.6 to 129.2 | 0.6 | 1.6 | 4.7 | 9.7 | 13.0 | 3.9 |
| 131.8 to 134.4 | 0.0 | 0.0 | 0.0 | 0.0 | 0.0 | 0.0 |
| 134.4 to 136.9 | 0.3 | 1.8 | 3.5 | 7.2 | 9.2 | 2.8 |
| 136.9 to 139.5 | 0.4 | 2.2 | 4.1 | 9.4 | 11.6 | 3.5 |
| 139.5 to 142.1 | 0.3 | 1.7 | 2.8 | 7.0 | 9.0 | 2.6 |
| 142.1 to 144.7 | 0.3 | 1.6 | 2.7 | 6.3 | 7.5 | 2.3 |
| 155.0 to 157.6 | 0.1 | 2.5 | 2.9 | 9.1 | 8.7 | 3.0 |
| 157.6 to 160.2 | 0.2 | 3.4 | 3.7 | 10.9 | 11.9 | 3.9 |
| 160.2 to 162.8 | 0.1 | 1.4 | 1.7 | 5.2 | 4.7 | 1.7 |
| 162.8 to 165.4 | 0.0 | 0.1 | 0.2 | 0.5 | 0.4 | 0.2 |

These are the peaks of the mean spectrum at 20 K. A peak is a bin, 1.29 meV wide, that stands over three combined standard errors above the dip between it and any higher one. The search starts after the first bin that lies wholly above 0.1 THz, and at most the ten highest are listed.

| Energy (meV) | THz | S (fm² per meV and atom) | Standard error of S over ten batches of directions |
| --- | --- | --- | --- |
| 4.5 | 1.09 | 0.2448 | ±0.0039 |
| 8.4 | 2.03 | 0.2438 | ±0.0022 |
| 20.0 | 4.84 | 0.1000 | ±0.0020 |
| 29.1 | 7.03 | 0.0307 | ±0.0012 |
| 34.2 | 8.28 | 0.0454 | ±0.0013 |
| 42.0 | 10.15 | 0.0451 | ±0.0011 |
| 52.3 | 12.65 | 0.0210 | ±0.0003 |
| 54.9 | 13.28 | 0.0215 | ±0.0008 |
| 61.4 | 14.84 | 0.0257 | ±0.0004 |
| 74.3 | 17.96 | 0.0217 | ±0.0007 |

### Limits

As a test, six supercells were drawn from the harmonic phonons' own distribution of displacements, with zero-point motion. This is the rms force that the harmonic constants miss in them, as a share of the whole, at the first of 100, 300 and 600 K where it passes 40%. The test's supercell is smaller than the phonons', and has harmonic constants of its own. A large share need not shift an element's mean frequency much.

| T (K) | All atoms of ordering F2-229 | P | Rb | K | O | Tl |
| --- | --- | --- | --- | --- | --- | --- |
| 300 | 23% | 20% | 37% | 41% | 24% | 39% |

| T (K) | All atoms of ordering F2-895 | P | Rb | Tl | K | O |
| --- | --- | --- | --- | --- | --- | --- |
| 300 | 24% | 22% | 34% | 42% | 44% | 26% |

| T (K) | All atoms of ordering F2-1592 | P | Rb | Tl | K | O |
| --- | --- | --- | --- | --- | --- | --- |
| 300 | 23% | 21% | 37% | 41% | 40% | 25% |

The bars cover the sampling alone. Incoherent scattering, absorption, scattering by several phonons and the modes' widths are left out, as is which Q and E an instrument can reach. With the force constants interpolated between the supercell's own wave vectors, ordering F2-229 has imaginary modes down to 0.18i THz, which are left out of any sum that meets them. At q = (−1/10, −1/10, 1/10) in the conventional cell's reciprocal axes, interpolation gives 0.18i THz, and a supercell that holds that wave vector gives 0.32 THz. So that mode is an artefact of the interpolation. With the force constants interpolated between the supercell's own wave vectors, ordering F2-895 has imaginary modes down to 0.22i THz, which are left out of any sum that meets them. At q = (−1/9, −1/9, 1/9) in the conventional cell's reciprocal axes, interpolation gives 0.22i THz, and a supercell that holds that wave vector gives 0.35 THz. So that mode is an artefact of the interpolation. With the force constants interpolated between the supercell's own wave vectors, ordering F2-1592 has imaginary modes down to 0.26i THz, which are left out of any sum that meets them. At q = (−1/9, −1/9, 1/9) in the conventional cell's reciprocal axes, interpolation gives 0.26i THz, and a supercell that holds that wave vector gives 0.35 THz. So that mode is an artefact of the interpolation. For K in ordering F2-229 41% of the rms force isn't harmonic at 300 K, so that element's motion is rough from there. For K in ordering F2-895 44% of the rms force isn't harmonic at 300 K, so that element's motion is rough from there. For Tl in ordering F2-1592 41% of the rms force isn't harmonic at 300 K, so that element's motion is rough from there. No separate long-range electric term is added to the phonons, so the splitting of longitudinal from transverse optical modes is missing at Γ and rough near it.

## Powder patterns and thermal motion of polymorph F2

DFT here is VASP in r²SCAN+rVV10.

The phonons here are calculated in the learned interatomic potential that was used for the structure search.

A powder pattern is how a laboratory would recognise the phase. The lines' places follow from the cell by Bragg's law, λ = 2d sin θ, and their strengths from the structure factor F = Σ f·exp(−2π² g·U·g)·exp(2πi g·r), summed over the atoms. Here g is the reciprocal vector of length 1/d, r an atom's place, U its tensor of mean square displacements, and f its scattering strength. For X-rays f starts at the atomic number and falls with sin θ/λ, and for neutrons it's a fixed length, which doesn't grow with the atomic number. Both come from standard tables for neutral, natural atoms. The wavelength is set to λ = 1.5406 Å (copper Kα₁) throughout.

Polymorph F2 is an ensemble of orderings. Patterns were simulated for ordering F2-229 (P1, 60 atoms), ordering F2-895 (P1, 60 atoms) and ordering F2-1592 (P1, 60 atoms), which stand for 40%, 35% and 22% of its weight at 300 K, each for itself and for any uncalculated orderings that are assigned to it. The drawn pattern is their sum with those weights. Each is a periodic ordering, so disorder within a crystal isn't included.

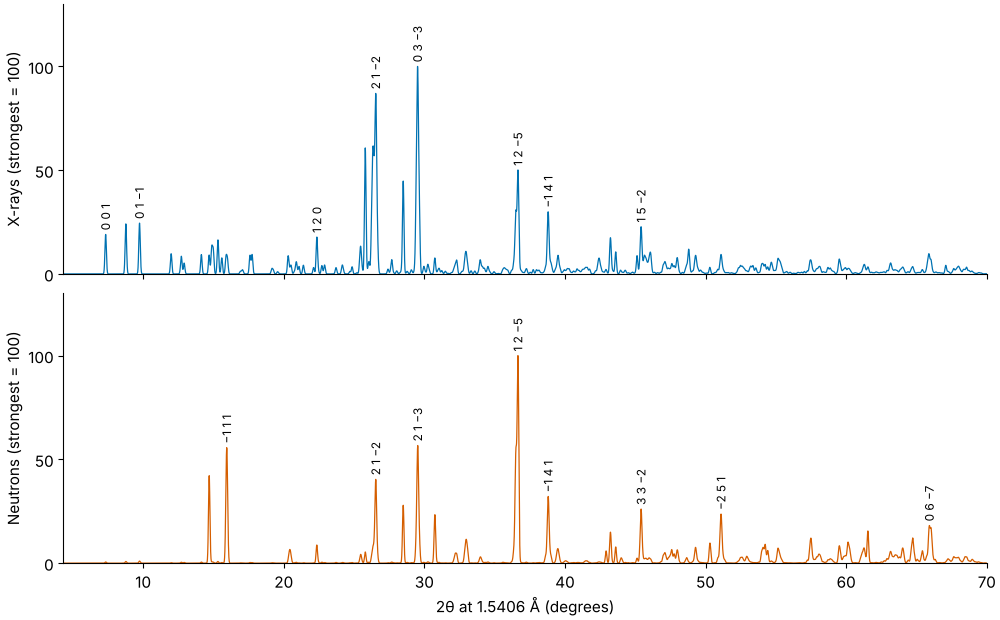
The calculated powder pattern of ordering F2-229, ordering F2-895 and ordering F2-1592, added by their weights as separate crystallites, for X-rays (top) and neutrons (bottom). Lines are given a full width of 0.12°, and some strong peaks are labelled, in the conventional cell of ordering F2-229, by the reflection that adds the most at their top.

### Ordering F2-229

DFT's static cell, in P1, has a = 7.464, b = 10.410 and c = 12.675 Å, with α = 105.4°, β = 100.5° and γ = 92.6°. The thermal strain comes from the learned potential's phonons in twelve strained cells. To first order it is the elastic compliance times Σ E·γ/V, where E is a mode's energy with its zero-point part, γ its Grüneisen tensor and V the volume. At 300 K that gives 1.04%, 0.86% and 0.73% along a, b and c. The cell then has a = 7.541, b = 10.499 and c = 12.767 Å, with α = 105.5°, β = 100.6° and γ = 92.7°, which is 2.6% larger in volume. The fractional coordinates are left as DFT's.

#### Thermal motion

An atom of mass m has U = Σ E·e·e*/(m·ω²), averaged over the mesh's wave vectors and summed over the branches, where E is a mode's energy with its zero-point part and e the atom's part of its eigenvector. These come from the learned potential's harmonic phonons, on a mesh of 8×6×6. A finite mesh misses a little of the longest waves' motion. At 300 K the distinct sites have the following, in Å², with B = 8π²U for the mean.

| Element and Wyckoff letter | x | y | z | Least U | Middle | Greatest | Mean U | B |
| --- | --- | --- | --- | --- | --- | --- | --- | --- |
| P a | 0.3402 | 0.4913 | 0.5706 | 0.0093 | 0.0111 | 0.0164 | 0.0123 | 0.97 |
| P a | 0.3273 | 0.6667 | 0.4271 | 0.0100 | 0.0102 | 0.0164 | 0.0122 | 0.96 |
| P a | 0.4652 | 0.1135 | 0.9325 | 0.0100 | 0.0113 | 0.0146 | 0.0120 | 0.95 |
| P a | 0.5506 | 0.3863 | 0.0770 | 0.0098 | 0.0107 | 0.0150 | 0.0118 | 0.94 |
| Rb a | 0.2275 | 0.9157 | 0.6591 | 0.0165 | 0.0189 | 0.0210 | 0.0188 | 1.48 |
| K a | 0.8705 | 0.6807 | 0.3376 | 0.0180 | 0.0200 | 0.0229 | 0.0203 | 1.60 |
| K a | 0.5234 | 0.7101 | 0.8387 | 0.0177 | 0.0223 | 0.0232 | 0.0211 | 1.66 |
| K a | 0.0469 | 0.3568 | 0.1575 | 0.0185 | 0.0199 | 0.0228 | 0.0204 | 1.61 |
| O a | 0.6972 | 0.4490 | 0.1770 | 0.0101 | 0.0209 | 0.0317 | 0.0209 | 1.65 |
| O a | 0.4387 | 0.1575 | 0.8288 | 0.0105 | 0.0198 | 0.0294 | 0.0199 | 1.57 |
| O a | 0.2890 | 0.5506 | 0.3252 | 0.0104 | 0.0195 | 0.0352 | 0.0217 | 1.71 |
| O a | 0.2778 | 0.5017 | 0.6772 | 0.0098 | 0.0241 | 0.0350 | 0.0230 | 1.81 |
| O a | 0.2665 | 0.1044 | 0.9644 | 0.0107 | 0.0149 | 0.0182 | 0.0146 | 1.15 |
| O a | 0.5814 | 0.2290 | 0.0379 | 0.0108 | 0.0132 | 0.0166 | 0.0135 | 1.07 |
| O a | 0.2193 | 0.3735 | 0.4693 | 0.0106 | 0.0153 | 0.0166 | 0.0142 | 1.12 |
| O a | 0.2852 | 0.6236 | 0.5343 | 0.0104 | 0.0140 | 0.0163 | 0.0136 | 1.07 |
| O a | 0.9163 | 0.4743 | 0.4320 | 0.0106 | 0.0214 | 0.0279 | 0.0200 | 1.58 |
| O a | 0.5535 | 0.9884 | 0.9355 | 0.0115 | 0.0228 | 0.0264 | 0.0202 | 1.60 |
| O a | 0.6743 | 0.7401 | 0.0597 | 0.0114 | 0.0226 | 0.0249 | 0.0196 | 1.55 |
| O a | 0.5335 | 0.4673 | 0.5638 | 0.0113 | 0.0222 | 0.0277 | 0.0204 | 1.61 |
| P a | 0.9921 | 0.1692 | 0.5720 | 0.0097 | 0.0108 | 0.0158 | 0.0121 | 0.96 |
| P a | 0.0006 | 0.3464 | 0.4272 | 0.0102 | 0.0107 | 0.0158 | 0.0122 | 0.96 |
| P a | 0.1200 | 0.7814 | 0.9274 | 0.0098 | 0.0118 | 0.0159 | 0.0125 | 0.98 |
| P a | 0.2098 | 0.0563 | 0.0662 | 0.0102 | 0.0118 | 0.0175 | 0.0132 | 1.04 |
| Tl a | 0.8964 | 0.5807 | 0.6605 | 0.0196 | 0.0196 | 0.0226 | 0.0206 | 1.63 |
| Tl a | 0.5437 | 0.3467 | 0.3409 | 0.0193 | 0.0205 | 0.0251 | 0.0216 | 1.71 |
| Rb a | 0.1923 | 0.3765 | 0.8418 | 0.0169 | 0.0181 | 0.0196 | 0.0182 | 1.44 |
| Tl a | 0.7103 | 0.0237 | 0.1619 | 0.0184 | 0.0216 | 0.0257 | 0.0219 | 1.73 |
| O a | 0.3451 | 0.1152 | 0.1722 | 0.0110 | 0.0218 | 0.0427 | 0.0251 | 1.98 |
| O a | 0.0887 | 0.8284 | 0.8250 | 0.0102 | 0.0223 | 0.0349 | 0.0225 | 1.77 |
| O a | 0.9689 | 0.2369 | 0.3211 | 0.0112 | 0.0238 | 0.0304 | 0.0218 | 1.72 |
| O a | 0.9112 | 0.1849 | 0.6729 | 0.0111 | 0.0206 | 0.0336 | 0.0218 | 1.72 |
| O a | 0.9231 | 0.7701 | 0.9618 | 0.0108 | 0.0141 | 0.0180 | 0.0143 | 1.13 |
| O a | 0.2353 | 0.8987 | 0.0322 | 0.0110 | 0.0146 | 0.0184 | 0.0147 | 1.16 |
| O a | 0.8849 | 0.0429 | 0.4716 | 0.0106 | 0.0144 | 0.0180 | 0.0143 | 1.13 |
| O a | 0.9376 | 0.2950 | 0.5255 | 0.0106 | 0.0145 | 0.0188 | 0.0146 | 1.15 |
| O a | 0.5688 | 0.1251 | 0.4387 | 0.0124 | 0.0198 | 0.0293 | 0.0205 | 1.62 |
| O a | 0.2142 | 0.6594 | 0.9291 | 0.0122 | 0.0221 | 0.0279 | 0.0207 | 1.64 |
| O a | 0.3548 | 0.4023 | 0.0797 | 0.0112 | 0.0202 | 0.0272 | 0.0196 | 1.54 |
| O a | 0.1898 | 0.1524 | 0.5777 | 0.0110 | 0.0191 | 0.0307 | 0.0203 | 1.60 |
| P a | 0.6669 | 0.8138 | 0.5668 | 0.0099 | 0.0109 | 0.0157 | 0.0122 | 0.96 |
| P a | 0.6658 | 0.0031 | 0.4353 | 0.0097 | 0.0112 | 0.0162 | 0.0124 | 0.98 |
| P a | 0.7789 | 0.4452 | 0.9306 | 0.0097 | 0.0120 | 0.0151 | 0.0122 | 0.97 |
| P a | 0.8720 | 0.7219 | 0.0651 | 0.0099 | 0.0114 | 0.0148 | 0.0120 | 0.95 |
| K a | 0.5548 | 0.2502 | 0.6603 | 0.0200 | 0.0204 | 0.0238 | 0.0214 | 1.69 |
| Rb a | 0.1954 | 0.0181 | 0.3396 | 0.0176 | 0.0183 | 0.0194 | 0.0184 | 1.46 |
| Tl a | 0.8498 | 0.0442 | 0.8367 | 0.0196 | 0.0209 | 0.0238 | 0.0215 | 1.69 |
| Rb a | 0.3763 | 0.6939 | 0.1624 | 0.0175 | 0.0183 | 0.0196 | 0.0185 | 1.46 |
| O a | 0.0079 | 0.7837 | 0.1703 | 0.0105 | 0.0218 | 0.0288 | 0.0204 | 1.61 |
| O a | 0.7332 | 0.4858 | 0.8257 | 0.0103 | 0.0232 | 0.0331 | 0.0222 | 1.75 |
| O a | 0.6369 | 0.8892 | 0.3320 | 0.0105 | 0.0200 | 0.0351 | 0.0219 | 1.73 |
| O a | 0.5974 | 0.8154 | 0.6698 | 0.0105 | 0.0196 | 0.0304 | 0.0202 | 1.59 |
| O a | 0.5878 | 0.4368 | 0.9723 | 0.0105 | 0.0133 | 0.0173 | 0.0137 | 1.08 |
| O a | 0.9020 | 0.5650 | 0.0305 | 0.0108 | 0.0144 | 0.0185 | 0.0146 | 1.15 |
| O a | 0.5472 | 0.7010 | 0.4600 | 0.0107 | 0.0142 | 0.0173 | 0.0141 | 1.11 |
| O a | 0.6181 | 0.9520 | 0.5383 | 0.0110 | 0.0144 | 0.0180 | 0.0145 | 1.14 |
| O a | 0.2353 | 0.7902 | 0.4268 | 0.0114 | 0.0217 | 0.0282 | 0.0205 | 1.61 |
| O a | 0.8761 | 0.3247 | 0.9349 | 0.0124 | 0.0201 | 0.0273 | 0.0199 | 1.57 |
| O a | 0.0128 | 0.0785 | 0.0598 | 0.0124 | 0.0224 | 0.0322 | 0.0224 | 1.77 |
| O a | 0.8611 | 0.7928 | 0.5611 | 0.0115 | 0.0225 | 0.0266 | 0.0202 | 1.60 |

| T (K) | Mean U of P | Mean U of Rb | Mean U of K | Mean U of O | Mean U of Tl |
| --- | --- | --- | --- | --- | --- |
| 0 | 0.0022 | 0.0027 | 0.0041 | 0.0043 | 0.0019 |
| 100 | 0.0047 | 0.0066 | 0.0078 | 0.0077 | 0.0073 |
| 200 | 0.0084 | 0.0124 | 0.0141 | 0.0131 | 0.0143 |
| 300 | 0.0123 | 0.0185 | 0.0208 | 0.0188 | 0.0214 |
| 400 | 0.0161 | 0.0245 | 0.0275 | 0.0246 | 0.0285 |
| 600 | 0.0240 | 0.0367 | 0.0411 | 0.0365 | 0.0427 |
| 900 | 0.0358 | 0.0550 | 0.0614 | 0.0543 | 0.0640 |

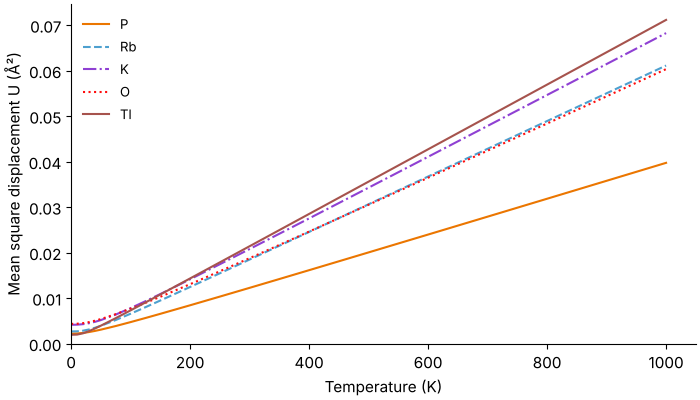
The harmonic mean square displacement along one direction in ordering F2-229, averaged over directions and over each element's atoms. What remains at 0 K is zero-point motion.

#### The strongest X-ray line, worked through

For 1 −1 3, d = 3.3810 Å, so 2θ = 26.34° and sin θ/λ = 0.1479 per Å. Each element's sum is over its atoms in the calculated cell of 60, and holds their phases and thermal factors.

| Element | f (electrons) | Sum, real part | Imaginary part |
| --- | --- | --- | --- |
| P | 11.69 | 0.061 | 2.485 |
| Rb | 31.76 | 0.030 | 3.519 |
| K | 15.31 | 0.110 | 3.542 |
| O | 6.51 | −0.041 | −5.042 |
| Tl | 73.08 | −0.033 | 3.609 |

Adding f times each sum gives |F| = 425.9 electrons. The line's strength is |F|² times the number of equivalent reflections, 2, times the Lorentz and polarisation factor (1 + cos²2θ)/(sin²θ·cos θ) = 35.7. Neutrons have the same form without the factor 1 + cos²2θ.

#### Lines

From 2θ = 3.1° to 70°, 436 distinct reflections reach 1% of the strongest for X-rays or for neutrons. These are the 150 strongest. Reflections that overlap are listed apart.

| h k l | d (Å) | 2θ (°) | Equivalents | X-ray F (electrons) | X-ray strength (strongest = 100) | Neutron F (fm) | Neutron strength (strongest = 100) |
| --- | --- | --- | --- | --- | --- | --- | --- |
| 0 1 0 | 10.0656 | 8.78 | 2 | 53.4 | 14.9 | 2.7 | 0.3 |
| 0 1 −1 | 9.0779 | 9.74 | 2 | 134.9 | 77.3 | 9.7 | 3.2 |
| 1 0 0 | 7.3736 | 11.99 | 2 | 105.6 | 31.0 | 4.9 | 0.5 |
| 1 0 −1 | 6.9537 | 12.72 | 2 | 111.9 | 30.9 | 8.3 | 1.4 |
| 0 1 1 | 6.8371 | 12.94 | 2 | 49.8 | 5.9 | 5.7 | 0.6 |
| 0 0 2 | 6.0222 | 14.70 | 2 | 30.6 | 1.7 | 74.6 | 83.2 |
| 0 1 −2 | 5.9564 | 14.86 | 2 | 128.1 | 29.6 | 10.8 | 1.7 |
| 1 1 −1 | 5.9054 | 14.99 | 2 | 113.5 | 22.8 | 10.6 | 1.6 |
| 1 0 1 | 5.7841 | 15.31 | 2 | 171.8 | 50.1 | 15.0 | 3.1 |
| 1 1 0 | 5.6782 | 15.59 | 2 | 105.8 | 18.3 | 7.6 | 0.8 |
| 1 −1 1 | 5.5573 | 15.93 | 2 | 47.4 | 3.5 | 73.5 | 68.8 |
| −1 1 1 | 5.5533 | 15.95 | 2 | 46.3 | 3.3 | 73.1 | 68.0 |
| 0 2 −1 | 5.1906 | 17.07 | 2 | 77.5 | 8.2 | 4.8 | 0.3 |
| 0 2 0 | 5.0328 | 17.61 | 2 | 125.5 | 20.1 | 8.0 | 0.7 |
| 1 1 −2 | 4.9924 | 17.75 | 2 | 149.8 | 28.1 | 6.8 | 0.5 |
| 0 1 2 | 4.6274 | 19.16 | 2 | 88.8 | 8.4 | 9.1 | 0.7 |
| 1 −2 0 | 4.3699 | 20.31 | 2 | 179.0 | 30.4 | 9.0 | 0.6 |
| 1 −1 2 | 4.3423 | 20.44 | 2 | 55.7 | 2.9 | 35.9 | 10.1 |
| −1 1 2 | 4.3384 | 20.45 | 2 | 62.8 | 3.7 | 35.5 | 9.9 |
| 0 2 1 | 4.2398 | 20.94 | 2 | 93.9 | 7.9 | 4.2 | 0.1 |
| 0 1 −3 | 4.1514 | 21.39 | 2 | 138.1 | 16.3 | 6.3 | 0.3 |
| 1 2 −2 | 3.9769 | 22.34 | 2 | 125.5 | 12.3 | 35.3 | 8.2 |
| 1 2 0 | 3.9722 | 22.36 | 2 | 123.8 | 11.9 | 35.6 | 8.3 |
| 1 1 −3 | 3.9117 | 22.71 | 2 | 101.5 | 7.8 | 16.3 | 1.7 |
| 0 3 −1 | 3.4956 | 25.46 | 2 | 144.0 | 12.3 | 30.3 | 4.7 |
| 2 1 −1 | 3.4922 | 25.49 | 2 | 155.7 | 14.3 | 32.5 | 5.4 |
| 1 2 −3 | 3.4538 | 25.77 | 2 | 312.4 | 56.3 | 33.2 | 5.5 |
| 1 2 1 | 3.4476 | 25.82 | 2 | 313.6 | 56.5 | 33.0 | 5.4 |
| 0 2 2 | 3.4186 | 26.04 | 2 | 142.1 | 11.4 | 14.3 | 1.0 |
| 0 1 3 | 3.4140 | 26.08 | 2 | 150.4 | 12.7 | 7.0 | 0.2 |
| 1 −1 3 | 3.3810 | 26.34 | 2 | 425.9 | 100.0 | 53.1 | 13.5 |
| −1 1 3 | 3.3783 | 26.36 | 2 | 420.9 | 97.5 | 53.2 | 13.5 |
| 0 3 −2 | 3.3589 | 26.52 | 2 | 286.6 | 44.6 | 71.7 | 24.3 |
| 0 3 0 | 3.3552 | 26.55 | 2 | 285.5 | 44.2 | 71.5 | 24.2 |
| 2 1 −2 | 3.3550 | 26.55 | 2 | 289.4 | 45.4 | 71.6 | 24.2 |
| 2 1 0 | 3.3530 | 26.56 | 2 | 290.0 | 45.5 | 72.5 | 24.8 |
| −1 2 2 | 3.3474 | 26.61 | 2 | 139.3 | 10.5 | 10.9 | 0.6 |
| 2 0 1 | 3.3394 | 26.67 | 2 | 183.4 | 18.1 | 13.0 | 0.8 |
| −2 1 2 | 3.2217 | 27.67 | 2 | 186.6 | 17.3 | 18.4 | 1.5 |
| 1 −3 1 | 3.2178 | 27.70 | 2 | 153.6 | 11.7 | 12.2 | 0.6 |
| 2 −2 0 | 3.1305 | 28.49 | 2 | 419.2 | 82.0 | 115.8 | 55.4 |
| 2 0 −3 | 3.0432 | 29.32 | 2 | 125.8 | 6.9 | 8.8 | 0.3 |
| 2 −2 1 | 3.0305 | 29.45 | 2 | 290.4 | 36.7 | 46.1 | 8.3 |
| −2 2 1 | 3.0292 | 29.46 | 2 | 293.8 | 37.5 | 46.1 | 8.2 |
| 0 3 −3 | 3.0260 | 29.50 | 2 | 339.2 | 49.8 | 95.8 | 35.5 |
| 2 1 −3 | 3.0224 | 29.53 | 2 | 329.6 | 47.0 | 95.4 | 35.1 |
| 0 3 1 | 3.0205 | 29.55 | 2 | 337.7 | 49.2 | 95.8 | 35.4 |
| 2 1 1 | 3.0196 | 29.56 | 2 | 328.3 | 46.5 | 94.6 | 34.5 |
| 0 0 4 | 3.0111 | 29.64 | 2 | 288.4 | 35.7 | 43.7 | 7.3 |
| 2 2 −1 | 2.9816 | 29.94 | 2 | 121.7 | 6.2 | 16.0 | 1.0 |
| 0 2 −4 | 2.9782 | 29.98 | 2 | 137.7 | 7.9 | 13.3 | 0.7 |
| 2 −1 2 | 2.9531 | 30.24 | 2 | 130.6 | 7.0 | 15.8 | 0.9 |
| 1 2 −4 | 2.9084 | 30.72 | 2 | 127.8 | 6.5 | 83.7 | 25.1 |
| 1 2 2 | 2.9028 | 30.78 | 2 | 126.2 | 6.3 | 83.4 | 24.9 |
| 2 −2 2 | 2.7787 | 32.19 | 2 | 149.3 | 8.0 | 51.7 | 8.8 |
| −2 2 2 | 2.7766 | 32.21 | 2 | 150.4 | 8.1 | 53.3 | 9.3 |
| 1 −1 4 | 2.7145 | 32.97 | 2 | 215.9 | 15.9 | 80.3 | 20.3 |
| −1 1 4 | 2.7127 | 32.99 | 2 | 229.2 | 17.9 | 82.7 | 21.5 |
| 1 −2 4 | 2.6348 | 34.00 | 2 | 146.5 | 6.8 | 11.8 | 0.4 |
| 2 −3 1 | 2.5985 | 34.49 | 2 | 149.0 | 6.9 | 17.8 | 0.9 |
| 1 −4 2 | 2.4614 | 36.47 | 2 | 245.1 | 16.4 | 117.2 | 35.8 |
| 1 −4 0 | 2.4596 | 36.50 | 2 | 246.8 | 16.6 | 119.0 | 36.8 |
| 3 0 −2 | 2.4583 | 36.52 | 2 | 242.7 | 16.1 | 118.5 | 36.5 |
| 3 0 0 | 2.4579 | 36.53 | 2 | 245.7 | 16.5 | 119.9 | 37.4 |
| 1 2 −5 | 2.4515 | 36.63 | 2 | 404.3 | 44.3 | 196.4 | 99.8 |
| 1 2 3 | 2.4470 | 36.70 | 2 | 405.2 | 44.3 | 197.0 | 100.0 |
| 1 0 −5 | 2.4419 | 36.78 | 2 | 159.5 | 6.8 | 17.1 | 0.8 |
| −3 1 2 | 2.3813 | 37.75 | 2 | 178.3 | 8.1 | 18.1 | 0.8 |
| 1 −4 3 | 2.3211 | 38.76 | 2 | 291.5 | 20.3 | 102.5 | 24.5 |
| −1 4 1 | 2.3180 | 38.82 | 2 | 288.9 | 19.9 | 102.0 | 24.2 |
| 3 0 −3 | 2.3179 | 38.82 | 2 | 289.7 | 20.0 | 101.1 | 23.8 |
| 3 0 1 | 2.3172 | 38.83 | 2 | 297.0 | 21.0 | 103.3 | 24.8 |
| 0 3 −5 | 2.2838 | 39.42 | 2 | 161.7 | 6.0 | 52.2 | 6.2 |
| 2 1 −5 | 2.2817 | 39.46 | 2 | 160.1 | 5.9 | 51.3 | 6.0 |
| 2 1 3 | 2.2792 | 39.51 | 2 | 156.7 | 5.6 | 51.3 | 5.9 |
| 0 3 3 | 2.2790 | 39.51 | 2 | 160.6 | 5.9 | 50.3 | 5.7 |
| 2 −3 3 | 2.2710 | 39.66 | 2 | 174.7 | 6.9 | 27.3 | 1.7 |
| 2 −1 4 | 2.2003 | 40.99 | 2 | 163.9 | 5.7 | 22.4 | 1.1 |
| 2 −2 4 | 2.1711 | 41.56 | 2 | 188.5 | 7.3 | 37.2 | 2.9 |
| −2 2 4 | 2.1692 | 41.60 | 2 | 177.5 | 6.4 | 32.4 | 2.2 |
| 3 0 −4 | 2.1293 | 42.42 | 2 | 181.9 | 6.5 | 14.7 | 0.4 |
| 3 0 2 | 2.1285 | 42.43 | 2 | 173.3 | 5.9 | 16.7 | 0.6 |
| −2 3 3 | 2.1226 | 42.56 | 2 | 174.9 | 5.9 | 25.9 | 1.3 |
| 2 4 −2 | 2.1052 | 42.93 | 2 | 99.5 | 1.9 | 75.3 | 11.0 |
| 1 2 −6 | 2.0926 | 43.20 | 2 | 312.7 | 18.4 | 94.2 | 17.1 |
| 1 2 4 | 2.0892 | 43.27 | 2 | 309.8 | 18.0 | 94.0 | 17.0 |
| 2 4 −3 | 2.0744 | 43.60 | 2 | 216.0 | 8.6 | 64.3 | 7.8 |
| 2 4 −1 | 2.0731 | 43.62 | 2 | 219.0 | 8.8 | 65.0 | 8.0 |
| 0 0 6 | 2.0074 | 45.13 | 2 | 306.0 | 15.9 | 52.7 | 4.9 |
| 1 5 −2 | 1.9961 | 45.40 | 2 | 400.2 | 26.9 | 137.5 | 33.3 |
| 3 3 −2 | 1.9948 | 45.43 | 2 | 392.5 | 25.8 | 138.3 | 33.7 |
| 0 3 −6 | 1.9855 | 45.66 | 2 | 208.4 | 7.2 | 32.8 | 1.9 |
| 2 1 −6 | 1.9839 | 45.69 | 2 | 203.2 | 6.8 | 34.6 | 2.1 |
| 2 1 4 | 1.9819 | 45.74 | 2 | 213.1 | 7.5 | 33.7 | 2.0 |
| 0 3 4 | 1.9816 | 45.75 | 2 | 202.3 | 6.8 | 36.3 | 2.3 |
| 3 −3 2 | 1.9725 | 45.97 | 2 | 258.1 | 10.9 | 51.9 | 4.7 |
| −3 3 2 | 1.9714 | 46.00 | 2 | 258.9 | 10.9 | 52.4 | 4.7 |
| 1 −4 5 | 1.9313 | 47.01 | 2 | 203.1 | 6.4 | 59.3 | 5.8 |
| 3 0 −5 | 1.9288 | 47.08 | 2 | 202.3 | 6.3 | 60.2 | 6.0 |
| 3 0 3 | 1.9280 | 47.10 | 2 | 206.5 | 6.6 | 58.4 | 5.6 |
| −1 4 3 | 1.9278 | 47.10 | 2 | 199.8 | 6.2 | 59.5 | 5.9 |
| 2 −2 5 | 1.9099 | 47.57 | 2 | 233.5 | 8.2 | 96.6 | 15.2 |
| −2 2 5 | 1.9083 | 47.61 | 2 | 244.9 | 9.0 | 97.1 | 15.3 |
| 2 4 −5 | 1.8659 | 48.77 | 2 | 287.8 | 11.8 | 7.0 | 0.1 |
| 2 4 1 | 1.8630 | 48.85 | 2 | 287.0 | 11.7 | 6.5 | 0.1 |
| 2 −5 2 | 1.8490 | 49.24 | 2 | 201.8 | 5.7 | 56.6 | 4.9 |
| 4 −1 0 | 1.8470 | 49.30 | 2 | 195.4 | 5.3 | 60.4 | 5.6 |
| 1 2 −7 | 1.8133 | 50.28 | 2 | 116.0 | 1.8 | 85.1 | 10.7 |
| 1 2 5 | 1.8107 | 50.36 | 2 | 119.2 | 1.9 | 86.6 | 11.1 |
| 2 −5 3 | 1.7873 | 51.06 | 2 | 191.7 | 4.7 | 101.9 | 15.0 |
| −2 5 1 | 1.7856 | 51.11 | 2 | 189.9 | 4.6 | 103.3 | 15.4 |
| −4 1 3 | 1.7851 | 51.13 | 2 | 190.5 | 4.7 | 102.7 | 15.2 |
| 4 −1 1 | 1.7851 | 51.13 | 2 | 188.4 | 4.6 | 103.1 | 15.4 |
| 3 −3 4 | 1.7160 | 53.35 | 2 | 272.0 | 8.6 | 17.9 | 0.4 |
| −3 3 4 | 1.7146 | 53.39 | 2 | 275.7 | 8.8 | 17.4 | 0.4 |
| 2 −2 6 | 1.6905 | 54.21 | 2 | 281.7 | 8.9 | 127.0 | 21.1 |
| −2 2 6 | 1.6891 | 54.26 | 2 | 267.1 | 8.0 | 126.4 | 20.9 |
| 1 5 −6 | 1.6653 | 55.10 | 2 | 204.8 | 4.5 | 68.3 | 6.0 |
| 3 3 2 | 1.6618 | 55.23 | 2 | 202.2 | 4.4 | 68.4 | 6.0 |
| 1 −1 7 | 1.6595 | 55.31 | 2 | 273.0 | 8.0 | 52.1 | 3.4 |
| −1 1 7 | 1.6587 | 55.34 | 2 | 269.1 | 7.7 | 54.4 | 3.8 |
| 0 6 −5 | 1.6038 | 57.41 | 2 | 233.0 | 5.3 | 93.3 | 10.4 |
| 4 2 −5 | 1.6018 | 57.49 | 2 | 213.3 | 4.5 | 93.9 | 10.5 |
| 0 6 1 | 1.6013 | 57.51 | 2 | 222.9 | 4.9 | 90.7 | 9.8 |
| 4 2 1 | 1.6006 | 57.54 | 2 | 217.4 | 4.6 | 94.0 | 10.6 |
| 4 −4 1 | 1.5524 | 59.50 | 2 | 310.2 | 8.7 | 100.0 | 11.3 |
| −4 4 1 | 1.5520 | 59.51 | 2 | 314.4 | 9.0 | 102.6 | 11.9 |
| 1 5 −7 | 1.5386 | 60.09 | 2 | 128.3 | 1.5 | 88.6 | 8.8 |
| 3 3 −7 | 1.5375 | 60.13 | 2 | 150.9 | 2.0 | 93.4 | 9.7 |
| 1 5 3 | 1.5354 | 60.22 | 2 | 141.2 | 1.8 | 91.1 | 9.2 |
| 3 3 3 | 1.5352 | 60.23 | 2 | 139.2 | 1.7 | 91.7 | 9.4 |
| 4 −4 2 | 1.5153 | 61.11 | 2 | 81.8 | 0.6 | 83.8 | 7.7 |
| −4 4 2 | 1.5146 | 61.14 | 2 | 82.2 | 0.6 | 87.0 | 8.2 |
| 0 0 8 | 1.5056 | 61.55 | 2 | 218.9 | 4.0 | 169.7 | 31.0 |
| 1 −1 8 | 1.4641 | 63.49 | 2 | 142.5 | 1.6 | 74.6 | 5.7 |
| −1 1 8 | 1.4635 | 63.52 | 2 | 164.1 | 2.1 | 76.2 | 6.0 |
| 2 4 −8 | 1.4542 | 63.97 | 2 | 174.3 | 2.4 | 92.4 | 8.7 |
| 2 4 4 | 1.4514 | 64.11 | 2 | 177.3 | 2.4 | 92.6 | 8.7 |
| 1 −7 4 | 1.4406 | 64.65 | 2 | 163.3 | 2.0 | 104.8 | 11.0 |
| 1 −7 0 | 1.4392 | 64.72 | 2 | 166.6 | 2.1 | 107.4 | 11.6 |
| 5 1 −4 | 1.4387 | 64.74 | 2 | 182.1 | 2.5 | 109.8 | 12.1 |
| 5 1 0 | 1.4382 | 64.77 | 2 | 181.3 | 2.5 | 107.4 | 11.5 |
| 1 5 −8 | 1.4169 | 65.86 | 2 | 284.4 | 5.9 | 97.0 | 9.2 |
| 0 6 −7 | 1.4161 | 65.91 | 2 | 157.9 | 1.8 | 109.6 | 11.7 |
| 3 3 −8 | 1.4161 | 65.91 | 2 | 271.5 | 5.3 | 96.2 | 9.0 |
| 4 2 −7 | 1.4145 | 65.99 | 2 | 172.0 | 2.1 | 115.2 | 12.9 |
| 1 5 4 | 1.4139 | 66.02 | 2 | 276.3 | 5.5 | 97.2 | 9.2 |
| 3 3 4 | 1.4139 | 66.02 | 2 | 273.9 | 5.4 | 93.7 | 8.6 |
| 0 6 3 | 1.4133 | 66.06 | 2 | 160.2 | 1.9 | 112.3 | 12.3 |
| 4 2 3 | 1.4130 | 66.07 | 2 | 171.6 | 2.1 | 116.0 | 13.1 |

### Ordering F2-895

DFT's static cell, in P1, has a = 7.459, b = 10.410 and c = 12.675 Å, with α = 105.1°, β = 101.0° and γ = 92.6°. The thermal strain comes from the learned potential's phonons in twelve strained cells. To first order it is the elastic compliance times Σ E·γ/V, where E is a mode's energy with its zero-point part, γ its Grüneisen tensor and V the volume. At 300 K that gives 1.05%, 0.88% and 0.67% along a, b and c. The cell then has a = 7.537, b = 10.501 and c = 12.760 Å, with α = 105.2°, β = 100.9° and γ = 92.7°, which is 2.6% larger in volume. The fractional coordinates are left as DFT's.

#### Thermal motion

An atom of mass m has U = Σ E·e·e*/(m·ω²), averaged over the mesh's wave vectors and summed over the branches, where E is a mode's energy with its zero-point part and e the atom's part of its eigenvector. These come from the learned potential's harmonic phonons, on a mesh of 8×6×6. A finite mesh misses a little of the longest waves' motion. At 300 K the distinct sites have the following, in Å², with B = 8π²U for the mean.

| Element and Wyckoff letter | x | y | z | Least U | Middle | Greatest | Mean U | B |
| --- | --- | --- | --- | --- | --- | --- | --- | --- |
| P a | 0.3290 | 0.4882 | 0.5660 | 0.0095 | 0.0119 | 0.0179 | 0.0131 | 1.04 |
| P a | 0.3253 | 0.6693 | 0.4280 | 0.0109 | 0.0112 | 0.0156 | 0.0126 | 0.99 |
| P a | 0.4559 | 0.1121 | 0.9291 | 0.0097 | 0.0117 | 0.0161 | 0.0125 | 0.99 |
| P a | 0.5497 | 0.3813 | 0.0774 | 0.0106 | 0.0118 | 0.0162 | 0.0129 | 1.02 |
| Rb a | 0.2263 | 0.9137 | 0.6620 | 0.0164 | 0.0176 | 0.0203 | 0.0181 | 1.43 |
| Tl a | 0.8655 | 0.6840 | 0.3350 | 0.0190 | 0.0206 | 0.0250 | 0.0216 | 1.70 |
| Rb a | 0.5248 | 0.7096 | 0.8347 | 0.0173 | 0.0186 | 0.0199 | 0.0186 | 1.47 |
| K a | 0.0467 | 0.3592 | 0.1637 | 0.0192 | 0.0211 | 0.0243 | 0.0215 | 1.70 |
| O a | 0.6954 | 0.4344 | 0.1799 | 0.0114 | 0.0236 | 0.0316 | 0.0222 | 1.75 |
| O a | 0.4244 | 0.1597 | 0.8269 | 0.0100 | 0.0213 | 0.0322 | 0.0212 | 1.67 |
| O a | 0.2930 | 0.5524 | 0.3276 | 0.0118 | 0.0207 | 0.0316 | 0.0213 | 1.68 |
| O a | 0.2637 | 0.4946 | 0.6709 | 0.0102 | 0.0211 | 0.0395 | 0.0236 | 1.86 |
| O a | 0.2588 | 0.1040 | 0.9636 | 0.0105 | 0.0138 | 0.0181 | 0.0141 | 1.12 |
| O a | 0.5764 | 0.2249 | 0.0343 | 0.0112 | 0.0148 | 0.0170 | 0.0143 | 1.13 |
| O a | 0.2065 | 0.3730 | 0.4627 | 0.0113 | 0.0154 | 0.0184 | 0.0151 | 1.19 |
| O a | 0.2777 | 0.6243 | 0.5336 | 0.0107 | 0.0148 | 0.0180 | 0.0145 | 1.15 |
| O a | 0.8945 | 0.4652 | 0.4411 | 0.0123 | 0.0231 | 0.0263 | 0.0206 | 1.63 |
| O a | 0.5463 | 0.9879 | 0.9297 | 0.0122 | 0.0223 | 0.0286 | 0.0210 | 1.66 |
| O a | 0.6841 | 0.7426 | 0.0695 | 0.0122 | 0.0244 | 0.0297 | 0.0221 | 1.75 |
| O a | 0.5228 | 0.4666 | 0.5600 | 0.0126 | 0.0209 | 0.0313 | 0.0216 | 1.71 |
| P a | 0.0059 | 0.1538 | 0.5690 | 0.0099 | 0.0110 | 0.0170 | 0.0126 | 1.00 |
| P a | 0.9863 | 0.3397 | 0.4321 | 0.0110 | 0.0112 | 0.0169 | 0.0130 | 1.03 |
| P a | 0.1207 | 0.7854 | 0.9324 | 0.0094 | 0.0127 | 0.0166 | 0.0129 | 1.02 |
| P a | 0.2134 | 0.0600 | 0.0701 | 0.0103 | 0.0115 | 0.0157 | 0.0125 | 0.99 |
| Tl a | 0.8890 | 0.5852 | 0.6570 | 0.0209 | 0.0216 | 0.0248 | 0.0224 | 1.77 |
| K a | 0.5329 | 0.3488 | 0.3389 | 0.0184 | 0.0221 | 0.0230 | 0.0212 | 1.67 |
| Rb a | 0.1884 | 0.3801 | 0.8430 | 0.0171 | 0.0199 | 0.0209 | 0.0193 | 1.52 |
| K a | 0.7145 | 0.0267 | 0.1560 | 0.0193 | 0.0233 | 0.0241 | 0.0222 | 1.76 |
| O a | 0.3582 | 0.1216 | 0.1717 | 0.0112 | 0.0192 | 0.0351 | 0.0218 | 1.72 |
| O a | 0.0836 | 0.8322 | 0.8297 | 0.0102 | 0.0213 | 0.0370 | 0.0228 | 1.80 |
| O a | 0.9436 | 0.2304 | 0.3262 | 0.0114 | 0.0224 | 0.0351 | 0.0230 | 1.81 |
| O a | 0.9417 | 0.1550 | 0.6735 | 0.0108 | 0.0210 | 0.0306 | 0.0208 | 1.64 |
| O a | 0.9249 | 0.7708 | 0.9668 | 0.0107 | 0.0147 | 0.0192 | 0.0149 | 1.18 |
| O a | 0.2377 | 0.9021 | 0.0364 | 0.0110 | 0.0142 | 0.0185 | 0.0146 | 1.15 |
| O a | 0.8875 | 0.0383 | 0.4648 | 0.0109 | 0.0158 | 0.0169 | 0.0145 | 1.15 |
| O a | 0.9475 | 0.2880 | 0.5366 | 0.0110 | 0.0159 | 0.0171 | 0.0147 | 1.16 |
| O a | 0.5807 | 0.1350 | 0.4267 | 0.0117 | 0.0219 | 0.0270 | 0.0202 | 1.59 |
| O a | 0.2162 | 0.6634 | 0.9342 | 0.0131 | 0.0210 | 0.0319 | 0.0220 | 1.74 |
| O a | 0.3538 | 0.4005 | 0.0793 | 0.0115 | 0.0227 | 0.0299 | 0.0213 | 1.69 |
| O a | 0.2008 | 0.1362 | 0.5631 | 0.0112 | 0.0208 | 0.0296 | 0.0205 | 1.62 |
| P a | 0.6644 | 0.8274 | 0.5645 | 0.0098 | 0.0115 | 0.0160 | 0.0124 | 0.98 |
| P a | 0.6680 | 0.0089 | 0.4236 | 0.0105 | 0.0114 | 0.0161 | 0.0127 | 1.00 |
| P a | 0.7838 | 0.4450 | 0.9359 | 0.0099 | 0.0132 | 0.0152 | 0.0128 | 1.01 |
| P a | 0.8800 | 0.7214 | 0.0708 | 0.0105 | 0.0115 | 0.0183 | 0.0134 | 1.06 |
| Rb a | 0.5687 | 0.2465 | 0.6603 | 0.0162 | 0.0177 | 0.0205 | 0.0181 | 1.43 |
| Tl a | 0.2085 | 0.0175 | 0.3373 | 0.0201 | 0.0206 | 0.0268 | 0.0225 | 1.78 |
| K a | 0.8559 | 0.0474 | 0.8439 | 0.0197 | 0.0219 | 0.0250 | 0.0222 | 1.75 |
| Tl a | 0.3824 | 0.6884 | 0.1600 | 0.0205 | 0.0225 | 0.0241 | 0.0224 | 1.76 |
| O a | 0.0238 | 0.7818 | 0.1731 | 0.0113 | 0.0221 | 0.0411 | 0.0248 | 1.96 |
| O a | 0.7434 | 0.4867 | 0.8309 | 0.0112 | 0.0213 | 0.0328 | 0.0218 | 1.72 |
| O a | 0.6360 | 0.8989 | 0.3183 | 0.0114 | 0.0251 | 0.0339 | 0.0235 | 1.85 |
| O a | 0.6010 | 0.8416 | 0.6708 | 0.0108 | 0.0236 | 0.0294 | 0.0213 | 1.68 |
| O a | 0.5916 | 0.4382 | 0.9763 | 0.0112 | 0.0141 | 0.0188 | 0.0147 | 1.16 |
| O a | 0.9071 | 0.5639 | 0.0361 | 0.0116 | 0.0148 | 0.0202 | 0.0155 | 1.23 |
| O a | 0.5445 | 0.7070 | 0.4649 | 0.0107 | 0.0161 | 0.0186 | 0.0151 | 1.19 |
| O a | 0.6100 | 0.9576 | 0.5238 | 0.0109 | 0.0155 | 0.0180 | 0.0148 | 1.17 |
| O a | 0.2315 | 0.7923 | 0.4271 | 0.0122 | 0.0229 | 0.0275 | 0.0209 | 1.65 |
| O a | 0.8770 | 0.3224 | 0.9390 | 0.0128 | 0.0194 | 0.0294 | 0.0205 | 1.62 |
| O a | 0.0175 | 0.0815 | 0.0692 | 0.0123 | 0.0225 | 0.0272 | 0.0207 | 1.63 |
| O a | 0.8588 | 0.8041 | 0.5601 | 0.0112 | 0.0218 | 0.0266 | 0.0199 | 1.57 |

| T (K) | Mean U of P | Mean U of Rb | Mean U of Tl | Mean U of K | Mean U of O |
| --- | --- | --- | --- | --- | --- |
| 0 | 0.0022 | 0.0026 | 0.0020 | 0.0042 | 0.0043 |
| 100 | 0.0049 | 0.0066 | 0.0076 | 0.0081 | 0.0079 |
| 200 | 0.0088 | 0.0125 | 0.0149 | 0.0148 | 0.0134 |
| 300 | 0.0128 | 0.0185 | 0.0222 | 0.0218 | 0.0193 |
| 400 | 0.0168 | 0.0246 | 0.0296 | 0.0288 | 0.0254 |
| 600 | 0.0250 | 0.0368 | 0.0443 | 0.0430 | 0.0376 |
| 900 | 0.0374 | 0.0552 | 0.0665 | 0.0644 | 0.0560 |

#### The strongest X-ray line, worked through

For 1 −1 3, d = 3.3701 Å, so 2θ = 26.43° and sin θ/λ = 0.1484 per Å. Each element's sum is over its atoms in the calculated cell of 60, and holds their phases and thermal factors.

| Element | f (electrons) | Sum, real part | Imaginary part |
| --- | --- | --- | --- |
| P | 11.68 | −0.301 | 2.326 |
| Rb | 31.74 | −1.522 | 3.547 |
| Tl | 73.04 | 0.948 | 3.617 |
| K | 15.29 | 0.733 | 3.407 |
| O | 6.50 | −0.393 | −4.725 |

Adding f times each sum gives |F| = 426.1 electrons. The line's strength is |F|² times the number of equivalent reflections, 2, times the Lorentz and polarisation factor (1 + cos²2θ)/(sin²θ·cos θ) = 35.4. Neutrons have the same form without the factor 1 + cos²2θ.

#### Lines

From 2θ = 3.1° to 70°, 409 distinct reflections reach 1% of the strongest for X-rays or for neutrons. These are the 150 strongest. Reflections that overlap are listed apart.

| h k l | d (Å) | 2θ (°) | Equivalents | X-ray F (electrons) | X-ray strength (strongest = 100) | Neutron F (fm) | Neutron strength (strongest = 100) |
| --- | --- | --- | --- | --- | --- | --- | --- |
| 0 0 1 | 12.0423 | 7.33 | 2 | 83.1 | 52.1 | 5.5 | 1.7 |
| 0 1 0 | 10.0808 | 8.76 | 2 | 135.3 | 96.7 | 8.4 | 2.7 |
| 0 1 −1 | 9.0603 | 9.75 | 2 | 94.2 | 37.8 | 7.6 | 1.8 |
| 1 0 0 | 7.3631 | 12.01 | 2 | 48.5 | 6.6 | 4.2 | 0.4 |
| 1 0 −1 | 6.9614 | 12.71 | 2 | 51.1 | 6.5 | 6.2 | 0.7 |
| 0 1 1 | 6.8535 | 12.91 | 2 | 75.7 | 13.8 | 4.4 | 0.3 |
| 1 −1 0 | 6.2583 | 14.14 | 2 | 112.5 | 25.4 | 10.5 | 1.7 |
| 0 0 2 | 6.0211 | 14.70 | 2 | 31.3 | 1.8 | 74.6 | 77.0 |
| 0 1 −2 | 5.9428 | 14.90 | 2 | 133.9 | 32.3 | 8.9 | 1.1 |
| 1 1 −1 | 5.9055 | 14.99 | 2 | 120.8 | 26.0 | 5.5 | 0.4 |
| 1 0 1 | 5.7691 | 15.35 | 2 | 134.1 | 30.5 | 8.7 | 1.0 |
| 1 1 0 | 5.6762 | 15.60 | 2 | 93.3 | 14.3 | 6.3 | 0.5 |
| −1 1 1 | 5.5662 | 15.91 | 2 | 85.8 | 11.6 | 71.6 | 60.7 |
| 1 −1 1 | 5.5402 | 15.98 | 2 | 13.4 | 0.3 | 74.9 | 65.7 |
| 0 2 0 | 5.0404 | 17.58 | 2 | 127.9 | 21.0 | 8.1 | 0.6 |
| 1 1 −2 | 4.9937 | 17.75 | 2 | 98.8 | 12.3 | 8.3 | 0.7 |
| −1 1 2 | 4.3514 | 20.39 | 2 | 42.4 | 1.7 | 39.3 | 11.2 |
| 1 −1 2 | 4.3267 | 20.51 | 2 | 109.7 | 11.3 | 33.0 | 7.8 |
| 0 2 1 | 4.2499 | 20.89 | 2 | 122.8 | 13.6 | 13.6 | 1.3 |
| 0 0 3 | 4.0141 | 22.13 | 2 | 110.8 | 9.8 | 6.9 | 0.3 |
| 1 2 −2 | 3.9757 | 22.34 | 2 | 167.5 | 22.0 | 37.2 | 8.4 |
| 1 2 0 | 3.9743 | 22.35 | 2 | 131.1 | 13.4 | 35.8 | 7.8 |
| −1 2 1 | 3.9653 | 22.40 | 2 | 115.0 | 10.3 | 6.3 | 0.2 |
| 1 1 −3 | 3.9127 | 22.71 | 2 | 116.7 | 10.3 | 7.4 | 0.3 |
| 1 0 −3 | 3.8811 | 22.90 | 2 | 155.1 | 17.9 | 13.7 | 1.1 |
| 1 −2 2 | 3.7509 | 23.70 | 2 | 111.7 | 8.6 | 13.6 | 1.0 |
| 2 0 0 | 3.6816 | 24.15 | 2 | 115.1 | 8.8 | 7.9 | 0.3 |
| 0 2 −3 | 3.6737 | 24.21 | 2 | 116.7 | 9.0 | 14.2 | 1.1 |
| 2 −1 0 | 3.5780 | 24.87 | 2 | 155.4 | 15.1 | 16.1 | 1.3 |
| 0 3 −1 | 3.4965 | 25.45 | 2 | 163.8 | 16.0 | 31.7 | 4.8 |
| 2 1 −1 | 3.4910 | 25.49 | 2 | 148.7 | 13.1 | 31.5 | 4.7 |
| 1 2 −3 | 3.4518 | 25.79 | 2 | 326.8 | 61.9 | 29.5 | 4.0 |
| 1 2 1 | 3.4499 | 25.80 | 2 | 309.6 | 55.5 | 37.0 | 6.3 |
| −1 1 3 | 3.3876 | 26.29 | 2 | 420.8 | 98.6 | 52.7 | 12.4 |
| 1 −1 3 | 3.3701 | 26.43 | 2 | 426.1 | 100.0 | 54.0 | 12.9 |
| 0 3 0 | 3.3603 | 26.50 | 2 | 265.3 | 38.5 | 68.2 | 20.4 |
| −1 2 2 | 3.3579 | 26.52 | 2 | 136.7 | 10.2 | 16.8 | 1.2 |
| 2 1 −2 | 3.3562 | 26.54 | 2 | 235.3 | 30.2 | 69.1 | 20.9 |
| 0 3 −2 | 3.3554 | 26.54 | 2 | 315.0 | 54.1 | 74.8 | 24.5 |
| 2 1 0 | 3.3497 | 26.59 | 2 | 345.1 | 64.7 | 75.9 | 25.1 |
| 1 0 3 | 3.2509 | 27.41 | 2 | 146.7 | 11.0 | 15.5 | 1.0 |
| −2 1 2 | 3.2278 | 27.61 | 2 | 104.7 | 5.5 | 9.0 | 0.3 |
| 2 −2 0 | 3.1291 | 28.50 | 2 | 421.6 | 83.4 | 116.3 | 51.7 |
| 1 −3 2 | 3.0370 | 29.39 | 2 | 111.9 | 5.5 | 7.8 | 0.2 |
| −2 2 1 | 3.0328 | 29.43 | 2 | 326.8 | 46.8 | 48.2 | 8.4 |
| 0 3 1 | 3.0272 | 29.48 | 2 | 379.3 | 62.8 | 95.4 | 32.6 |
| 2 1 −3 | 3.0249 | 29.51 | 2 | 342.9 | 51.2 | 98.6 | 34.8 |
| 2 −2 1 | 3.0244 | 29.51 | 2 | 257.4 | 28.8 | 43.5 | 6.8 |
| 0 3 −3 | 3.0201 | 29.55 | 2 | 294.8 | 37.7 | 95.1 | 32.3 |
| 2 1 1 | 3.0153 | 29.60 | 2 | 336.8 | 49.1 | 91.7 | 29.9 |
| 0 0 4 | 3.0106 | 29.65 | 2 | 286.4 | 35.4 | 43.4 | 6.7 |
| 2 2 −2 | 2.9528 | 30.24 | 2 | 136.5 | 7.7 | 17.5 | 1.0 |
| 1 2 −4 | 2.9064 | 30.74 | 2 | 161.7 | 10.4 | 75.8 | 19.0 |
| 1 2 2 | 2.9047 | 30.76 | 2 | 93.5 | 3.5 | 91.1 | 27.5 |
| 2 0 2 | 2.8845 | 30.98 | 2 | 132.3 | 6.9 | 11.9 | 0.5 |
| 1 1 3 | 2.8762 | 31.07 | 2 | 122.1 | 5.8 | 6.0 | 0.1 |
| 2 −2 2 | 2.7701 | 32.29 | 2 | 227.1 | 18.5 | 64.7 | 12.7 |
| −1 1 4 | 2.7191 | 32.91 | 2 | 281.3 | 27.2 | 86.1 | 21.6 |
| 1 −1 4 | 2.7070 | 33.07 | 2 | 170.3 | 9.9 | 76.4 | 16.9 |
| 2 1 −4 | 2.6390 | 33.94 | 2 | 133.2 | 5.7 | 24.8 | 1.7 |
| 0 4 −1 | 2.6160 | 34.25 | 2 | 138.3 | 6.0 | 14.0 | 0.5 |
| 1 −4 0 | 2.4627 | 36.45 | 2 | 175.0 | 8.4 | 116.4 | 32.8 |
| −3 1 1 | 2.4624 | 36.46 | 2 | 144.8 | 5.8 | 15.0 | 0.5 |
| 3 0 −2 | 2.4592 | 36.51 | 2 | 210.1 | 12.1 | 115.7 | 32.2 |
| 1 −4 2 | 2.4586 | 36.52 | 2 | 310.7 | 26.5 | 120.3 | 34.8 |
| 3 0 0 | 2.4544 | 36.58 | 2 | 279.5 | 21.4 | 122.5 | 36.0 |
| 1 2 −5 | 2.4497 | 36.65 | 2 | 409.5 | 45.6 | 204.5 | 100.0 |
| 1 2 3 | 2.4484 | 36.67 | 2 | 408.7 | 45.4 | 189.9 | 86.2 |
| 1 4 −2 | 2.4351 | 36.88 | 2 | 151.6 | 6.2 | 21.4 | 1.1 |
| −1 4 1 | 2.3232 | 38.73 | 2 | 320.2 | 24.7 | 108.8 | 25.6 |
| 3 0 −3 | 2.3205 | 38.78 | 2 | 350.7 | 29.6 | 106.6 | 24.6 |
| 1 −4 3 | 2.3162 | 38.85 | 2 | 271.0 | 17.6 | 96.5 | 20.1 |
| 3 0 1 | 2.3124 | 38.92 | 2 | 234.5 | 13.1 | 97.5 | 20.4 |
| 0 3 −5 | 2.2784 | 39.52 | 2 | 229.3 | 12.1 | 56.9 | 6.8 |
| 2 1 3 | 2.2758 | 39.57 | 2 | 193.4 | 8.6 | 57.0 | 6.8 |
| −2 2 4 | 2.1757 | 41.47 | 2 | 247.8 | 12.7 | 48.2 | 4.4 |
| −1 4 2 | 2.1345 | 42.31 | 2 | 185.8 | 6.8 | 18.2 | 0.6 |
| 3 0 −4 | 2.1327 | 42.35 | 2 | 173.1 | 5.9 | 14.8 | 0.4 |
| 1 −4 4 | 2.1264 | 42.48 | 2 | 182.1 | 6.5 | 14.1 | 0.4 |
| 2 4 −2 | 2.1055 | 42.92 | 2 | 136.2 | 3.6 | 76.4 | 10.5 |
| 1 2 −6 | 2.0912 | 43.23 | 2 | 286.6 | 15.5 | 82.2 | 12.0 |
| 1 2 4 | 2.0902 | 43.25 | 2 | 346.4 | 22.6 | 105.2 | 19.7 |
| 2 4 −3 | 2.0743 | 43.60 | 2 | 200.2 | 7.4 | 62.8 | 6.9 |
| 2 4 −1 | 2.0739 | 43.61 | 2 | 232.5 | 10.0 | 65.1 | 7.4 |
| 0 0 6 | 2.0070 | 45.14 | 2 | 304.5 | 15.9 | 51.9 | 4.5 |
| 1 5 −2 | 1.9966 | 45.39 | 2 | 395.0 | 26.4 | 137.3 | 30.8 |
| 3 3 −2 | 1.9946 | 45.44 | 2 | 396.8 | 26.6 | 139.4 | 31.7 |
| 0 3 4 | 1.9860 | 45.64 | 2 | 210.9 | 7.4 | 32.0 | 1.7 |
| 2 1 −6 | 1.9858 | 45.65 | 2 | 232.9 | 9.1 | 28.3 | 1.3 |
| 0 3 −6 | 1.9809 | 45.77 | 2 | 204.7 | 7.0 | 34.8 | 1.9 |
| 2 1 4 | 1.9791 | 45.81 | 2 | 198.2 | 6.5 | 43.5 | 3.0 |
| −3 3 2 | 1.9746 | 45.92 | 2 | 242.6 | 9.7 | 47.9 | 3.7 |
| 3 3 −3 | 1.9685 | 46.07 | 2 | 191.5 | 6.0 | 11.0 | 0.2 |
| 3 −3 2 | 1.9677 | 46.09 | 2 | 268.4 | 11.8 | 54.4 | 4.7 |
| 1 −4 5 | 1.9255 | 47.16 | 2 | 233.7 | 8.5 | 63.3 | 6.1 |
| 3 0 3 | 1.9230 | 47.23 | 2 | 257.4 | 10.2 | 64.4 | 6.3 |
| −2 2 5 | 1.9139 | 47.47 | 2 | 213.5 | 7.0 | 95.6 | 13.8 |
| 2 −2 5 | 1.9033 | 47.75 | 2 | 260.7 | 10.2 | 98.5 | 14.5 |
| 1 5 −4 | 1.8944 | 47.98 | 2 | 223.4 | 7.4 | 57.3 | 4.9 |
| 3 3 0 | 1.8921 | 48.05 | 2 | 193.1 | 5.5 | 62.4 | 5.8 |
| 2 −5 1 | 1.8706 | 48.64 | 2 | 200.5 | 5.8 | 49.2 | 3.5 |
| 2 4 −5 | 1.8650 | 48.79 | 2 | 287.4 | 11.9 | 9.6 | 0.1 |
| 2 4 1 | 1.8641 | 48.81 | 2 | 286.1 | 11.7 | 8.0 | 0.1 |
| −4 1 2 | 1.8474 | 49.28 | 2 | 153.6 | 3.3 | 62.3 | 5.5 |
| 4 −1 0 | 1.8444 | 49.37 | 2 | 250.6 | 8.8 | 56.1 | 4.5 |
| 1 2 −7 | 1.8122 | 50.31 | 2 | 146.3 | 2.9 | 91.2 | 11.4 |
| 1 2 5 | 1.8114 | 50.33 | 2 | 87.1 | 1.0 | 81.2 | 9.0 |
| −2 5 1 | 1.7888 | 51.01 | 2 | 236.6 | 7.3 | 105.5 | 14.9 |
| −4 1 3 | 1.7868 | 51.07 | 2 | 206.4 | 5.5 | 111.8 | 16.7 |
| 2 −5 3 | 1.7839 | 51.16 | 2 | 143.2 | 2.6 | 100.0 | 13.4 |
| 4 −1 1 | 1.7814 | 51.24 | 2 | 174.8 | 3.9 | 94.5 | 11.9 |
| −3 3 4 | 1.7193 | 53.24 | 2 | 293.1 | 10.1 | 23.1 | 0.7 |
| 3 −3 4 | 1.7101 | 53.54 | 2 | 252.3 | 7.4 | 11.2 | 0.2 |
| −2 2 6 | 1.6938 | 54.10 | 2 | 267.3 | 8.1 | 125.5 | 19.2 |
| 2 −2 6 | 1.6850 | 54.41 | 2 | 283.6 | 9.0 | 127.0 | 19.5 |
| 1 5 2 | 1.6649 | 55.12 | 2 | 238.9 | 6.2 | 74.7 | 6.6 |
| −1 1 7 | 1.6612 | 55.25 | 2 | 288.4 | 9.0 | 47.0 | 2.6 |
| 3 3 2 | 1.6610 | 55.26 | 2 | 190.6 | 3.9 | 70.3 | 5.8 |
| 1 −1 7 | 1.6564 | 55.43 | 2 | 246.8 | 6.5 | 57.8 | 3.9 |
| 0 6 1 | 1.6044 | 57.38 | 2 | 238.2 | 5.6 | 91.5 | 9.3 |
| 4 2 −5 | 1.6029 | 57.45 | 2 | 225.6 | 5.0 | 100.3 | 11.2 |
| 0 6 −5 | 1.6012 | 57.51 | 2 | 201.3 | 4.0 | 93.3 | 9.6 |
| 4 2 1 | 1.5986 | 57.62 | 2 | 224.5 | 5.0 | 89.3 | 8.8 |
| −4 4 1 | 1.5527 | 59.49 | 2 | 300.8 | 8.3 | 94.3 | 9.3 |
| 4 −4 1 | 1.5504 | 59.58 | 2 | 320.7 | 9.4 | 108.3 | 12.3 |
| 1 5 3 | 1.5381 | 60.11 | 2 | 105.0 | 1.0 | 91.3 | 8.6 |
| 3 3 −7 | 1.5380 | 60.11 | 2 | 132.6 | 1.6 | 87.5 | 7.9 |
| 1 5 −7 | 1.5362 | 60.19 | 2 | 160.6 | 2.3 | 88.9 | 8.1 |
| 3 3 3 | 1.5344 | 60.27 | 2 | 161.4 | 2.3 | 96.8 | 9.7 |
| −4 4 2 | 1.5164 | 61.06 | 2 | 12.9 | 0.0 | 74.4 | 5.6 |
| 0 6 2 | 1.5136 | 61.18 | 2 | 213.8 | 3.9 | 76.3 | 5.9 |
| 4 −4 2 | 1.5122 | 61.25 | 2 | 156.2 | 2.1 | 97.5 | 9.5 |
| 0 0 8 | 1.5053 | 61.56 | 2 | 220.2 | 4.1 | 170.0 | 28.8 |
| 1 −1 8 | 1.4616 | 63.61 | 2 | 177.7 | 2.5 | 78.1 | 5.8 |
| −4 4 3 | 1.4606 | 63.66 | 2 | 116.6 | 1.1 | 77.2 | 5.7 |
| 2 4 −8 | 1.4532 | 64.02 | 2 | 193.7 | 2.9 | 85.8 | 6.9 |
| 2 4 4 | 1.4523 | 64.06 | 2 | 194.0 | 2.9 | 99.5 | 9.3 |
| 1 −7 0 | 1.4414 | 64.61 | 2 | 139.6 | 1.5 | 98.5 | 9.0 |
| 5 1 −4 | 1.4393 | 64.71 | 2 | 153.7 | 1.8 | 96.1 | 8.6 |
| 1 −7 4 | 1.4389 | 64.73 | 2 | 236.3 | 4.2 | 117.2 | 12.7 |
| 5 1 0 | 1.4363 | 64.86 | 2 | 201.5 | 3.1 | 119.2 | 13.1 |
| −3 6 1 | 1.4274 | 65.32 | 2 | 117.3 | 1.0 | 82.3 | 6.2 |
| 0 6 3 | 1.4166 | 65.88 | 2 | 139.7 | 1.4 | 110.0 | 10.9 |
| 3 3 −8 | 1.4164 | 65.89 | 2 | 284.1 | 5.9 | 103.8 | 9.7 |
| 1 5 4 | 1.4164 | 65.89 | 2 | 265.0 | 5.1 | 88.9 | 7.2 |
| 4 2 −7 | 1.4158 | 65.92 | 2 | 161.8 | 1.9 | 119.1 | 12.8 |
| 1 5 −8 | 1.4146 | 65.99 | 2 | 283.4 | 5.9 | 101.6 | 9.3 |
| 3 3 4 | 1.4131 | 66.06 | 2 | 268.7 | 5.2 | 87.5 | 6.9 |
| 0 6 −7 | 1.4130 | 66.07 | 2 | 214.8 | 3.4 | 117.8 | 12.5 |
| 4 2 3 | 1.4109 | 66.18 | 2 | 173.7 | 2.2 | 108.0 | 10.5 |

### Ordering F2-1592

DFT's static cell, in P1, has a = 7.490, b = 10.375 and c = 12.668 Å, with α = 104.9°, β = 101.1° and γ = 92.6°. The thermal strain comes from the learned potential's phonons in twelve strained cells. To first order it is the elastic compliance times Σ E·γ/V, where E is a mode's energy with its zero-point part, γ its Grüneisen tensor and V the volume. At 300 K that gives 1.00%, 0.84% and 0.76% along a, b and c. The cell then has a = 7.565, b = 10.462 and c = 12.764 Å, with α = 105.0°, β = 101.1° and γ = 92.6°, which is 2.6% larger in volume. The fractional coordinates are left as DFT's.

#### Thermal motion

An atom of mass m has U = Σ E·e·e*/(m·ω²), averaged over the mesh's wave vectors and summed over the branches, where E is a mode's energy with its zero-point part and e the atom's part of its eigenvector. These come from the learned potential's harmonic phonons, on a mesh of 8×6×6. A finite mesh misses a little of the longest waves' motion. At 300 K the distinct sites have the following, in Å², with B = 8π²U for the mean.

| Element and Wyckoff letter | x | y | z | Least U | Middle | Greatest | Mean U | B |
| --- | --- | --- | --- | --- | --- | --- | --- | --- |
| P a | 0.3232 | 0.4926 | 0.5705 | 0.0096 | 0.0113 | 0.0168 | 0.0126 | 0.99 |
| P a | 0.3193 | 0.6732 | 0.4292 | 0.0099 | 0.0108 | 0.0158 | 0.0122 | 0.96 |
| P a | 0.4539 | 0.1101 | 0.9298 | 0.0093 | 0.0115 | 0.0169 | 0.0126 | 0.99 |
| P a | 0.5528 | 0.3832 | 0.0683 | 0.0100 | 0.0120 | 0.0173 | 0.0131 | 1.03 |
| Rb a | 0.2228 | 0.9130 | 0.6618 | 0.0161 | 0.0177 | 0.0205 | 0.0181 | 1.43 |
| Tl a | 0.8711 | 0.6869 | 0.3372 | 0.0188 | 0.0197 | 0.0242 | 0.0209 | 1.65 |
| Tl a | 0.5151 | 0.7066 | 0.8415 | 0.0187 | 0.0205 | 0.0234 | 0.0209 | 1.65 |
| K a | 0.0537 | 0.3568 | 0.1599 | 0.0189 | 0.0247 | 0.0251 | 0.0229 | 1.81 |
| O a | 0.6974 | 0.4413 | 0.1704 | 0.0105 | 0.0222 | 0.0390 | 0.0239 | 1.89 |
| O a | 0.4157 | 0.1570 | 0.8270 | 0.0101 | 0.0199 | 0.0375 | 0.0225 | 1.78 |
| O a | 0.2774 | 0.5594 | 0.3261 | 0.0104 | 0.0199 | 0.0323 | 0.0208 | 1.65 |
| O a | 0.2494 | 0.4973 | 0.6723 | 0.0101 | 0.0202 | 0.0371 | 0.0225 | 1.77 |
| O a | 0.2608 | 0.1005 | 0.9674 | 0.0103 | 0.0139 | 0.0177 | 0.0140 | 1.10 |
| O a | 0.5782 | 0.2251 | 0.0319 | 0.0110 | 0.0140 | 0.0186 | 0.0145 | 1.15 |
| O a | 0.2058 | 0.3770 | 0.4652 | 0.0108 | 0.0139 | 0.0182 | 0.0143 | 1.13 |
| O a | 0.2732 | 0.6275 | 0.5346 | 0.0107 | 0.0139 | 0.0169 | 0.0139 | 1.09 |
| O a | 0.8958 | 0.4707 | 0.4392 | 0.0119 | 0.0236 | 0.0262 | 0.0206 | 1.63 |
| O a | 0.5454 | 0.9861 | 0.9311 | 0.0123 | 0.0196 | 0.0348 | 0.0222 | 1.76 |
| O a | 0.6806 | 0.7439 | 0.0652 | 0.0112 | 0.0238 | 0.0271 | 0.0207 | 1.64 |
| O a | 0.5184 | 0.4727 | 0.5694 | 0.0125 | 0.0200 | 0.0309 | 0.0211 | 1.67 |
| P a | 0.0038 | 0.1615 | 0.5712 | 0.0096 | 0.0107 | 0.0161 | 0.0121 | 0.96 |
| P a | 0.9867 | 0.3448 | 0.4314 | 0.0103 | 0.0112 | 0.0159 | 0.0124 | 0.98 |
| P a | 0.1168 | 0.7731 | 0.9259 | 0.0092 | 0.0117 | 0.0145 | 0.0118 | 0.93 |
| P a | 0.2223 | 0.0468 | 0.0712 | 0.0101 | 0.0108 | 0.0154 | 0.0121 | 0.95 |
| K a | 0.8822 | 0.5807 | 0.6604 | 0.0183 | 0.0223 | 0.0251 | 0.0219 | 1.73 |
| Tl a | 0.5371 | 0.3552 | 0.3397 | 0.0199 | 0.0217 | 0.0258 | 0.0225 | 1.78 |
| K a | 0.1922 | 0.3769 | 0.8429 | 0.0198 | 0.0212 | 0.0230 | 0.0213 | 1.68 |
| K a | 0.7246 | 0.0280 | 0.1601 | 0.0196 | 0.0203 | 0.0240 | 0.0213 | 1.68 |
| O a | 0.3740 | 0.0993 | 0.1704 | 0.0108 | 0.0212 | 0.0323 | 0.0214 | 1.69 |
| O a | 0.0811 | 0.8158 | 0.8211 | 0.0098 | 0.0233 | 0.0272 | 0.0201 | 1.59 |
| O a | 0.9469 | 0.2351 | 0.3255 | 0.0104 | 0.0234 | 0.0326 | 0.0221 | 1.75 |
| O a | 0.9420 | 0.1679 | 0.6770 | 0.0102 | 0.0226 | 0.0314 | 0.0214 | 1.69 |
| O a | 0.9237 | 0.7701 | 0.9639 | 0.0103 | 0.0145 | 0.0166 | 0.0138 | 1.09 |
| O a | 0.2410 | 0.8884 | 0.0277 | 0.0107 | 0.0145 | 0.0174 | 0.0142 | 1.12 |
| O a | 0.8865 | 0.0419 | 0.4697 | 0.0106 | 0.0155 | 0.0173 | 0.0145 | 1.14 |
| O a | 0.9422 | 0.2931 | 0.5346 | 0.0109 | 0.0151 | 0.0165 | 0.0142 | 1.12 |
| O a | 0.5782 | 0.1356 | 0.4341 | 0.0123 | 0.0215 | 0.0265 | 0.0201 | 1.59 |
| O a | 0.2037 | 0.6476 | 0.9288 | 0.0116 | 0.0207 | 0.0255 | 0.0193 | 1.52 |
| O a | 0.3575 | 0.4034 | 0.0672 | 0.0130 | 0.0213 | 0.0305 | 0.0216 | 1.71 |
| O a | 0.1980 | 0.1439 | 0.5656 | 0.0111 | 0.0204 | 0.0266 | 0.0194 | 1.53 |
| P a | 0.6612 | 0.8210 | 0.5648 | 0.0101 | 0.0113 | 0.0169 | 0.0128 | 1.01 |
| P a | 0.6678 | 0.0097 | 0.4291 | 0.0098 | 0.0122 | 0.0155 | 0.0125 | 0.99 |
| P a | 0.7971 | 0.4484 | 0.9330 | 0.0101 | 0.0113 | 0.0165 | 0.0126 | 1.00 |
| P a | 0.8772 | 0.7247 | 0.0694 | 0.0099 | 0.0103 | 0.0167 | 0.0123 | 0.97 |
| Rb a | 0.5653 | 0.2488 | 0.6648 | 0.0163 | 0.0171 | 0.0206 | 0.0180 | 1.42 |
| Tl a | 0.2085 | 0.0275 | 0.3415 | 0.0186 | 0.0211 | 0.0255 | 0.0217 | 1.72 |
| Rb a | 0.8575 | 0.0415 | 0.8412 | 0.0170 | 0.0182 | 0.0195 | 0.0182 | 1.44 |
| Rb a | 0.3814 | 0.6951 | 0.1639 | 0.0167 | 0.0175 | 0.0214 | 0.0185 | 1.46 |
| O a | 0.0169 | 0.7890 | 0.1724 | 0.0102 | 0.0210 | 0.0346 | 0.0220 | 1.73 |
| O a | 0.7654 | 0.4924 | 0.8285 | 0.0106 | 0.0192 | 0.0359 | 0.0219 | 1.73 |
| O a | 0.6358 | 0.9007 | 0.3232 | 0.0106 | 0.0251 | 0.0311 | 0.0223 | 1.76 |
| O a | 0.5940 | 0.8319 | 0.6694 | 0.0111 | 0.0210 | 0.0360 | 0.0227 | 1.79 |
| O a | 0.5988 | 0.4331 | 0.9640 | 0.0110 | 0.0145 | 0.0191 | 0.0148 | 1.17 |
| O a | 0.9071 | 0.5675 | 0.0379 | 0.0110 | 0.0138 | 0.0182 | 0.0143 | 1.13 |
| O a | 0.5387 | 0.7048 | 0.4619 | 0.0107 | 0.0151 | 0.0184 | 0.0147 | 1.16 |
| O a | 0.6132 | 0.9560 | 0.5289 | 0.0111 | 0.0157 | 0.0185 | 0.0151 | 1.19 |
| O a | 0.2323 | 0.7998 | 0.4310 | 0.0118 | 0.0223 | 0.0273 | 0.0205 | 1.62 |
| O a | 0.8945 | 0.3278 | 0.9381 | 0.0125 | 0.0223 | 0.0287 | 0.0212 | 1.67 |
| O a | 0.0306 | 0.0724 | 0.0777 | 0.0113 | 0.0220 | 0.0266 | 0.0200 | 1.58 |
| O a | 0.8542 | 0.7959 | 0.5613 | 0.0117 | 0.0223 | 0.0286 | 0.0209 | 1.65 |

| T (K) | Mean U of P | Mean U of Rb | Mean U of Tl | Mean U of K | Mean U of O |
| --- | --- | --- | --- | --- | --- |
| 0 | 0.0022 | 0.0026 | 0.0019 | 0.0043 | 0.0043 |
| 100 | 0.0048 | 0.0065 | 0.0073 | 0.0082 | 0.0077 |
| 200 | 0.0085 | 0.0123 | 0.0144 | 0.0149 | 0.0132 |
| 300 | 0.0124 | 0.0182 | 0.0215 | 0.0219 | 0.0190 |
| 400 | 0.0164 | 0.0242 | 0.0286 | 0.0289 | 0.0249 |
| 600 | 0.0243 | 0.0362 | 0.0429 | 0.0432 | 0.0369 |
| 900 | 0.0363 | 0.0542 | 0.0643 | 0.0647 | 0.0550 |

#### The strongest X-ray line, worked through

For −1 1 3, d = 3.3943 Å, so 2θ = 26.23° and sin θ/λ = 0.1473 per Å. Each element's sum is over its atoms in the calculated cell of 60, and holds their phases and thermal factors.

| Element | f (electrons) | Sum, real part | Imaginary part |
| --- | --- | --- | --- |
| P | 11.71 | 0.209 | −2.600 |
| Rb | 31.79 | −0.785 | −3.584 |
| Tl | 73.13 | 1.288 | −3.425 |
| K | 15.33 | −0.234 | −3.700 |
| O | 6.52 | 0.366 | 5.118 |

Adding f times each sum gives |F| = 424.0 electrons. The line's strength is |F|² times the number of equivalent reflections, 2, times the Lorentz and polarisation factor (1 + cos²2θ)/(sin²θ·cos θ) = 36.0. Neutrons have the same form without the factor 1 + cos²2θ.

#### Lines

From 2θ = 3.1° to 70°, 320 distinct reflections reach 1% of the strongest for X-rays or for neutrons. These are the 150 strongest. Reflections that overlap are listed apart.

| h k l | d (Å) | 2θ (°) | Equivalents | X-ray F (electrons) | X-ray strength (strongest = 100) | Neutron F (fm) | Neutron strength (strongest = 100) |
| --- | --- | --- | --- | --- | --- | --- | --- |
| 0 0 1 | 12.0512 | 7.33 | 2 | 98.5 | 72.9 | 6.1 | 2.1 |
| 0 1 0 | 10.0548 | 8.79 | 2 | 61.6 | 19.8 | 6.7 | 1.8 |
| 1 0 0 | 7.3877 | 11.97 | 2 | 72.2 | 14.6 | 5.1 | 0.6 |
| 1 0 −1 | 6.9893 | 12.65 | 2 | 52.8 | 7.0 | 4.1 | 0.3 |
| 0 1 1 | 6.8547 | 12.90 | 2 | 69.7 | 11.7 | 8.2 | 1.2 |
| 1 −1 0 | 6.2597 | 14.14 | 2 | 133.8 | 35.7 | 10.2 | 1.6 |
| 0 0 2 | 6.0256 | 14.69 | 2 | 191.3 | 67.5 | 75.7 | 82.2 |
| 1 1 −1 | 5.9184 | 14.96 | 2 | 59.6 | 6.3 | 5.0 | 0.3 |
| 1 1 0 | 5.6882 | 15.57 | 2 | 73.7 | 8.9 | 7.4 | 0.7 |
| −1 1 1 | 5.5750 | 15.88 | 2 | 162.7 | 41.6 | 72.2 | 64.0 |
| 1 −1 1 | 5.5353 | 16.00 | 2 | 176.9 | 48.5 | 76.1 | 70.1 |
| 1 0 −2 | 5.2421 | 16.90 | 2 | 70.0 | 6.8 | 9.5 | 1.0 |
| 0 2 0 | 5.0274 | 17.63 | 2 | 71.5 | 6.5 | 6.8 | 0.5 |
| 1 1 −2 | 5.0023 | 17.72 | 2 | 68.7 | 5.9 | 6.3 | 0.4 |
| 1 −2 0 | 4.3643 | 20.33 | 2 | 79.9 | 6.0 | 11.1 | 0.9 |
| −1 1 2 | 4.3602 | 20.35 | 2 | 104.5 | 10.3 | 39.3 | 11.6 |
| 1 −1 2 | 4.3223 | 20.53 | 2 | 115.9 | 12.5 | 32.2 | 7.7 |
| 1 2 −1 | 4.2103 | 21.08 | 2 | 178.8 | 28.1 | 11.2 | 0.9 |
| 0 0 3 | 4.0171 | 22.11 | 2 | 112.0 | 10.0 | 7.5 | 0.4 |
| 1 2 0 | 3.9755 | 22.35 | 2 | 154.0 | 18.5 | 40.7 | 10.4 |
| 1 2 −2 | 3.9740 | 22.35 | 2 | 152.3 | 18.1 | 35.1 | 7.8 |
| 2 1 −1 | 3.5034 | 25.40 | 2 | 238.4 | 33.8 | 34.6 | 5.9 |
| 0 3 −1 | 3.4838 | 25.55 | 2 | 123.5 | 9.0 | 31.1 | 4.7 |
| 1 2 1 | 3.4522 | 25.79 | 2 | 328.3 | 62.2 | 34.5 | 5.7 |
| 1 2 −3 | 3.4504 | 25.80 | 2 | 339.9 | 66.5 | 34.0 | 5.5 |
| −1 1 3 | 3.3943 | 26.23 | 2 | 424.0 | 100.0 | 53.3 | 13.2 |
| 2 1 −2 | 3.3682 | 26.44 | 2 | 175.7 | 16.9 | 59.9 | 16.4 |
| 1 −1 3 | 3.3674 | 26.45 | 2 | 423.7 | 98.1 | 53.7 | 13.1 |
| 2 1 0 | 3.3602 | 26.50 | 2 | 286.2 | 44.6 | 69.6 | 22.0 |
| 0 3 0 | 3.3516 | 26.57 | 2 | 358.1 | 69.4 | 77.6 | 27.2 |
| 0 3 −2 | 3.3420 | 26.65 | 2 | 383.0 | 78.9 | 80.3 | 29.0 |
| 2 −2 0 | 3.1298 | 28.50 | 2 | 414.4 | 80.1 | 114.9 | 52.2 |
| −2 2 1 | 3.0358 | 29.40 | 2 | 335.2 | 49.0 | 50.1 | 9.4 |
| 2 1 −3 | 3.0345 | 29.41 | 2 | 390.9 | 66.6 | 98.6 | 36.2 |
| 0 3 1 | 3.0230 | 29.52 | 2 | 311.8 | 42.1 | 93.5 | 32.3 |
| 2 −2 1 | 3.0229 | 29.53 | 2 | 294.7 | 37.6 | 45.9 | 7.8 |
| 2 1 1 | 3.0229 | 29.53 | 2 | 394.1 | 67.2 | 97.1 | 34.9 |
| 0 0 4 | 3.0128 | 29.63 | 2 | 321.4 | 44.4 | 44.6 | 7.3 |
| 0 3 −3 | 3.0091 | 29.66 | 2 | 220.8 | 20.9 | 86.8 | 27.6 |
| 1 2 2 | 2.9073 | 30.73 | 2 | 94.9 | 3.6 | 80.8 | 22.4 |
| 1 2 −4 | 2.9056 | 30.75 | 2 | 214.2 | 18.2 | 86.7 | 25.7 |
| −2 2 2 | 2.7875 | 32.08 | 2 | 147.6 | 7.9 | 41.1 | 5.3 |
| 2 −2 2 | 2.7676 | 32.32 | 2 | 239.8 | 20.5 | 64.5 | 13.0 |
| −1 1 4 | 2.7240 | 32.85 | 2 | 282.1 | 27.4 | 87.1 | 23.0 |
| 1 −1 4 | 2.7055 | 33.08 | 2 | 201.3 | 13.7 | 77.0 | 17.7 |
| 2 1 −4 | 2.6461 | 33.85 | 2 | 139.5 | 6.3 | 30.3 | 2.6 |
| 0 3 2 | 2.6389 | 33.94 | 2 | 223.4 | 16.0 | 30.1 | 2.6 |
| 0 3 −4 | 2.6250 | 34.13 | 2 | 222.6 | 15.7 | 31.6 | 2.8 |
| 1 −4 1 | 2.5046 | 35.82 | 2 | 183.5 | 9.6 | 12.5 | 0.4 |
| −2 2 3 | 2.4795 | 36.20 | 2 | 142.9 | 5.7 | 31.8 | 2.6 |
| 3 0 −2 | 2.4692 | 36.36 | 2 | 313.9 | 27.2 | 120.1 | 36.2 |
| 3 0 0 | 2.4626 | 36.46 | 2 | 348.9 | 33.4 | 123.5 | 38.1 |
| 2 −2 3 | 2.4585 | 36.52 | 2 | 184.6 | 9.3 | 21.7 | 1.2 |
| 1 −4 0 | 2.4558 | 36.56 | 2 | 130.0 | 4.6 | 113.6 | 32.1 |
| 1 2 3 | 2.4508 | 36.64 | 2 | 434.3 | 51.1 | 197.8 | 96.9 |
| 1 2 −5 | 2.4495 | 36.66 | 2 | 421.7 | 48.1 | 201.1 | 100.0 |
| 1 −4 2 | 2.4486 | 36.67 | 2 | 261.6 | 18.5 | 122.5 | 37.1 |
| 3 0 −3 | 2.3298 | 38.61 | 2 | 297.4 | 21.3 | 107.2 | 25.9 |
| −1 4 1 | 2.3188 | 38.80 | 2 | 368.8 | 32.5 | 108.2 | 26.1 |
| 3 0 1 | 2.3187 | 38.81 | 2 | 173.3 | 7.2 | 94.5 | 19.9 |
| 1 −4 3 | 2.3068 | 39.01 | 2 | 342.1 | 27.6 | 99.9 | 22.0 |
| 2 1 −5 | 2.2893 | 39.32 | 2 | 202.4 | 9.5 | 46.4 | 4.7 |
| 2 1 3 | 2.2793 | 39.50 | 2 | 249.9 | 14.3 | 60.0 | 7.8 |
| 0 3 −5 | 2.2729 | 39.62 | 2 | 174.9 | 7.0 | 55.7 | 6.7 |
| −1 1 5 | 2.2559 | 39.93 | 2 | 173.4 | 6.7 | 36.7 | 2.9 |
| 1 −1 5 | 2.2427 | 40.18 | 2 | 198.6 | 8.7 | 26.6 | 1.5 |
| −2 2 4 | 2.1801 | 41.38 | 2 | 252.9 | 13.2 | 46.8 | 4.4 |
| 3 0 −4 | 2.1407 | 42.18 | 2 | 231.6 | 10.6 | 16.6 | 0.5 |
| 3 0 2 | 2.1278 | 42.45 | 2 | 233.2 | 10.6 | 19.1 | 0.7 |
| 2 4 −2 | 2.1052 | 42.93 | 2 | 154.6 | 4.6 | 80.1 | 12.0 |
| 1 2 4 | 2.0923 | 43.20 | 2 | 325.9 | 19.9 | 94.1 | 16.3 |
| 1 2 −6 | 2.0912 | 43.23 | 2 | 289.7 | 15.7 | 90.9 | 15.2 |
| 2 4 −1 | 2.0740 | 43.61 | 2 | 256.7 | 12.1 | 64.9 | 7.6 |
| 2 4 −3 | 2.0736 | 43.61 | 2 | 223.6 | 9.2 | 60.7 | 6.7 |
| 0 0 6 | 2.0085 | 45.10 | 2 | 307.7 | 16.1 | 51.2 | 4.5 |
| 3 3 −2 | 1.9990 | 45.33 | 2 | 420.2 | 29.8 | 138.7 | 32.6 |
| 1 5 −2 | 1.9917 | 45.51 | 2 | 347.3 | 20.2 | 135.6 | 31.0 |
| 2 1 −6 | 1.9898 | 45.55 | 2 | 209.0 | 7.3 | 31.2 | 1.6 |
| 0 3 4 | 1.9871 | 45.62 | 2 | 247.9 | 10.2 | 30.8 | 1.6 |
| 2 1 4 | 1.9816 | 45.75 | 2 | 193.0 | 6.2 | 41.7 | 2.9 |
| 0 3 −6 | 1.9772 | 45.86 | 2 | 237.0 | 9.2 | 34.9 | 2.0 |
| −3 3 2 | 1.9770 | 45.86 | 2 | 267.1 | 11.7 | 50.4 | 4.2 |
| 3 −3 2 | 1.9664 | 46.12 | 2 | 278.2 | 12.5 | 54.4 | 4.9 |
| 1 5 −1 | 1.9661 | 46.13 | 2 | 226.0 | 8.3 | 15.5 | 0.4 |
| 1 5 −3 | 1.9640 | 46.18 | 2 | 208.3 | 7.0 | 12.5 | 0.3 |
| −1 4 3 | 1.9330 | 46.97 | 2 | 251.2 | 9.8 | 55.6 | 4.9 |
| 3 0 3 | 1.9263 | 47.14 | 2 | 208.3 | 6.7 | 65.2 | 6.7 |
| 1 −4 5 | 1.9191 | 47.33 | 2 | 281.0 | 12.1 | 62.9 | 6.2 |
| −2 2 5 | 1.9177 | 47.37 | 2 | 234.4 | 8.4 | 95.8 | 14.4 |
| 2 −2 5 | 1.9016 | 47.79 | 2 | 271.9 | 11.1 | 100.4 | 15.6 |
| 3 3 −4 | 1.8986 | 47.87 | 2 | 245.3 | 9.0 | 54.7 | 4.6 |
| 3 3 0 | 1.8961 | 47.94 | 2 | 264.8 | 10.4 | 64.8 | 6.5 |
| −4 1 1 | 1.8741 | 48.54 | 2 | 211.6 | 6.5 | 53.4 | 4.3 |
| 2 −5 1 | 1.8651 | 48.79 | 2 | 198.8 | 5.6 | 42.9 | 2.8 |
| 2 4 1 | 1.8651 | 48.79 | 2 | 277.9 | 11.0 | 12.1 | 0.2 |
| 2 4 −5 | 1.8642 | 48.81 | 2 | 275.1 | 10.8 | 9.7 | 0.1 |
| 4 −1 0 | 1.8497 | 49.22 | 2 | 208.5 | 6.1 | 50.7 | 3.8 |
| 2 −5 0 | 1.8454 | 49.34 | 2 | 268.4 | 10.0 | 74.5 | 8.1 |
| 2 −5 2 | 1.8409 | 49.47 | 2 | 234.6 | 7.6 | 65.1 | 6.2 |
| 1 2 5 | 1.8132 | 50.28 | 2 | 170.1 | 3.9 | 87.2 | 10.8 |
| 1 2 −7 | 1.8124 | 50.30 | 2 | 198.5 | 5.2 | 90.0 | 11.5 |
| −4 1 3 | 1.7934 | 50.87 | 2 | 283.1 | 10.4 | 115.0 | 18.4 |
| −2 5 1 | 1.7858 | 51.11 | 2 | 189.1 | 4.6 | 98.2 | 13.3 |
| 4 −1 1 | 1.7857 | 51.11 | 2 | 268.8 | 9.3 | 104.0 | 15.0 |
| 2 −5 3 | 1.7776 | 51.36 | 2 | 127.0 | 2.0 | 90.8 | 11.3 |
| 3 0 −6 | 1.7474 | 52.31 | 2 | 254.0 | 7.9 | 35.3 | 1.7 |
| 3 0 4 | 1.7357 | 52.69 | 2 | 236.6 | 6.7 | 30.9 | 1.3 |
| −3 3 4 | 1.7224 | 53.13 | 2 | 300.4 | 10.6 | 20.6 | 0.5 |
| 3 −3 4 | 1.7084 | 53.60 | 2 | 284.5 | 9.3 | 14.1 | 0.3 |
| −2 2 6 | 1.6972 | 53.99 | 2 | 270.5 | 8.3 | 126.0 | 20.1 |
| 2 −2 6 | 1.6837 | 54.45 | 2 | 276.7 | 8.5 | 126.8 | 20.1 |
| 0 6 0 | 1.6758 | 54.73 | 2 | 236.7 | 6.2 | 22.1 | 0.6 |
| 0 6 −4 | 1.6710 | 54.90 | 2 | 258.3 | 7.3 | 31.3 | 1.2 |
| 3 3 −6 | 1.6674 | 55.03 | 2 | 230.2 | 5.7 | 67.4 | 5.6 |
| 1 5 2 | 1.6640 | 55.15 | 2 | 225.9 | 5.5 | 67.2 | 5.5 |
| −1 1 7 | 1.6637 | 55.16 | 2 | 304.1 | 10.0 | 49.5 | 3.0 |
| 1 −1 7 | 1.6563 | 55.43 | 2 | 268.8 | 7.7 | 57.4 | 4.0 |
| 4 2 −5 | 1.6083 | 57.23 | 2 | 256.2 | 6.5 | 89.0 | 9.1 |
| 4 2 1 | 1.6031 | 57.44 | 2 | 261.1 | 6.7 | 86.3 | 8.6 |
| 0 6 1 | 1.6013 | 57.51 | 2 | 214.1 | 4.5 | 105.0 | 12.6 |
| −4 1 5 | 1.5968 | 57.69 | 2 | 237.8 | 5.5 | 61.4 | 4.3 |
| 0 6 −5 | 1.5950 | 57.75 | 2 | 132.2 | 1.7 | 97.0 | 10.7 |
| 4 −1 3 | 1.5859 | 58.12 | 2 | 244.8 | 5.7 | 63.8 | 4.6 |
| −1 4 5 | 1.5726 | 58.66 | 2 | 272.5 | 7.0 | 54.6 | 3.3 |
| 1 −4 7 | 1.5613 | 59.12 | 2 | 267.7 | 6.6 | 57.8 | 3.7 |
| −4 4 1 | 1.5536 | 59.45 | 2 | 308.4 | 8.7 | 95.4 | 9.9 |
| 4 −4 1 | 1.5502 | 59.59 | 2 | 334.5 | 10.1 | 108.0 | 12.6 |
| 3 3 −7 | 1.5404 | 60.01 | 2 | 107.8 | 1.0 | 83.1 | 7.4 |
| 1 5 3 | 1.5378 | 60.12 | 2 | 188.6 | 3.2 | 99.4 | 10.6 |
| 3 3 3 | 1.5370 | 60.16 | 2 | 86.8 | 0.7 | 82.6 | 7.3 |
| 1 5 −7 | 1.5328 | 60.34 | 2 | 233.3 | 4.8 | 102.8 | 11.2 |
| 4 −4 2 | 1.5115 | 61.28 | 2 | 154.5 | 2.0 | 97.0 | 9.8 |
| 0 0 8 | 1.5064 | 61.51 | 2 | 256.7 | 5.6 | 173.7 | 31.2 |
| −4 4 3 | 1.4625 | 63.57 | 2 | 194.7 | 3.0 | 80.0 | 6.3 |
| 1 −1 8 | 1.4617 | 63.61 | 2 | 189.7 | 2.8 | 81.2 | 6.5 |
| 2 4 4 | 1.4536 | 64.00 | 2 | 212.2 | 3.5 | 95.0 | 8.8 |
| 2 4 −8 | 1.4528 | 64.04 | 2 | 213.7 | 3.5 | 96.1 | 9.0 |
| 5 1 −4 | 1.4452 | 64.42 | 2 | 221.4 | 3.7 | 100.9 | 9.8 |
| 5 1 0 | 1.4413 | 64.62 | 2 | 252.5 | 4.8 | 119.4 | 13.7 |
| 1 −7 0 | 1.4372 | 64.82 | 2 | 120.9 | 1.1 | 98.5 | 9.3 |
| 1 −7 4 | 1.4328 | 65.04 | 2 | 205.8 | 3.2 | 118.7 | 13.4 |
| −5 2 3 | 1.4306 | 65.16 | 2 | 164.3 | 2.0 | 76.7 | 5.6 |
| 4 2 −7 | 1.4200 | 65.70 | 2 | 255.5 | 4.8 | 122.7 | 14.1 |
| 3 3 −8 | 1.4185 | 65.78 | 2 | 291.7 | 6.2 | 97.4 | 8.9 |
| 1 5 4 | 1.4166 | 65.88 | 2 | 251.7 | 4.6 | 95.6 | 8.6 |
| 0 6 3 | 1.4154 | 65.94 | 2 | 91.8 | 0.6 | 112.2 | 11.8 |
| 3 3 4 | 1.4153 | 65.95 | 2 | 289.2 | 6.1 | 94.6 | 8.4 |
| 4 2 3 | 1.4140 | 66.02 | 2 | 259.3 | 4.9 | 117.0 | 12.8 |
| 1 5 −8 | 1.4119 | 66.13 | 2 | 244.2 | 4.3 | 92.8 | 8.0 |
| 0 6 −7 | 1.4082 | 66.32 | 2 | 160.4 | 1.8 | 116.5 | 12.6 |

### Limits

As a test, six supercells were drawn from the harmonic phonons' own distribution of displacements, with zero-point motion. This is the rms force that the harmonic constants miss in them, as a share of the whole, at the first of 100, 300 and 600 K where it passes 40%. The test's supercell is smaller than the phonons', and has harmonic constants of its own. A large share need not shift an element's mean frequency much.

| T (K) | All atoms of ordering F2-229 | P | Rb | K | O | Tl |
| --- | --- | --- | --- | --- | --- | --- |
| 300 | 23% | 20% | 37% | 41% | 24% | 39% |

| T (K) | All atoms of ordering F2-895 | P | Rb | Tl | K | O |
| --- | --- | --- | --- | --- | --- | --- |
| 300 | 24% | 22% | 34% | 42% | 44% | 26% |

| T (K) | All atoms of ordering F2-1592 | P | Rb | Tl | K | O |
| --- | --- | --- | --- | --- | --- | --- |
| 300 | 23% | 21% | 37% | 41% | 40% | 25% |

Texture, absorption, anomalous scattering and diffuse scattering are left out. Each ordering is periodic, so lines that come only from its order would be weaker, broader or absent in a disordered sample. With the force constants interpolated between the supercell's own wave vectors, ordering F2-229 has imaginary modes down to 0.18i THz, which are left out of any sum that meets them. At q = (−1/10, −1/10, 1/10) in the conventional cell's reciprocal axes, interpolation gives 0.18i THz, and a supercell that holds that wave vector gives 0.32 THz. So that mode is an artefact of the interpolation. With the force constants interpolated between the supercell's own wave vectors, ordering F2-895 has imaginary modes down to 0.22i THz, which are left out of any sum that meets them. At q = (−1/9, −1/9, 1/9) in the conventional cell's reciprocal axes, interpolation gives 0.22i THz, and a supercell that holds that wave vector gives 0.35 THz. So that mode is an artefact of the interpolation. With the force constants interpolated between the supercell's own wave vectors, ordering F2-1592 has imaginary modes down to 0.26i THz, which are left out of any sum that meets them. At q = (−1/9, −1/9, 1/9) in the conventional cell's reciprocal axes, interpolation gives 0.26i THz, and a supercell that holds that wave vector gives 0.35 THz. So that mode is an artefact of the interpolation. For K in ordering F2-229 41% of the rms force isn't harmonic at 300 K, so that element's motion is rough from there. For K in ordering F2-895 44% of the rms force isn't harmonic at 300 K, so that element's motion is rough from there. For Tl in ordering F2-1592 41% of the rms force isn't harmonic at 300 K, so that element's motion is rough from there. No separate long-range electric term is added to the phonons, so the splitting of longitudinal from transverse optical modes is missing at Γ and rough near it.

## Local structure and the atoms' vibrations of polymorph F2

The phonons here are calculated in the learned interatomic potential that was used for the structure search.

Total scattering and X-ray absorption fine structure see distances between atoms, blurred by vibration. Neighbours tend to move together, so the blur is less than their separate motions would give. For two atoms joined by the unit vector d, the mean square relative displacement is σ² = d·U₁·d + d·U₂·d − 2⟨(d·u₁)(d·u₂)⟩, where U is an atom's own mean square displacement and the last term is summed over all the phonons with their phases.

Polymorph F2 is an ensemble of orderings. This covers ordering F2-229 (P1, 60 atoms), ordering F2-895 (P1, 60 atoms) and ordering F2-1592 (P1, 60 atoms), which stand for 40%, 35% and 22% of its weight at 300 K, each for itself and for any uncalculated orderings that are assigned to it.

### Ordering F2-229

The phonons are the learned potential's, from a supercell of 2940 atoms and a mesh of 8×6×6 wave vectors. Distances are those of its static structure, with no thermal expansion.

#### Near contacts

Each row is a set of contacts that symmetry makes equal, in the first shell of its two elements. Two elements are listed if their shortest distance is within 1.25 times the larger of their nearest-neighbour distances. A shell ends at the widest gap in their distances that begins within 1.35 times the shortest. σ² is in Å². The last column is the share of the two atoms' separate motion at 300 K that their moving together removes.

| Pair | Length (Å) | In the primitive cell | σ² at 20 K | σ² at 100 K | σ² at 200 K | σ² at 300 K | σ² at 450 K | σ² at 600 K | Correlation |
| --- | --- | --- | --- | --- | --- | --- | --- | --- | --- |
| P–O | 1.480 | 1 | 0.0013 | 0.0013 | 0.0013 | 0.0013 | 0.0014 | 0.0015 | 95% |
| P–O | 1.480 | 1 | 0.0013 | 0.0013 | 0.0013 | 0.0013 | 0.0014 | 0.0015 | 95% |
| P–O | 1.481 | 1 | 0.0013 | 0.0013 | 0.0013 | 0.0013 | 0.0014 | 0.0015 | 94% |
| P–O | 1.481 | 1 | 0.0013 | 0.0013 | 0.0013 | 0.0013 | 0.0014 | 0.0015 | 95% |
| P–O | 1.482 | 1 | 0.0013 | 0.0013 | 0.0013 | 0.0013 | 0.0014 | 0.0015 | 95% |
| P–O | 1.482 | 1 | 0.0013 | 0.0013 | 0.0013 | 0.0013 | 0.0014 | 0.0015 | 94% |
| P–O | 1.482 | 1 | 0.0013 | 0.0013 | 0.0013 | 0.0013 | 0.0014 | 0.0015 | 95% |
| P–O | 1.482 | 1 | 0.0013 | 0.0013 | 0.0013 | 0.0013 | 0.0014 | 0.0015 | 95% |
| P–O | 1.482 | 1 | 0.0013 | 0.0013 | 0.0013 | 0.0014 | 0.0014 | 0.0015 | 95% |
| P–O | 1.482 | 1 | 0.0013 | 0.0013 | 0.0013 | 0.0013 | 0.0014 | 0.0015 | 95% |
| P–O | 1.482 | 1 | 0.0013 | 0.0013 | 0.0013 | 0.0014 | 0.0014 | 0.0015 | 95% |
| P–O | 1.482 | 1 | 0.0013 | 0.0013 | 0.0013 | 0.0013 | 0.0014 | 0.0015 | 94% |
| P–O | 1.482 | 1 | 0.0013 | 0.0013 | 0.0013 | 0.0013 | 0.0014 | 0.0015 | 94% |
| P–O | 1.483 | 1 | 0.0013 | 0.0013 | 0.0013 | 0.0014 | 0.0014 | 0.0015 | 94% |
| P–O | 1.483 | 1 | 0.0013 | 0.0013 | 0.0013 | 0.0014 | 0.0014 | 0.0015 | 94% |
| P–O | 1.484 | 1 | 0.0013 | 0.0013 | 0.0013 | 0.0014 | 0.0014 | 0.0015 | 94% |
| P–O | 1.484 | 1 | 0.0013 | 0.0013 | 0.0013 | 0.0014 | 0.0014 | 0.0015 | 94% |
| P–O | 1.484 | 1 | 0.0013 | 0.0013 | 0.0013 | 0.0014 | 0.0014 | 0.0015 | 94% |
| P–O | 1.484 | 1 | 0.0013 | 0.0013 | 0.0013 | 0.0014 | 0.0014 | 0.0015 | 95% |
| P–O | 1.484 | 1 | 0.0013 | 0.0013 | 0.0013 | 0.0014 | 0.0014 | 0.0015 | 94% |
| P–O | 1.486 | 1 | 0.0013 | 0.0014 | 0.0014 | 0.0014 | 0.0014 | 0.0016 | 94% |
| P–O | 1.486 | 1 | 0.0014 | 0.0014 | 0.0014 | 0.0014 | 0.0014 | 0.0016 | 95% |
| P–O | 1.487 | 1 | 0.0014 | 0.0014 | 0.0014 | 0.0014 | 0.0014 | 0.0016 | 95% |
| P–O | 1.489 | 1 | 0.0014 | 0.0014 | 0.0014 | 0.0014 | 0.0015 | 0.0016 | 94% |
| P–O | 1.603 | 1 | 0.0018 | 0.0018 | 0.0019 | 0.0020 | 0.0022 | 0.0025 | 92% |
| P–O | 1.605 | 1 | 0.0018 | 0.0018 | 0.0019 | 0.0020 | 0.0022 | 0.0025 | 92% |
| P–O | 1.605 | 1 | 0.0018 | 0.0018 | 0.0019 | 0.0020 | 0.0022 | 0.0026 | 93% |
| P–O | 1.605 | 1 | 0.0018 | 0.0018 | 0.0019 | 0.0020 | 0.0022 | 0.0025 | 93% |
| P–O | 1.605 | 1 | 0.0018 | 0.0018 | 0.0019 | 0.0020 | 0.0022 | 0.0025 | 93% |
| P–O | 1.607 | 1 | 0.0018 | 0.0018 | 0.0019 | 0.0020 | 0.0022 | 0.0025 | 92% |
| P–O | 1.608 | 1 | 0.0018 | 0.0019 | 0.0019 | 0.0020 | 0.0023 | 0.0026 | 92% |
| P–O | 1.608 | 1 | 0.0018 | 0.0019 | 0.0019 | 0.0020 | 0.0022 | 0.0026 | 92% |
| P–O | 1.608 | 1 | 0.0018 | 0.0019 | 0.0019 | 0.0020 | 0.0023 | 0.0026 | 93% |
| P–O | 1.608 | 1 | 0.0018 | 0.0019 | 0.0019 | 0.0020 | 0.0022 | 0.0026 | 93% |
| P–O | 1.608 | 1 | 0.0018 | 0.0018 | 0.0019 | 0.0020 | 0.0022 | 0.0026 | 92% |
| P–O | 1.609 | 1 | 0.0018 | 0.0019 | 0.0019 | 0.0020 | 0.0022 | 0.0026 | 92% |
| P–O | 1.609 | 1 | 0.0019 | 0.0019 | 0.0019 | 0.0020 | 0.0023 | 0.0026 | 92% |
| P–O | 1.609 | 1 | 0.0018 | 0.0019 | 0.0019 | 0.0020 | 0.0022 | 0.0026 | 92% |
| P–O | 1.610 | 1 | 0.0019 | 0.0019 | 0.0019 | 0.0020 | 0.0023 | 0.0026 | 91% |
| P–O | 1.611 | 1 | 0.0019 | 0.0019 | 0.0019 | 0.0020 | 0.0022 | 0.0026 | 92% |
| P–O | 1.612 | 1 | 0.0019 | 0.0019 | 0.0019 | 0.0020 | 0.0023 | 0.0026 | 92% |
| P–O | 1.612 | 1 | 0.0019 | 0.0019 | 0.0019 | 0.0020 | 0.0023 | 0.0027 | 92% |
| P–O | 1.612 | 1 | 0.0019 | 0.0019 | 0.0019 | 0.0020 | 0.0023 | 0.0026 | 92% |
| P–O | 1.613 | 1 | 0.0019 | 0.0019 | 0.0019 | 0.0020 | 0.0023 | 0.0027 | 92% |
| P–O | 1.614 | 1 | 0.0019 | 0.0019 | 0.0019 | 0.0020 | 0.0023 | 0.0026 | 92% |
| P–O | 1.614 | 1 | 0.0019 | 0.0019 | 0.0019 | 0.0020 | 0.0023 | 0.0027 | 92% |
| P–O | 1.614 | 1 | 0.0019 | 0.0019 | 0.0019 | 0.0020 | 0.0023 | 0.0027 | 92% |
| P–O | 1.616 | 1 | 0.0019 | 0.0019 | 0.0019 | 0.0020 | 0.0023 | 0.0027 | 92% |
| K–O | 2.742 | 1 | 0.0061 | 0.0087 | 0.0141 | 0.0201 | 0.0293 | 0.0386 | 37% |
| K–O | 2.750 | 1 | 0.0060 | 0.0086 | 0.0140 | 0.0199 | 0.0290 | 0.0382 | 38% |
| K–O | 2.758 | 1 | 0.0073 | 0.0093 | 0.0144 | 0.0203 | 0.0296 | 0.0390 | 52% |
| K–O | 2.782 | 1 | 0.0076 | 0.0100 | 0.0159 | 0.0225 | 0.0329 | 0.0434 | 51% |
| K–O | 2.783 | 1 | 0.0079 | 0.0109 | 0.0179 | 0.0255 | 0.0373 | 0.0494 | 49% |
| K–O | 2.792 | 1 | 0.0064 | 0.0095 | 0.0158 | 0.0227 | 0.0332 | 0.0438 | 31% |
| K–O | 2.794 | 1 | 0.0061 | 0.0090 | 0.0148 | 0.0211 | 0.0309 | 0.0407 | 30% |
| K–O | 2.799 | 1 | 0.0081 | 0.0110 | 0.0179 | 0.0255 | 0.0373 | 0.0493 | 49% |
| K–O | 2.801 | 1 | 0.0063 | 0.0093 | 0.0153 | 0.0218 | 0.0318 | 0.0420 | 32% |
| K–O | 2.803 | 1 | 0.0063 | 0.0094 | 0.0157 | 0.0224 | 0.0328 | 0.0433 | 29% |
| K–O | 2.804 | 1 | 0.0080 | 0.0108 | 0.0175 | 0.0249 | 0.0364 | 0.0480 | 47% |
| K–O | 2.812 | 1 | 0.0078 | 0.0101 | 0.0160 | 0.0227 | 0.0331 | 0.0437 | 45% |
| K–O | 2.832 | 1 | 0.0070 | 0.0107 | 0.0181 | 0.0261 | 0.0383 | 0.0506 | 29% |
| K–O | 2.833 | 1 | 0.0080 | 0.0107 | 0.0172 | 0.0245 | 0.0358 | 0.0473 | 44% |
| K–O | 2.836 | 1 | 0.0065 | 0.0101 | 0.0170 | 0.0244 | 0.0358 | 0.0473 | 25% |
| K–O | 2.841 | 1 | 0.0083 | 0.0114 | 0.0187 | 0.0266 | 0.0390 | 0.0516 | 39% |
| K–O | 2.848 | 1 | 0.0083 | 0.0113 | 0.0184 | 0.0263 | 0.0385 | 0.0509 | 39% |
| K–O | 2.862 | 1 | 0.0084 | 0.0115 | 0.0188 | 0.0268 | 0.0393 | 0.0519 | 40% |
| K–O | 2.868 | 1 | 0.0086 | 0.0121 | 0.0200 | 0.0287 | 0.0421 | 0.0557 | 36% |
| K–O | 2.871 | 1 | 0.0086 | 0.0122 | 0.0201 | 0.0289 | 0.0424 | 0.0560 | 36% |
| K–O | 2.872 | 1 | 0.0091 | 0.0137 | 0.0233 | 0.0337 | 0.0496 | 0.0657 | 36% |
| K–O | 2.875 | 1 | 0.0093 | 0.0140 | 0.0238 | 0.0345 | 0.0508 | 0.0673 | 36% |
| K–O | 2.875 | 1 | 0.0090 | 0.0134 | 0.0226 | 0.0326 | 0.0480 | 0.0635 | 35% |
| K–O | 2.962 | 1 | 0.0093 | 0.0141 | 0.0239 | 0.0345 | 0.0508 | 0.0673 | 20% |
| K–O | 3.072 | 1 | 0.0072 | 0.0111 | 0.0187 | 0.0269 | 0.0394 | 0.0521 | 23% |
| K–O | 3.102 | 1 | 0.0072 | 0.0114 | 0.0193 | 0.0277 | 0.0407 | 0.0539 | 24% |
| K–O | 3.153 | 1 | 0.0074 | 0.0116 | 0.0197 | 0.0284 | 0.0417 | 0.0551 | 22% |
| K–O | 3.184 | 1 | 0.0074 | 0.0118 | 0.0201 | 0.0290 | 0.0426 | 0.0563 | 23% |
| Rb–O | 2.843 | 1 | 0.0047 | 0.0071 | 0.0117 | 0.0167 | 0.0244 | 0.0321 | 42% |
| Rb–O | 2.845 | 1 | 0.0048 | 0.0073 | 0.0122 | 0.0174 | 0.0254 | 0.0335 | 48% |
| Rb–O | 2.868 | 1 | 0.0050 | 0.0078 | 0.0131 | 0.0187 | 0.0274 | 0.0361 | 42% |
| Rb–O | 2.878 | 1 | 0.0049 | 0.0078 | 0.0131 | 0.0187 | 0.0274 | 0.0362 | 40% |
| Rb–O | 2.884 | 1 | 0.0061 | 0.0082 | 0.0130 | 0.0184 | 0.0268 | 0.0354 | 51% |
| Rb–O | 2.885 | 1 | 0.0052 | 0.0083 | 0.0141 | 0.0202 | 0.0296 | 0.0392 | 40% |
| Rb–O | 2.888 | 1 | 0.0066 | 0.0090 | 0.0147 | 0.0209 | 0.0306 | 0.0404 | 54% |
| Rb–O | 2.889 | 1 | 0.0049 | 0.0077 | 0.0130 | 0.0186 | 0.0272 | 0.0359 | 36% |
| Rb–O | 2.890 | 1 | 0.0050 | 0.0078 | 0.0131 | 0.0188 | 0.0276 | 0.0364 | 39% |
| Rb–O | 2.891 | 1 | 0.0049 | 0.0078 | 0.0131 | 0.0188 | 0.0275 | 0.0364 | 40% |
| Rb–O | 2.897 | 1 | 0.0066 | 0.0092 | 0.0151 | 0.0215 | 0.0315 | 0.0416 | 52% |
| Rb–O | 2.920 | 1 | 0.0064 | 0.0087 | 0.0140 | 0.0198 | 0.0290 | 0.0382 | 50% |
| Rb–O | 2.922 | 1 | 0.0062 | 0.0085 | 0.0137 | 0.0194 | 0.0283 | 0.0374 | 47% |
| Rb–O | 2.928 | 1 | 0.0064 | 0.0089 | 0.0143 | 0.0203 | 0.0297 | 0.0392 | 47% |
| Rb–O | 2.940 | 1 | 0.0070 | 0.0102 | 0.0170 | 0.0244 | 0.0358 | 0.0473 | 46% |
| Rb–O | 2.958 | 1 | 0.0071 | 0.0104 | 0.0175 | 0.0252 | 0.0370 | 0.0490 | 44% |
| Rb–O | 2.959 | 1 | 0.0066 | 0.0093 | 0.0151 | 0.0216 | 0.0315 | 0.0417 | 43% |
| Rb–O | 2.963 | 1 | 0.0071 | 0.0104 | 0.0173 | 0.0249 | 0.0365 | 0.0483 | 43% |
| Rb–O | 2.964 | 1 | 0.0068 | 0.0098 | 0.0161 | 0.0231 | 0.0338 | 0.0447 | 42% |
| Rb–O | 2.967 | 1 | 0.0073 | 0.0109 | 0.0183 | 0.0264 | 0.0388 | 0.0513 | 45% |
| Rb–O | 2.991 | 1 | 0.0074 | 0.0113 | 0.0192 | 0.0277 | 0.0408 | 0.0540 | 41% |
| Rb–O | 2.992 | 1 | 0.0075 | 0.0115 | 0.0197 | 0.0284 | 0.0418 | 0.0554 | 42% |
| Rb–O | 3.008 | 1 | 0.0069 | 0.0101 | 0.0167 | 0.0240 | 0.0352 | 0.0465 | 37% |
| Rb–O | 3.008 | 1 | 0.0069 | 0.0101 | 0.0167 | 0.0239 | 0.0351 | 0.0464 | 36% |
| Rb–O | 3.072 | 1 | 0.0054 | 0.0085 | 0.0143 | 0.0205 | 0.0300 | 0.0397 | 33% |
| Rb–O | 3.091 | 1 | 0.0055 | 0.0089 | 0.0150 | 0.0215 | 0.0315 | 0.0417 | 34% |
| Rb–O | 3.134 | 1 | 0.0055 | 0.0092 | 0.0157 | 0.0226 | 0.0331 | 0.0438 | 34% |
| Rb–O | 3.139 | 1 | 0.0056 | 0.0093 | 0.0159 | 0.0229 | 0.0337 | 0.0445 | 30% |
| Tl–O | 2.772 | 1 | 0.0068 | 0.0112 | 0.0194 | 0.0281 | 0.0414 | 0.0549 | 47% |
| Tl–O | 2.776 | 1 | 0.0065 | 0.0103 | 0.0175 | 0.0253 | 0.0372 | 0.0493 | 46% |
| Tl–O | 2.798 | 1 | 0.0067 | 0.0108 | 0.0185 | 0.0268 | 0.0394 | 0.0522 | 41% |
| Tl–O | 2.808 | 1 | 0.0064 | 0.0102 | 0.0173 | 0.0249 | 0.0367 | 0.0486 | 42% |
| Tl–O | 2.817 | 1 | 0.0048 | 0.0096 | 0.0170 | 0.0247 | 0.0364 | 0.0482 | 29% |
| Tl–O | 2.836 | 1 | 0.0050 | 0.0103 | 0.0184 | 0.0269 | 0.0397 | 0.0526 | 30% |
| Tl–O | 2.837 | 1 | 0.0069 | 0.0115 | 0.0199 | 0.0289 | 0.0426 | 0.0565 | 39% |
| Tl–O | 2.846 | 1 | 0.0065 | 0.0103 | 0.0176 | 0.0253 | 0.0372 | 0.0493 | 41% |
| Tl–O | 2.866 | 1 | 0.0066 | 0.0110 | 0.0189 | 0.0273 | 0.0402 | 0.0533 | 39% |
| Tl–O | 2.893 | 1 | 0.0053 | 0.0111 | 0.0199 | 0.0291 | 0.0431 | 0.0571 | 25% |
| Tl–O | 2.895 | 1 | 0.0054 | 0.0118 | 0.0212 | 0.0311 | 0.0460 | 0.0610 | 22% |
| Tl–O | 2.903 | 1 | 0.0047 | 0.0094 | 0.0167 | 0.0243 | 0.0358 | 0.0475 | 28% |
| Tl–O | 2.931 | 1 | 0.0068 | 0.0115 | 0.0198 | 0.0287 | 0.0423 | 0.0560 | 32% |
| Tl–O | 2.935 | 1 | 0.0077 | 0.0140 | 0.0250 | 0.0365 | 0.0540 | 0.0717 | 33% |
| Tl–O | 2.938 | 1 | 0.0049 | 0.0099 | 0.0176 | 0.0256 | 0.0379 | 0.0502 | 27% |
| Tl–O | 2.949 | 1 | 0.0051 | 0.0101 | 0.0180 | 0.0262 | 0.0387 | 0.0513 | 27% |
| Tl–O | 2.960 | 1 | 0.0081 | 0.0156 | 0.0282 | 0.0413 | 0.0613 | 0.0814 | 28% |
| Tl–O | 2.965 | 1 | 0.0087 | 0.0174 | 0.0317 | 0.0466 | 0.0692 | 0.0919 | 27% |
| Tl–O | 2.977 | 1 | 0.0068 | 0.0117 | 0.0202 | 0.0294 | 0.0433 | 0.0574 | 28% |
| Tl–O | 2.979 | 1 | 0.0051 | 0.0104 | 0.0186 | 0.0270 | 0.0400 | 0.0530 | 22% |
| Tl–O | 2.986 | 1 | 0.0070 | 0.0122 | 0.0212 | 0.0307 | 0.0454 | 0.0602 | 28% |
| Tl–O | 3.008 | 1 | 0.0082 | 0.0155 | 0.0279 | 0.0409 | 0.0607 | 0.0806 | 24% |
| Tl–O | 3.012 | 1 | 0.0069 | 0.0124 | 0.0218 | 0.0317 | 0.0468 | 0.0620 | 23% |
| Tl–O | 3.058 | 1 | 0.0070 | 0.0127 | 0.0224 | 0.0325 | 0.0481 | 0.0638 | 24% |
| Tl–O | 3.074 | 1 | 0.0047 | 0.0083 | 0.0143 | 0.0207 | 0.0303 | 0.0401 | 35% |
| Tl–O | 3.082 | 1 | 0.0049 | 0.0085 | 0.0145 | 0.0208 | 0.0306 | 0.0405 | 40% |
| Tl–O | 3.132 | 1 | 0.0049 | 0.0088 | 0.0152 | 0.0220 | 0.0323 | 0.0428 | 35% |
| Tl–O | 3.177 | 1 | 0.0049 | 0.0092 | 0.0161 | 0.0233 | 0.0343 | 0.0454 | 32% |
| K–P | 3.402 | 1 | 0.0055 | 0.0088 | 0.0151 | 0.0218 | 0.0322 | 0.0426 | 38% |
| K–P | 3.426 | 1 | 0.0054 | 0.0084 | 0.0144 | 0.0208 | 0.0306 | 0.0406 | 39% |
| K–P | 3.426 | 1 | 0.0055 | 0.0088 | 0.0151 | 0.0218 | 0.0321 | 0.0425 | 41% |
| K–P | 3.469 | 1 | 0.0058 | 0.0094 | 0.0163 | 0.0237 | 0.0350 | 0.0464 | 35% |
| K–P | 3.486 | 1 | 0.0047 | 0.0064 | 0.0103 | 0.0147 | 0.0214 | 0.0283 | 53% |
| K–P | 3.523 | 1 | 0.0050 | 0.0069 | 0.0115 | 0.0164 | 0.0241 | 0.0318 | 53% |
| K–P | 3.544 | 1 | 0.0053 | 0.0081 | 0.0137 | 0.0198 | 0.0291 | 0.0385 | 39% |
| K–P | 3.551 | 1 | 0.0054 | 0.0082 | 0.0140 | 0.0202 | 0.0297 | 0.0393 | 39% |
| K–P | 3.555 | 1 | 0.0050 | 0.0071 | 0.0119 | 0.0170 | 0.0250 | 0.0330 | 50% |
| K–P | 3.557 | 1 | 0.0050 | 0.0071 | 0.0119 | 0.0170 | 0.0249 | 0.0330 | 53% |
| K–P | 3.559 | 1 | 0.0055 | 0.0086 | 0.0148 | 0.0213 | 0.0314 | 0.0416 | 37% |
| K–P | 3.615 | 1 | 0.0058 | 0.0095 | 0.0166 | 0.0241 | 0.0356 | 0.0472 | 25% |
| K–P | 3.720 | 1 | 0.0050 | 0.0070 | 0.0116 | 0.0166 | 0.0244 | 0.0322 | 51% |
| K–P | 3.733 | 1 | 0.0054 | 0.0082 | 0.0140 | 0.0202 | 0.0297 | 0.0394 | 40% |
| K–P | 3.751 | 1 | 0.0055 | 0.0083 | 0.0141 | 0.0204 | 0.0301 | 0.0398 | 41% |
| K–P | 3.770 | 1 | 0.0054 | 0.0081 | 0.0137 | 0.0198 | 0.0292 | 0.0387 | 43% |
| K–P | 4.058 | 1 | 0.0053 | 0.0080 | 0.0136 | 0.0197 | 0.0289 | 0.0383 | 35% |
| K–P | 4.101 | 1 | 0.0054 | 0.0083 | 0.0141 | 0.0204 | 0.0300 | 0.0397 | 34% |
| K–P | 4.135 | 1 | 0.0059 | 0.0097 | 0.0169 | 0.0246 | 0.0364 | 0.0482 | 28% |
| K–P | 4.135 | 1 | 0.0054 | 0.0083 | 0.0142 | 0.0205 | 0.0302 | 0.0400 | 29% |
| K–P | 4.142 | 1 | 0.0056 | 0.0090 | 0.0155 | 0.0225 | 0.0332 | 0.0439 | 29% |
| K–P | 4.164 | 1 | 0.0054 | 0.0084 | 0.0144 | 0.0209 | 0.0307 | 0.0407 | 30% |
| K–P | 4.179 | 1 | 0.0054 | 0.0083 | 0.0142 | 0.0205 | 0.0302 | 0.0400 | 29% |
| K–P | 4.215 | 1 | 0.0057 | 0.0093 | 0.0162 | 0.0235 | 0.0347 | 0.0460 | 24% |
| K–P | 4.374 | 1 | 0.0068 | 0.0123 | 0.0221 | 0.0324 | 0.0480 | 0.0637 | 13% |
| K–P | 4.424 | 1 | 0.0068 | 0.0125 | 0.0225 | 0.0329 | 0.0488 | 0.0648 | 12% |
| K–P | 4.443 | 1 | 0.0068 | 0.0125 | 0.0224 | 0.0328 | 0.0486 | 0.0646 | 13% |
| K–P | 4.531 | 1 | 0.0069 | 0.0128 | 0.0231 | 0.0338 | 0.0501 | 0.0665 | 13% |
| Rb–P | 3.503 | 1 | 0.0041 | 0.0072 | 0.0127 | 0.0184 | 0.0272 | 0.0361 | 44% |
| Rb–P | 3.530 | 1 | 0.0042 | 0.0074 | 0.0130 | 0.0190 | 0.0280 | 0.0371 | 42% |
| Rb–P | 3.542 | 1 | 0.0041 | 0.0072 | 0.0127 | 0.0185 | 0.0274 | 0.0363 | 43% |
| Rb–P | 3.550 | 1 | 0.0041 | 0.0072 | 0.0126 | 0.0184 | 0.0272 | 0.0360 | 37% |
| Rb–P | 3.555 | 1 | 0.0042 | 0.0075 | 0.0133 | 0.0194 | 0.0286 | 0.0380 | 41% |
| Rb–P | 3.556 | 1 | 0.0041 | 0.0070 | 0.0123 | 0.0179 | 0.0264 | 0.0349 | 40% |
| Rb–P | 3.585 | 1 | 0.0036 | 0.0054 | 0.0091 | 0.0131 | 0.0193 | 0.0255 | 61% |
| Rb–P | 3.585 | 1 | 0.0038 | 0.0059 | 0.0100 | 0.0145 | 0.0213 | 0.0282 | 56% |
| Rb–P | 3.589 | 1 | 0.0036 | 0.0055 | 0.0093 | 0.0135 | 0.0198 | 0.0262 | 58% |
| Rb–P | 3.600 | 1 | 0.0037 | 0.0057 | 0.0098 | 0.0141 | 0.0208 | 0.0275 | 53% |
| Rb–P | 3.624 | 1 | 0.0043 | 0.0076 | 0.0135 | 0.0196 | 0.0290 | 0.0385 | 36% |
| Rb–P | 3.630 | 1 | 0.0042 | 0.0073 | 0.0129 | 0.0188 | 0.0278 | 0.0369 | 40% |
| Rb–P | 3.760 | 1 | 0.0038 | 0.0062 | 0.0107 | 0.0155 | 0.0228 | 0.0302 | 50% |
| Rb–P | 3.796 | 1 | 0.0040 | 0.0068 | 0.0119 | 0.0172 | 0.0254 | 0.0337 | 45% |
| Rb–P | 3.797 | 1 | 0.0041 | 0.0070 | 0.0124 | 0.0180 | 0.0266 | 0.0353 | 46% |
| Rb–P | 3.799 | 1 | 0.0039 | 0.0065 | 0.0113 | 0.0164 | 0.0242 | 0.0321 | 46% |
| Rb–P | 4.142 | 1 | 0.0041 | 0.0072 | 0.0127 | 0.0185 | 0.0273 | 0.0362 | 37% |
| Rb–P | 4.147 | 1 | 0.0040 | 0.0070 | 0.0124 | 0.0181 | 0.0267 | 0.0354 | 42% |
| Rb–P | 4.151 | 1 | 0.0042 | 0.0077 | 0.0137 | 0.0199 | 0.0295 | 0.0391 | 35% |
| Rb–P | 4.190 | 1 | 0.0038 | 0.0065 | 0.0113 | 0.0163 | 0.0241 | 0.0319 | 38% |
| Rb–P | 4.194 | 1 | 0.0041 | 0.0074 | 0.0132 | 0.0192 | 0.0284 | 0.0376 | 36% |
| Rb–P | 4.206 | 1 | 0.0041 | 0.0071 | 0.0126 | 0.0184 | 0.0272 | 0.0360 | 35% |
| Rb–P | 4.232 | 1 | 0.0040 | 0.0070 | 0.0124 | 0.0180 | 0.0266 | 0.0352 | 33% |
| Rb–P | 4.238 | 1 | 0.0040 | 0.0071 | 0.0125 | 0.0182 | 0.0268 | 0.0356 | 36% |
| Rb–P | 4.306 | 1 | 0.0050 | 0.0099 | 0.0180 | 0.0265 | 0.0393 | 0.0521 | 20% |
| Rb–P | 4.352 | 1 | 0.0051 | 0.0102 | 0.0186 | 0.0272 | 0.0404 | 0.0537 | 20% |
| Rb–P | 4.420 | 1 | 0.0051 | 0.0105 | 0.0192 | 0.0281 | 0.0418 | 0.0555 | 21% |
| Rb–P | 4.421 | 1 | 0.0052 | 0.0109 | 0.0200 | 0.0293 | 0.0436 | 0.0579 | 18% |
| Tl–P | 3.386 | 1 | 0.0033 | 0.0064 | 0.0115 | 0.0168 | 0.0248 | 0.0329 | 49% |
| Tl–P | 3.401 | 1 | 0.0033 | 0.0066 | 0.0119 | 0.0174 | 0.0257 | 0.0341 | 48% |
| Tl–P | 3.426 | 1 | 0.0035 | 0.0073 | 0.0133 | 0.0195 | 0.0290 | 0.0384 | 42% |
| Tl–P | 3.442 | 1 | 0.0035 | 0.0074 | 0.0134 | 0.0197 | 0.0292 | 0.0387 | 45% |
| Tl–P | 3.511 | 1 | 0.0031 | 0.0056 | 0.0098 | 0.0143 | 0.0211 | 0.0280 | 54% |
| Tl–P | 3.527 | 1 | 0.0037 | 0.0079 | 0.0144 | 0.0211 | 0.0313 | 0.0416 | 34% |
| Tl–P | 3.534 | 1 | 0.0032 | 0.0059 | 0.0105 | 0.0153 | 0.0225 | 0.0299 | 55% |
| Tl–P | 3.536 | 1 | 0.0031 | 0.0055 | 0.0098 | 0.0142 | 0.0210 | 0.0278 | 58% |
| Tl–P | 3.545 | 1 | 0.0032 | 0.0060 | 0.0107 | 0.0156 | 0.0230 | 0.0306 | 57% |
| Tl–P | 3.564 | 1 | 0.0037 | 0.0081 | 0.0148 | 0.0217 | 0.0322 | 0.0428 | 33% |
| Tl–P | 3.635 | 1 | 0.0040 | 0.0091 | 0.0169 | 0.0249 | 0.0369 | 0.0491 | 29% |
| Tl–P | 3.638 | 1 | 0.0039 | 0.0089 | 0.0165 | 0.0243 | 0.0361 | 0.0480 | 28% |
| Tl–P | 3.775 | 1 | 0.0038 | 0.0085 | 0.0157 | 0.0232 | 0.0344 | 0.0457 | 40% |
| Tl–P | 3.781 | 1 | 0.0036 | 0.0078 | 0.0142 | 0.0209 | 0.0311 | 0.0412 | 42% |
| Tl–P | 3.784 | 1 | 0.0038 | 0.0084 | 0.0155 | 0.0228 | 0.0339 | 0.0451 | 39% |
| Tl–P | 3.788 | 1 | 0.0037 | 0.0080 | 0.0148 | 0.0217 | 0.0323 | 0.0429 | 38% |
| Tl–P | 4.094 | 1 | 0.0039 | 0.0089 | 0.0166 | 0.0244 | 0.0363 | 0.0482 | 26% |
| Tl–P | 4.117 | 1 | 0.0040 | 0.0096 | 0.0180 | 0.0265 | 0.0395 | 0.0525 | 26% |
| Tl–P | 4.148 | 1 | 0.0043 | 0.0109 | 0.0205 | 0.0304 | 0.0452 | 0.0601 | 20% |
| Tl–P | 4.157 | 1 | 0.0042 | 0.0104 | 0.0195 | 0.0287 | 0.0428 | 0.0568 | 22% |
| Tl–P | 4.209 | 1 | 0.0038 | 0.0088 | 0.0162 | 0.0239 | 0.0355 | 0.0471 | 22% |
| Tl–P | 4.249 | 1 | 0.0038 | 0.0088 | 0.0164 | 0.0241 | 0.0358 | 0.0476 | 24% |
| Tl–P | 4.250 | 1 | 0.0037 | 0.0084 | 0.0156 | 0.0230 | 0.0341 | 0.0453 | 27% |
| Tl–P | 4.264 | 1 | 0.0039 | 0.0091 | 0.0169 | 0.0249 | 0.0370 | 0.0491 | 19% |
| Tl–P | 4.270 | 1 | 0.0042 | 0.0098 | 0.0182 | 0.0268 | 0.0398 | 0.0529 | 23% |
| Tl–P | 4.358 | 1 | 0.0042 | 0.0095 | 0.0176 | 0.0260 | 0.0386 | 0.0512 | 24% |
| Tl–P | 4.373 | 1 | 0.0043 | 0.0101 | 0.0188 | 0.0278 | 0.0413 | 0.0549 | 21% |
| Tl–P | 4.487 | 1 | 0.0043 | 0.0101 | 0.0188 | 0.0277 | 0.0411 | 0.0547 | 20% |

Where a shell is narrow, a measurement sees its thermal σ² and the static variance of its lengths added together. By kind, and split at any gap of over 0.2 Å, these are:

| Pair | Contacts in the primitive cell | Mean length (Å) | Static variance (Å²) | Thermal σ² at 20 K (Å²) | At 300 K | Range of lengths (Å) | Range of σ² at 300 K |
| --- | --- | --- | --- | --- | --- | --- | --- |
| P–O | 48 | 1.546 | 0.0040 | 0.0016 | 0.0017 | 1.480 to 1.616 | 0.0013 to 0.0020 |
| K–O | 28 | 2.868 | 0.0136 | 0.0076 | 0.0260 | 2.742 to 3.184 | 0.0199 to 0.0345 |
| Rb–O | 28 | 2.950 | 0.0064 | 0.0061 | 0.0216 | 2.843 to 3.139 | 0.0167 to 0.0284 |
| Tl–O | 28 | 2.936 | 0.0111 | 0.0062 | 0.0288 | 2.772 to 3.177 | 0.0207 to 0.0466 |
| K–P from 3.40 Å | 16 | 3.568 | 0.0134 | 0.0053 | 0.0197 | 3.402 to 3.770 | 0.0147 to 0.0241 |
| K–P from 4.06 Å | 12 | 4.242 | 0.0227 | 0.0059 | 0.0254 | 4.058 to 4.531 | 0.0197 to 0.0338 |
| Rb–P from 3.50 Å | 16 | 3.625 | 0.0099 | 0.0040 | 0.0170 | 3.503 to 3.799 | 0.0131 to 0.0196 |
| Rb–P from 4.14 Å | 12 | 4.250 | 0.0094 | 0.0044 | 0.0215 | 4.142 to 4.421 | 0.0163 to 0.0293 |
| Tl–P from 3.39 Å | 16 | 3.580 | 0.0185 | 0.0035 | 0.0196 | 3.386 to 3.788 | 0.0142 to 0.0249 |
| Tl–P from 4.09 Å | 12 | 4.248 | 0.0122 | 0.0040 | 0.0262 | 4.094 to 4.487 | 0.0230 to 0.0304 |

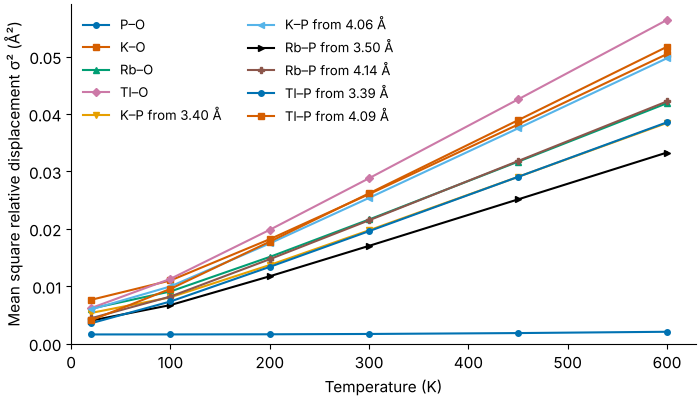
The mean σ² of each kind of near contact in ordering F2-229. A stiff bond has a small value that rises slowly.

#### Pair distribution

Every pair within 13.5 Å adds a Gaussian of variance σ² at its distance. With ρᵢⱼ(r) the pairs of two elements per Å and per atom, each counted from both of its atoms, ρ the atoms per Å³ and w an element's weight, G(r) = Σ wᵢ·wⱼ·ρᵢⱼ(r)/(⟨w⟩²·r) − 4πr·ρ. Here ρ = 1/15.605. For X-rays w is taken as the atomic number, and for neutrons it is the natural element's scattering length in pymatgen's table. At 300 K, in 1/Å²:

| r (Å) | X-rays | neutrons |
| --- | --- | --- |
| 1.20 | −0.97 | −0.97 |
| 1.30 | −1.05 | −1.05 |
| 1.40 | −0.92 | −0.70 |
| 1.50 | 1.07 | 3.59 |
| 1.60 | 0.55 | 2.58 |
| 1.70 | −1.14 | −0.89 |
| 1.80 | −1.45 | −1.45 |
| 1.90 | −1.53 | −1.53 |
| 2.00 | −1.61 | −1.61 |
| 2.10 | −1.69 | −1.69 |
| 2.20 | −1.77 | −1.77 |
| 2.30 | −1.82 | −1.76 |
| 2.40 | −1.49 | −0.15 |
| 2.50 | −0.76 | 2.78 |
| 2.60 | −0.80 | 1.33 |
| 2.70 | −0.72 | −0.67 |
| 2.80 | 0.12 | 0.02 |
| 2.90 | 1.03 | 1.07 |
| 3.00 | 0.18 | 0.42 |
| 3.10 | −0.57 | −0.16 |
| 3.20 | −0.79 | −0.15 |
| 3.30 | −0.37 | 0.40 |
| 3.40 | 0.29 | 0.58 |
| 3.50 | 0.82 | 0.43 |
| 3.60 | 1.01 | 0.42 |
| 3.70 | 0.89 | 0.30 |
| 3.80 | 0.84 | 0.00 |
| 3.90 | 1.11 | −0.18 |
| 4.00 | 1.94 | 0.57 |
| 4.10 | 2.21 | 0.39 |
| 4.20 | 1.86 | −0.33 |
| 4.30 | 1.23 | −0.84 |
| 4.40 | 0.42 | −1.15 |
| 4.50 | −0.25 | −0.98 |
| 4.60 | −0.55 | −0.67 |
| 4.70 | −0.38 | −0.63 |
| 4.80 | 0.20 | −0.41 |
| 4.90 | 0.71 | 0.02 |
| 5.00 | 0.63 | 0.27 |
| 5.10 | 0.04 | 0.45 |
| 5.20 | −0.64 | 0.62 |
| 5.30 | −1.19 | 0.58 |
| 5.40 | −1.70 | 0.15 |
| 5.50 | −2.19 | −0.54 |
| 5.60 | −2.48 | −1.11 |
| 5.70 | −2.44 | −1.26 |
| 5.80 | −2.00 | −0.92 |
| 5.90 | −1.24 | −0.19 |
| 6.00 | −0.43 | 0.58 |
| 6.10 | 0.05 | 1.02 |
| 6.20 | 0.18 | 1.05 |
| 6.30 | 0.31 | 0.92 |
| 6.40 | 0.65 | 0.75 |
| 6.50 | 0.86 | 0.38 |
| 6.60 | 0.56 | −0.17 |
| 6.70 | −0.12 | −0.71 |
| 6.80 | −0.61 | −1.05 |
| 6.90 | −0.51 | −1.10 |
| 7.00 | 0.12 | −0.87 |
| 7.10 | 0.99 | −0.41 |
| 7.20 | 1.84 | 0.21 |
| 7.30 | 2.44 | 0.96 |
| 7.40 | 2.62 | 1.64 |
| 7.50 | 2.27 | 1.96 |
| 7.60 | 1.45 | 1.72 |
| 7.70 | 0.46 | 1.08 |
| 7.80 | −0.26 | 0.35 |
| 7.90 | −0.43 | −0.13 |
| 8.00 | −0.14 | −0.19 |

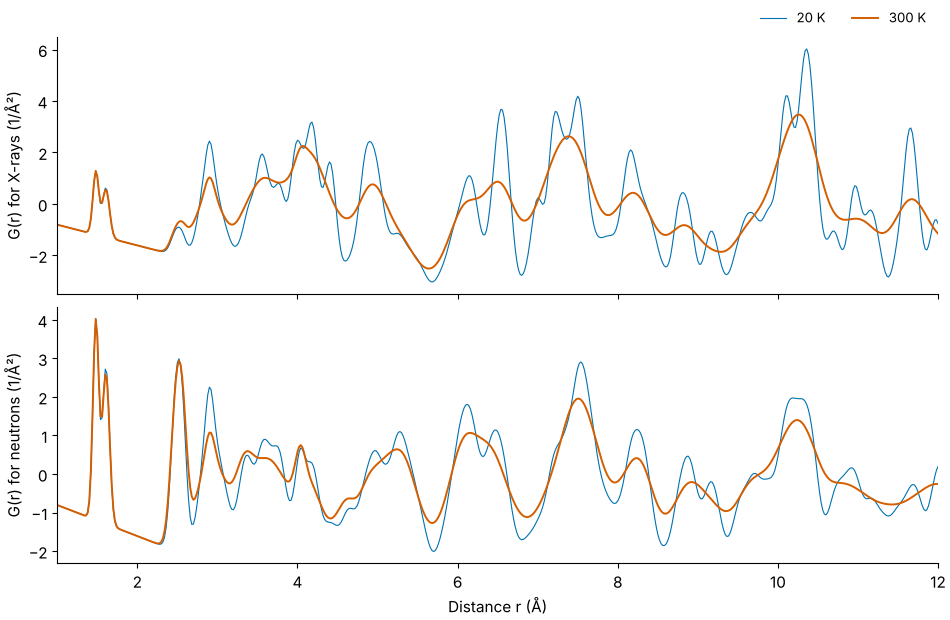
The reduced pair distribution function of ordering F2-229 at 20 and 300 K, weighted for X-rays and for neutrons. The peaks' widths come from harmonic vibration alone, with no instrument's blur.

#### Kinetic energies and isotopes

An atom's kinetic energy K is half of its share of every mode's energy, and its mean force constant is its mass times its mean square angular frequency. K exceeds the classical 3kT/2 by an amount that, when hot, goes as the force constant over the mass, so among one element's sites the stiffest draws the heavy isotopes most. Modes too soft to count elsewhere are given their classical energy here. For a nominal isotope one unit heavier than the element's mean mass m, whether or not it has one, ln β = (K/kT − 3/2)/(m + 1), to first order in the mass. For the first site below at 300 K that is (60.519/25.852 − 1.5)/(16.00 + 1) = 49.47×10⁻³. Between two phases at equilibrium the difference of their 1000 ln β is the vibrational part of the fractionation, per thousand. In the heaviest elements the nucleus's size matters more.

| Element | Atoms | Nearest neighbour (Å) | K at 20 K (meV) | K at 300 K | K at 600 K | Force constant (N/m) | 1000 ln β at 300 K | At 600 K |
| --- | --- | --- | --- | --- | --- | --- | --- | --- |
| O | 1 | 1.484 | 45.147 | 60.519 | 90.816 | 371 | 49.47 | 15.09 |
| O | 1 | 1.482 | 45.507 | 60.729 | 90.968 | 376 | 49.95 | 15.26 |
| O | 1 | 1.483 | 45.194 | 60.582 | 90.866 | 372 | 49.62 | 15.14 |
| O | 1 | 1.481 | 44.968 | 60.596 | 90.903 | 374 | 49.65 | 15.19 |
| O | 1 | 1.605 | 53.143 | 64.246 | 92.408 | 403 | 57.95 | 16.90 |
| O | 1 | 1.609 | 53.315 | 64.238 | 92.374 | 401 | 57.94 | 16.86 |
| O | 1 | 1.603 | 53.479 | 64.541 | 92.619 | 409 | 58.62 | 17.14 |
| O | 1 | 1.605 | 53.886 | 64.669 | 92.654 | 410 | 58.92 | 17.18 |
| O | 1 | 1.486 | 45.439 | 60.533 | 90.786 | 369 | 49.50 | 15.05 |
| O | 1 | 1.489 | 45.130 | 60.256 | 90.575 | 363 | 48.87 | 14.81 |
| O | 1 | 1.484 | 46.000 | 60.904 | 91.034 | 377 | 50.35 | 15.34 |
| O | 1 | 1.487 | 45.376 | 60.429 | 90.691 | 366 | 49.27 | 14.95 |
| O | 1 | 1.482 | 44.751 | 60.398 | 90.754 | 369 | 49.20 | 15.02 |
| O | 1 | 1.484 | 44.927 | 60.448 | 90.778 | 370 | 49.31 | 15.04 |
| O | 1 | 1.482 | 45.191 | 60.606 | 90.886 | 373 | 49.67 | 15.17 |
| O | 1 | 1.481 | 45.565 | 60.793 | 90.999 | 376 | 50.09 | 15.30 |
| O | 1 | 1.609 | 53.005 | 64.158 | 92.344 | 401 | 57.75 | 16.83 |
| O | 1 | 1.605 | 53.372 | 64.463 | 92.551 | 407 | 58.45 | 17.06 |
| O | 1 | 1.611 | 53.090 | 64.207 | 92.362 | 401 | 57.86 | 16.85 |
| O | 1 | 1.607 | 53.010 | 64.286 | 92.473 | 405 | 58.04 | 16.97 |
| O | 1 | 1.482 | 45.996 | 60.919 | 91.050 | 377 | 50.38 | 15.35 |
| O | 1 | 1.480 | 46.203 | 61.192 | 91.269 | 384 | 51.00 | 15.60 |
| O | 1 | 1.480 | 46.302 | 61.192 | 91.261 | 384 | 51.00 | 15.59 |
| O | 1 | 1.482 | 46.115 | 61.070 | 91.174 | 381 | 50.73 | 15.49 |
| O | 1 | 1.482 | 45.417 | 60.740 | 90.979 | 376 | 49.97 | 15.27 |
| O | 1 | 1.482 | 45.116 | 60.607 | 90.894 | 373 | 49.67 | 15.17 |
| O | 1 | 1.484 | 45.213 | 60.579 | 90.857 | 372 | 49.61 | 15.13 |
| O | 1 | 1.483 | 45.307 | 60.570 | 90.852 | 372 | 49.59 | 15.13 |
| O | 1 | 1.608 | 53.731 | 64.662 | 92.665 | 410 | 58.90 | 17.19 |
| O | 1 | 1.605 | 53.120 | 64.314 | 92.462 | 404 | 58.11 | 16.96 |
| O | 1 | 1.609 | 53.274 | 64.256 | 92.388 | 402 | 57.98 | 16.87 |
| O | 1 | 1.608 | 52.951 | 64.114 | 92.307 | 400 | 57.65 | 16.78 |
| O | 1 | 1.482 | 46.153 | 61.107 | 91.193 | 382 | 50.81 | 15.52 |
| O | 1 | 1.482 | 45.974 | 60.882 | 91.020 | 376 | 50.30 | 15.32 |
| O | 1 | 1.486 | 45.244 | 60.402 | 90.681 | 366 | 49.21 | 14.93 |
| O | 1 | 1.484 | 45.915 | 60.845 | 90.991 | 375 | 50.21 | 15.29 |
| P | 1 | 1.481 | 59.446 | 70.629 | 97.058 | 1056 | 38.53 | 11.80 |
| P | 1 | 1.482 | 59.579 | 70.794 | 97.202 | 1066 | 38.73 | 11.88 |
| P | 1 | 1.482 | 59.232 | 70.439 | 96.926 | 1049 | 38.30 | 11.72 |
| P | 1 | 1.480 | 59.497 | 70.726 | 97.161 | 1064 | 38.65 | 11.86 |
| P | 1 | 1.481 | 59.585 | 70.803 | 97.214 | 1067 | 38.74 | 11.89 |
| P | 1 | 1.482 | 59.352 | 70.542 | 97.005 | 1054 | 38.43 | 11.76 |
| P | 1 | 1.480 | 59.424 | 70.662 | 97.114 | 1061 | 38.57 | 11.83 |
| P | 1 | 1.482 | 59.227 | 70.474 | 96.948 | 1050 | 38.35 | 11.73 |
| P | 1 | 1.483 | 59.226 | 70.489 | 96.981 | 1053 | 38.36 | 11.75 |
| P | 1 | 1.482 | 59.257 | 70.549 | 97.030 | 1056 | 38.44 | 11.78 |
| P | 1 | 1.482 | 59.464 | 70.733 | 97.160 | 1063 | 38.66 | 11.86 |
| P | 1 | 1.482 | 59.482 | 70.705 | 97.132 | 1062 | 38.62 | 11.84 |
| K | 1 | 2.742 | 10.884 | 39.876 | 78.111 | 35 | 1.06 | 0.27 |
| K | 1 | 2.758 | 10.744 | 39.853 | 78.099 | 34 | 1.04 | 0.26 |
| K | 1 | 2.750 | 10.937 | 39.885 | 78.115 | 35 | 1.07 | 0.27 |
| K | 1 | 2.783 | 10.741 | 39.852 | 78.098 | 34 | 1.04 | 0.26 |
| Rb | 1 | 2.843 | 7.852 | 39.365 | 77.852 | 40 | 0.26 | 0.07 |
| Rb | 1 | 2.845 | 7.899 | 39.369 | 77.854 | 41 | 0.26 | 0.07 |
| Rb | 1 | 2.878 | 7.931 | 39.375 | 77.857 | 41 | 0.27 | 0.07 |
| Rb | 1 | 2.868 | 7.890 | 39.371 | 77.855 | 41 | 0.27 | 0.07 |
| Tl | 1 | 2.808 | 4.898 | 38.994 | 77.665 | 36 | 0.04 | 0.01 |
| Tl | 1 | 2.776 | 4.821 | 38.986 | 77.661 | 34 | 0.04 | 0.01 |
| Tl | 1 | 2.798 | 4.802 | 38.983 | 77.660 | 34 | 0.04 | 0.01 |
| Tl | 1 | 2.772 | 4.863 | 38.991 | 77.664 | 35 | 0.04 | 0.01 |

### Ordering F2-895

The phonons are the learned potential's, from a supercell of 2940 atoms and a mesh of 8×6×6 wave vectors. Distances are those of its static structure, with no thermal expansion.

#### Near contacts

Each row is a set of contacts that symmetry makes equal, in the first shell of its two elements. Two elements are listed if their shortest distance is within 1.25 times the larger of their nearest-neighbour distances. A shell ends at the widest gap in their distances that begins within 1.35 times the shortest. σ² is in Å². The last column is the share of the two atoms' separate motion at 300 K that their moving together removes.

| Pair | Length (Å) | In the primitive cell | σ² at 20 K | σ² at 100 K | σ² at 200 K | σ² at 300 K | σ² at 450 K | σ² at 600 K | Correlation |
| --- | --- | --- | --- | --- | --- | --- | --- | --- | --- |
| P–O | 1.481 | 1 | 0.0013 | 0.0013 | 0.0013 | 0.0013 | 0.0014 | 0.0015 | 96% |
| P–O | 1.481 | 1 | 0.0013 | 0.0013 | 0.0013 | 0.0013 | 0.0014 | 0.0015 | 94% |
| P–O | 1.482 | 1 | 0.0013 | 0.0013 | 0.0013 | 0.0013 | 0.0014 | 0.0015 | 94% |
| P–O | 1.482 | 1 | 0.0013 | 0.0013 | 0.0013 | 0.0013 | 0.0014 | 0.0015 | 95% |
| P–O | 1.482 | 1 | 0.0013 | 0.0013 | 0.0013 | 0.0013 | 0.0014 | 0.0015 | 95% |
| P–O | 1.482 | 1 | 0.0013 | 0.0013 | 0.0013 | 0.0013 | 0.0014 | 0.0015 | 94% |
| P–O | 1.482 | 1 | 0.0013 | 0.0013 | 0.0013 | 0.0013 | 0.0014 | 0.0015 | 95% |
| P–O | 1.482 | 1 | 0.0013 | 0.0013 | 0.0013 | 0.0013 | 0.0014 | 0.0015 | 95% |
| P–O | 1.482 | 1 | 0.0013 | 0.0013 | 0.0013 | 0.0014 | 0.0014 | 0.0015 | 95% |
| P–O | 1.482 | 1 | 0.0013 | 0.0013 | 0.0013 | 0.0013 | 0.0014 | 0.0015 | 95% |
| P–O | 1.482 | 1 | 0.0013 | 0.0013 | 0.0013 | 0.0013 | 0.0014 | 0.0015 | 94% |
| P–O | 1.483 | 1 | 0.0013 | 0.0013 | 0.0013 | 0.0014 | 0.0014 | 0.0015 | 95% |
| P–O | 1.483 | 1 | 0.0013 | 0.0013 | 0.0013 | 0.0013 | 0.0014 | 0.0015 | 94% |
| P–O | 1.483 | 1 | 0.0013 | 0.0013 | 0.0013 | 0.0014 | 0.0014 | 0.0015 | 95% |
| P–O | 1.483 | 1 | 0.0013 | 0.0013 | 0.0013 | 0.0014 | 0.0014 | 0.0015 | 94% |
| P–O | 1.483 | 1 | 0.0013 | 0.0013 | 0.0013 | 0.0013 | 0.0014 | 0.0015 | 95% |
| P–O | 1.483 | 1 | 0.0013 | 0.0013 | 0.0013 | 0.0014 | 0.0014 | 0.0015 | 95% |
| P–O | 1.484 | 1 | 0.0013 | 0.0013 | 0.0013 | 0.0014 | 0.0014 | 0.0015 | 95% |
| P–O | 1.484 | 1 | 0.0013 | 0.0013 | 0.0013 | 0.0014 | 0.0014 | 0.0015 | 95% |
| P–O | 1.484 | 1 | 0.0013 | 0.0013 | 0.0013 | 0.0014 | 0.0014 | 0.0015 | 94% |
| P–O | 1.484 | 1 | 0.0013 | 0.0014 | 0.0014 | 0.0014 | 0.0014 | 0.0015 | 95% |
| P–O | 1.485 | 1 | 0.0014 | 0.0014 | 0.0014 | 0.0014 | 0.0014 | 0.0015 | 95% |
| P–O | 1.487 | 1 | 0.0014 | 0.0014 | 0.0014 | 0.0014 | 0.0014 | 0.0016 | 95% |
| P–O | 1.487 | 1 | 0.0014 | 0.0014 | 0.0014 | 0.0014 | 0.0014 | 0.0016 | 94% |
| P–O | 1.605 | 1 | 0.0018 | 0.0018 | 0.0019 | 0.0020 | 0.0022 | 0.0025 | 93% |
| P–O | 1.605 | 1 | 0.0018 | 0.0018 | 0.0019 | 0.0020 | 0.0022 | 0.0025 | 93% |
| P–O | 1.605 | 1 | 0.0018 | 0.0018 | 0.0019 | 0.0020 | 0.0022 | 0.0025 | 93% |
| P–O | 1.606 | 1 | 0.0018 | 0.0018 | 0.0019 | 0.0020 | 0.0022 | 0.0025 | 93% |
| P–O | 1.606 | 1 | 0.0018 | 0.0018 | 0.0019 | 0.0020 | 0.0022 | 0.0026 | 92% |
| P–O | 1.607 | 1 | 0.0018 | 0.0018 | 0.0019 | 0.0020 | 0.0022 | 0.0026 | 92% |
| P–O | 1.607 | 1 | 0.0018 | 0.0019 | 0.0019 | 0.0020 | 0.0022 | 0.0026 | 93% |
| P–O | 1.607 | 1 | 0.0018 | 0.0018 | 0.0019 | 0.0020 | 0.0022 | 0.0025 | 92% |
| P–O | 1.608 | 1 | 0.0018 | 0.0019 | 0.0019 | 0.0020 | 0.0022 | 0.0026 | 93% |
| P–O | 1.609 | 1 | 0.0018 | 0.0019 | 0.0019 | 0.0020 | 0.0022 | 0.0026 | 93% |
| P–O | 1.609 | 1 | 0.0018 | 0.0019 | 0.0019 | 0.0020 | 0.0022 | 0.0026 | 93% |
| P–O | 1.609 | 1 | 0.0018 | 0.0018 | 0.0019 | 0.0020 | 0.0022 | 0.0026 | 92% |
| P–O | 1.610 | 1 | 0.0019 | 0.0019 | 0.0019 | 0.0020 | 0.0022 | 0.0026 | 93% |
| P–O | 1.610 | 1 | 0.0019 | 0.0019 | 0.0019 | 0.0020 | 0.0023 | 0.0026 | 93% |
| P–O | 1.610 | 1 | 0.0019 | 0.0019 | 0.0019 | 0.0020 | 0.0023 | 0.0026 | 93% |
| P–O | 1.610 | 1 | 0.0019 | 0.0019 | 0.0019 | 0.0020 | 0.0023 | 0.0026 | 94% |
| P–O | 1.611 | 1 | 0.0019 | 0.0019 | 0.0019 | 0.0020 | 0.0023 | 0.0026 | 93% |
| P–O | 1.611 | 1 | 0.0019 | 0.0019 | 0.0019 | 0.0020 | 0.0023 | 0.0026 | 92% |
| P–O | 1.612 | 1 | 0.0019 | 0.0019 | 0.0019 | 0.0020 | 0.0023 | 0.0026 | 93% |
| P–O | 1.614 | 1 | 0.0019 | 0.0019 | 0.0019 | 0.0020 | 0.0023 | 0.0027 | 92% |
| P–O | 1.614 | 1 | 0.0019 | 0.0019 | 0.0019 | 0.0020 | 0.0023 | 0.0027 | 91% |
| P–O | 1.614 | 1 | 0.0019 | 0.0019 | 0.0019 | 0.0020 | 0.0023 | 0.0027 | 92% |
| P–O | 1.614 | 1 | 0.0019 | 0.0019 | 0.0019 | 0.0020 | 0.0023 | 0.0027 | 92% |
| P–O | 1.614 | 1 | 0.0019 | 0.0019 | 0.0019 | 0.0020 | 0.0023 | 0.0026 | 93% |
| K–O | 2.758 | 1 | 0.0062 | 0.0090 | 0.0148 | 0.0211 | 0.0308 | 0.0406 | 37% |
| K–O | 2.770 | 1 | 0.0077 | 0.0103 | 0.0165 | 0.0234 | 0.0342 | 0.0452 | 54% |
| K–O | 2.778 | 1 | 0.0064 | 0.0096 | 0.0159 | 0.0228 | 0.0334 | 0.0441 | 33% |
| K–O | 2.791 | 1 | 0.0068 | 0.0102 | 0.0171 | 0.0245 | 0.0359 | 0.0475 | 39% |
| K–O | 2.798 | 1 | 0.0063 | 0.0093 | 0.0154 | 0.0220 | 0.0322 | 0.0425 | 35% |
| K–O | 2.800 | 1 | 0.0080 | 0.0108 | 0.0174 | 0.0248 | 0.0363 | 0.0480 | 48% |
| K–O | 2.807 | 1 | 0.0068 | 0.0103 | 0.0174 | 0.0249 | 0.0365 | 0.0483 | 32% |
| K–O | 2.809 | 1 | 0.0081 | 0.0111 | 0.0180 | 0.0256 | 0.0375 | 0.0496 | 48% |
| K–O | 2.810 | 1 | 0.0064 | 0.0097 | 0.0161 | 0.0231 | 0.0338 | 0.0446 | 34% |
| K–O | 2.815 | 1 | 0.0078 | 0.0103 | 0.0165 | 0.0234 | 0.0341 | 0.0451 | 48% |
| K–O | 2.822 | 1 | 0.0082 | 0.0113 | 0.0183 | 0.0261 | 0.0383 | 0.0506 | 46% |
| K–O | 2.831 | 1 | 0.0066 | 0.0103 | 0.0175 | 0.0251 | 0.0368 | 0.0487 | 28% |
| K–O | 2.835 | 1 | 0.0085 | 0.0121 | 0.0202 | 0.0290 | 0.0426 | 0.0563 | 42% |
| K–O | 2.841 | 1 | 0.0082 | 0.0111 | 0.0178 | 0.0254 | 0.0372 | 0.0491 | 43% |
| K–O | 2.845 | 1 | 0.0066 | 0.0101 | 0.0170 | 0.0244 | 0.0358 | 0.0474 | 23% |
| K–O | 2.852 | 1 | 0.0083 | 0.0114 | 0.0186 | 0.0266 | 0.0389 | 0.0514 | 39% |
| K–O | 2.853 | 1 | 0.0083 | 0.0113 | 0.0184 | 0.0262 | 0.0383 | 0.0506 | 40% |
| K–O | 2.867 | 1 | 0.0093 | 0.0142 | 0.0243 | 0.0352 | 0.0519 | 0.0687 | 38% |
| K–O | 2.870 | 1 | 0.0086 | 0.0122 | 0.0200 | 0.0287 | 0.0421 | 0.0557 | 41% |
| K–O | 2.878 | 1 | 0.0088 | 0.0126 | 0.0209 | 0.0300 | 0.0441 | 0.0584 | 33% |
| K–O | 2.881 | 1 | 0.0091 | 0.0136 | 0.0231 | 0.0334 | 0.0492 | 0.0651 | 35% |
| K–O | 2.921 | 1 | 0.0099 | 0.0158 | 0.0274 | 0.0397 | 0.0587 | 0.0778 | 30% |
| K–O | 2.955 | 1 | 0.0093 | 0.0142 | 0.0240 | 0.0346 | 0.0510 | 0.0676 | 23% |
| K–O | 2.969 | 1 | 0.0097 | 0.0153 | 0.0264 | 0.0382 | 0.0564 | 0.0747 | 21% |
| K–O | 3.000 | 1 | 0.0070 | 0.0105 | 0.0174 | 0.0248 | 0.0364 | 0.0481 | 30% |
| K–O | 3.070 | 1 | 0.0072 | 0.0113 | 0.0190 | 0.0274 | 0.0401 | 0.0531 | 25% |
| K–O | 3.105 | 1 | 0.0075 | 0.0120 | 0.0204 | 0.0293 | 0.0431 | 0.0571 | 22% |
| K–O | 3.143 | 1 | 0.0073 | 0.0115 | 0.0195 | 0.0281 | 0.0413 | 0.0546 | 25% |
| Rb–O | 2.824 | 1 | 0.0045 | 0.0067 | 0.0109 | 0.0155 | 0.0226 | 0.0298 | 51% |
| Rb–O | 2.844 | 1 | 0.0048 | 0.0072 | 0.0119 | 0.0170 | 0.0248 | 0.0327 | 45% |
| Rb–O | 2.847 | 1 | 0.0046 | 0.0070 | 0.0115 | 0.0163 | 0.0238 | 0.0314 | 43% |
| Rb–O | 2.858 | 1 | 0.0049 | 0.0075 | 0.0125 | 0.0178 | 0.0261 | 0.0344 | 43% |
| Rb–O | 2.865 | 1 | 0.0047 | 0.0071 | 0.0118 | 0.0168 | 0.0245 | 0.0324 | 40% |
| Rb–O | 2.870 | 1 | 0.0050 | 0.0078 | 0.0130 | 0.0186 | 0.0272 | 0.0359 | 47% |
| Rb–O | 2.878 | 1 | 0.0048 | 0.0076 | 0.0128 | 0.0183 | 0.0268 | 0.0354 | 36% |
| Rb–O | 2.897 | 1 | 0.0065 | 0.0090 | 0.0145 | 0.0207 | 0.0303 | 0.0400 | 53% |
| Rb–O | 2.901 | 1 | 0.0066 | 0.0094 | 0.0155 | 0.0222 | 0.0326 | 0.0430 | 52% |
| Rb–O | 2.902 | 1 | 0.0062 | 0.0082 | 0.0130 | 0.0183 | 0.0267 | 0.0352 | 53% |
| Rb–O | 2.904 | 1 | 0.0050 | 0.0080 | 0.0135 | 0.0194 | 0.0284 | 0.0375 | 37% |
| Rb–O | 2.906 | 1 | 0.0064 | 0.0087 | 0.0140 | 0.0198 | 0.0290 | 0.0382 | 50% |
| Rb–O | 2.906 | 1 | 0.0063 | 0.0085 | 0.0135 | 0.0192 | 0.0280 | 0.0369 | 50% |
| Rb–O | 2.908 | 1 | 0.0068 | 0.0096 | 0.0157 | 0.0225 | 0.0329 | 0.0436 | 53% |
| Rb–O | 2.915 | 1 | 0.0067 | 0.0093 | 0.0152 | 0.0217 | 0.0318 | 0.0420 | 52% |
| Rb–O | 2.918 | 1 | 0.0063 | 0.0086 | 0.0138 | 0.0196 | 0.0286 | 0.0377 | 51% |
| Rb–O | 2.926 | 1 | 0.0068 | 0.0097 | 0.0160 | 0.0229 | 0.0337 | 0.0445 | 47% |
| Rb–O | 2.934 | 1 | 0.0063 | 0.0087 | 0.0139 | 0.0198 | 0.0289 | 0.0381 | 47% |
| Rb–O | 2.949 | 1 | 0.0071 | 0.0104 | 0.0173 | 0.0249 | 0.0365 | 0.0483 | 48% |
| Rb–O | 2.956 | 1 | 0.0073 | 0.0109 | 0.0184 | 0.0266 | 0.0391 | 0.0518 | 48% |
| Rb–O | 2.973 | 1 | 0.0073 | 0.0108 | 0.0183 | 0.0263 | 0.0387 | 0.0512 | 44% |
| Rb–O | 2.977 | 1 | 0.0067 | 0.0095 | 0.0156 | 0.0223 | 0.0326 | 0.0431 | 44% |
| Rb–O | 2.983 | 1 | 0.0068 | 0.0097 | 0.0159 | 0.0227 | 0.0333 | 0.0440 | 44% |
| Rb–O | 3.005 | 1 | 0.0070 | 0.0102 | 0.0170 | 0.0244 | 0.0358 | 0.0474 | 41% |
| Rb–O | 3.085 | 1 | 0.0054 | 0.0088 | 0.0148 | 0.0213 | 0.0312 | 0.0412 | 36% |
| Rb–O | 3.116 | 1 | 0.0057 | 0.0094 | 0.0160 | 0.0231 | 0.0339 | 0.0448 | 32% |
| Rb–O | 3.127 | 1 | 0.0055 | 0.0090 | 0.0154 | 0.0221 | 0.0325 | 0.0429 | 37% |
| Rb–O | 3.128 | 1 | 0.0057 | 0.0093 | 0.0157 | 0.0226 | 0.0331 | 0.0438 | 38% |
| Tl–O | 2.695 | 1 | 0.0058 | 0.0086 | 0.0142 | 0.0204 | 0.0299 | 0.0395 | 57% |
| Tl–O | 2.802 | 1 | 0.0064 | 0.0100 | 0.0170 | 0.0246 | 0.0362 | 0.0479 | 46% |
| Tl–O | 2.810 | 1 | 0.0063 | 0.0102 | 0.0173 | 0.0249 | 0.0366 | 0.0484 | 42% |
| Tl–O | 2.817 | 1 | 0.0048 | 0.0098 | 0.0173 | 0.0252 | 0.0372 | 0.0494 | 31% |
| Tl–O | 2.823 | 1 | 0.0067 | 0.0111 | 0.0192 | 0.0278 | 0.0410 | 0.0543 | 44% |
| Tl–O | 2.830 | 1 | 0.0071 | 0.0120 | 0.0209 | 0.0304 | 0.0448 | 0.0594 | 42% |
| Tl–O | 2.847 | 1 | 0.0052 | 0.0109 | 0.0195 | 0.0284 | 0.0420 | 0.0557 | 28% |
| Tl–O | 2.863 | 1 | 0.0053 | 0.0115 | 0.0208 | 0.0304 | 0.0450 | 0.0596 | 25% |
| Tl–O | 2.867 | 1 | 0.0066 | 0.0111 | 0.0190 | 0.0275 | 0.0405 | 0.0537 | 36% |
| Tl–O | 2.878 | 1 | 0.0048 | 0.0098 | 0.0174 | 0.0254 | 0.0374 | 0.0496 | 32% |
| Tl–O | 2.888 | 1 | 0.0066 | 0.0110 | 0.0189 | 0.0273 | 0.0402 | 0.0533 | 35% |
| Tl–O | 2.898 | 1 | 0.0048 | 0.0097 | 0.0172 | 0.0249 | 0.0368 | 0.0488 | 31% |
| Tl–O | 2.905 | 1 | 0.0048 | 0.0092 | 0.0161 | 0.0233 | 0.0344 | 0.0455 | 36% |
| Tl–O | 2.909 | 1 | 0.0079 | 0.0146 | 0.0263 | 0.0384 | 0.0569 | 0.0756 | 37% |
| Tl–O | 2.913 | 1 | 0.0067 | 0.0113 | 0.0195 | 0.0282 | 0.0416 | 0.0551 | 38% |
| Tl–O | 2.932 | 1 | 0.0076 | 0.0140 | 0.0250 | 0.0365 | 0.0541 | 0.0718 | 34% |
| Tl–O | 2.932 | 1 | 0.0054 | 0.0116 | 0.0208 | 0.0304 | 0.0450 | 0.0596 | 22% |
| Tl–O | 2.949 | 1 | 0.0070 | 0.0122 | 0.0212 | 0.0307 | 0.0454 | 0.0601 | 29% |
| Tl–O | 2.998 | 1 | 0.0069 | 0.0123 | 0.0215 | 0.0313 | 0.0462 | 0.0613 | 23% |
| Tl–O | 3.010 | 1 | 0.0086 | 0.0173 | 0.0315 | 0.0462 | 0.0687 | 0.0912 | 23% |
| Tl–O | 3.025 | 1 | 0.0051 | 0.0105 | 0.0189 | 0.0276 | 0.0408 | 0.0541 | 22% |
| Tl–O | 3.035 | 1 | 0.0070 | 0.0127 | 0.0222 | 0.0324 | 0.0478 | 0.0634 | 22% |
| Tl–O | 3.040 | 1 | 0.0070 | 0.0126 | 0.0221 | 0.0322 | 0.0475 | 0.0630 | 28% |
| Tl–O | 3.061 | 1 | 0.0084 | 0.0169 | 0.0307 | 0.0451 | 0.0670 | 0.0890 | 23% |
| Tl–O | 3.124 | 1 | 0.0048 | 0.0087 | 0.0150 | 0.0216 | 0.0317 | 0.0420 | 37% |
| Tl–O | 3.145 | 1 | 0.0048 | 0.0088 | 0.0152 | 0.0220 | 0.0323 | 0.0428 | 34% |
| Tl–O | 3.148 | 1 | 0.0049 | 0.0093 | 0.0164 | 0.0237 | 0.0349 | 0.0462 | 31% |
| Tl–O | 3.157 | 1 | 0.0048 | 0.0091 | 0.0160 | 0.0231 | 0.0340 | 0.0451 | 38% |
| K–P | 3.406 | 1 | 0.0055 | 0.0087 | 0.0149 | 0.0215 | 0.0317 | 0.0420 | 40% |
| K–P | 3.424 | 1 | 0.0055 | 0.0087 | 0.0149 | 0.0215 | 0.0317 | 0.0420 | 40% |
| K–P | 3.436 | 1 | 0.0055 | 0.0085 | 0.0146 | 0.0210 | 0.0310 | 0.0410 | 44% |
| K–P | 3.462 | 1 | 0.0052 | 0.0079 | 0.0135 | 0.0194 | 0.0285 | 0.0377 | 40% |
| K–P | 3.479 | 1 | 0.0059 | 0.0096 | 0.0168 | 0.0244 | 0.0360 | 0.0477 | 41% |
| K–P | 3.493 | 1 | 0.0049 | 0.0068 | 0.0111 | 0.0159 | 0.0234 | 0.0309 | 53% |
| K–P | 3.502 | 1 | 0.0050 | 0.0069 | 0.0114 | 0.0164 | 0.0240 | 0.0317 | 53% |
| K–P | 3.517 | 1 | 0.0050 | 0.0071 | 0.0118 | 0.0169 | 0.0248 | 0.0328 | 51% |
| K–P | 3.532 | 1 | 0.0048 | 0.0067 | 0.0110 | 0.0157 | 0.0229 | 0.0303 | 57% |
| K–P | 3.553 | 1 | 0.0054 | 0.0083 | 0.0142 | 0.0205 | 0.0302 | 0.0400 | 37% |
| K–P | 3.599 | 1 | 0.0058 | 0.0094 | 0.0163 | 0.0236 | 0.0348 | 0.0461 | 31% |
| K–P | 3.680 | 1 | 0.0062 | 0.0105 | 0.0185 | 0.0270 | 0.0399 | 0.0530 | 28% |
| K–P | 3.720 | 1 | 0.0052 | 0.0075 | 0.0126 | 0.0182 | 0.0267 | 0.0353 | 45% |
| K–P | 3.735 | 1 | 0.0055 | 0.0083 | 0.0141 | 0.0204 | 0.0301 | 0.0398 | 43% |
| K–P | 3.762 | 1 | 0.0055 | 0.0084 | 0.0144 | 0.0208 | 0.0307 | 0.0406 | 44% |
| K–P | 3.766 | 1 | 0.0058 | 0.0093 | 0.0161 | 0.0234 | 0.0345 | 0.0458 | 37% |
| K–P | 4.077 | 1 | 0.0055 | 0.0087 | 0.0149 | 0.0216 | 0.0318 | 0.0421 | 35% |
| K–P | 4.092 | 1 | 0.0057 | 0.0092 | 0.0159 | 0.0231 | 0.0341 | 0.0452 | 36% |
| K–P | 4.106 | 1 | 0.0059 | 0.0097 | 0.0170 | 0.0247 | 0.0364 | 0.0483 | 30% |
| K–P | 4.121 | 1 | 0.0056 | 0.0089 | 0.0155 | 0.0224 | 0.0330 | 0.0438 | 31% |
| K–P | 4.138 | 1 | 0.0054 | 0.0084 | 0.0143 | 0.0207 | 0.0304 | 0.0403 | 35% |
| K–P | 4.156 | 1 | 0.0055 | 0.0089 | 0.0153 | 0.0222 | 0.0327 | 0.0433 | 31% |
| K–P | 4.214 | 1 | 0.0057 | 0.0092 | 0.0161 | 0.0233 | 0.0344 | 0.0456 | 30% |
| K–P | 4.233 | 1 | 0.0057 | 0.0093 | 0.0161 | 0.0234 | 0.0345 | 0.0457 | 23% |
| K–P | 4.246 | 1 | 0.0066 | 0.0118 | 0.0210 | 0.0307 | 0.0455 | 0.0604 | 20% |
| K–P | 4.383 | 1 | 0.0068 | 0.0124 | 0.0222 | 0.0325 | 0.0482 | 0.0640 | 14% |
| K–P | 4.394 | 1 | 0.0070 | 0.0134 | 0.0242 | 0.0355 | 0.0527 | 0.0700 | 13% |
| K–P | 4.467 | 1 | 0.0068 | 0.0128 | 0.0230 | 0.0336 | 0.0499 | 0.0662 | 14% |
| Rb–P | 3.424 | 1 | 0.0038 | 0.0064 | 0.0111 | 0.0160 | 0.0236 | 0.0313 | 50% |
| Rb–P | 3.491 | 1 | 0.0042 | 0.0073 | 0.0130 | 0.0189 | 0.0279 | 0.0370 | 44% |
| Rb–P | 3.503 | 1 | 0.0042 | 0.0073 | 0.0129 | 0.0188 | 0.0278 | 0.0369 | 43% |
| Rb–P | 3.546 | 1 | 0.0042 | 0.0074 | 0.0132 | 0.0192 | 0.0284 | 0.0376 | 43% |
| Rb–P | 3.552 | 1 | 0.0041 | 0.0072 | 0.0126 | 0.0183 | 0.0271 | 0.0359 | 41% |
| Rb–P | 3.571 | 1 | 0.0036 | 0.0054 | 0.0092 | 0.0132 | 0.0194 | 0.0257 | 60% |
| Rb–P | 3.583 | 1 | 0.0036 | 0.0054 | 0.0091 | 0.0131 | 0.0192 | 0.0254 | 61% |
| Rb–P | 3.595 | 1 | 0.0041 | 0.0071 | 0.0126 | 0.0182 | 0.0269 | 0.0357 | 44% |
| Rb–P | 3.595 | 1 | 0.0040 | 0.0068 | 0.0119 | 0.0173 | 0.0255 | 0.0337 | 46% |
| Rb–P | 3.597 | 1 | 0.0037 | 0.0056 | 0.0094 | 0.0136 | 0.0200 | 0.0265 | 60% |
| Rb–P | 3.610 | 1 | 0.0038 | 0.0060 | 0.0103 | 0.0149 | 0.0219 | 0.0290 | 56% |
| Rb–P | 3.627 | 1 | 0.0043 | 0.0077 | 0.0136 | 0.0199 | 0.0294 | 0.0390 | 41% |
| Rb–P | 3.767 | 1 | 0.0039 | 0.0065 | 0.0114 | 0.0165 | 0.0243 | 0.0322 | 49% |
| Rb–P | 3.789 | 1 | 0.0040 | 0.0066 | 0.0115 | 0.0166 | 0.0246 | 0.0326 | 51% |
| Rb–P | 3.789 | 1 | 0.0038 | 0.0060 | 0.0104 | 0.0151 | 0.0222 | 0.0294 | 51% |
| Rb–P | 3.798 | 1 | 0.0037 | 0.0058 | 0.0100 | 0.0144 | 0.0212 | 0.0281 | 53% |
| Rb–P | 4.138 | 1 | 0.0038 | 0.0064 | 0.0112 | 0.0162 | 0.0239 | 0.0317 | 46% |
| Rb–P | 4.140 | 1 | 0.0040 | 0.0069 | 0.0120 | 0.0175 | 0.0258 | 0.0342 | 39% |
| Rb–P | 4.141 | 1 | 0.0039 | 0.0067 | 0.0118 | 0.0172 | 0.0254 | 0.0336 | 40% |
| Rb–P | 4.170 | 1 | 0.0039 | 0.0067 | 0.0117 | 0.0169 | 0.0250 | 0.0331 | 36% |
| Rb–P | 4.170 | 1 | 0.0041 | 0.0073 | 0.0129 | 0.0188 | 0.0278 | 0.0369 | 43% |
| Rb–P | 4.205 | 1 | 0.0039 | 0.0067 | 0.0117 | 0.0170 | 0.0251 | 0.0332 | 36% |
| Rb–P | 4.214 | 1 | 0.0041 | 0.0072 | 0.0127 | 0.0185 | 0.0274 | 0.0363 | 34% |
| Rb–P | 4.245 | 1 | 0.0040 | 0.0069 | 0.0122 | 0.0177 | 0.0261 | 0.0346 | 35% |
| Rb–P | 4.349 | 1 | 0.0052 | 0.0108 | 0.0198 | 0.0291 | 0.0433 | 0.0575 | 17% |
| Rb–P | 4.351 | 1 | 0.0050 | 0.0102 | 0.0187 | 0.0275 | 0.0407 | 0.0541 | 24% |
| Rb–P | 4.354 | 1 | 0.0050 | 0.0101 | 0.0185 | 0.0271 | 0.0403 | 0.0535 | 22% |
| Rb–P | 4.432 | 1 | 0.0051 | 0.0105 | 0.0192 | 0.0283 | 0.0420 | 0.0557 | 24% |

Where a shell is narrow, a measurement sees its thermal σ² and the static variance of its lengths added together. By kind, and split at any gap of over 0.2 Å, these are:

| Pair | Contacts in the primitive cell | Mean length (Å) | Static variance (Å²) | Thermal σ² at 20 K (Å²) | At 300 K | Range of lengths (Å) | Range of σ² at 300 K |
| --- | --- | --- | --- | --- | --- | --- | --- |
| P–O | 48 | 1.546 | 0.0040 | 0.0016 | 0.0017 | 1.481 to 1.614 | 0.0013 to 0.0020 |
| K–O | 28 | 2.874 | 0.0098 | 0.0078 | 0.0274 | 2.758 to 3.143 | 0.0211 to 0.0397 |
| Rb–O | 28 | 2.939 | 0.0069 | 0.0060 | 0.0208 | 2.824 to 3.128 | 0.0155 to 0.0266 |
| Tl–O | 28 | 2.939 | 0.0137 | 0.0062 | 0.0289 | 2.695 to 3.157 | 0.0204 to 0.0462 |
| K–P from 3.41 Å | 16 | 3.567 | 0.0149 | 0.0054 | 0.0204 | 3.406 to 3.766 | 0.0157 to 0.0270 |
| K–P from 4.08 Å | 12 | 4.219 | 0.0158 | 0.0060 | 0.0261 | 4.077 to 4.467 | 0.0207 to 0.0355 |
| Rb–P from 3.42 Å | 16 | 3.615 | 0.0122 | 0.0039 | 0.0165 | 3.424 to 3.798 | 0.0131 to 0.0199 |
| Rb–P from 4.14 Å | 12 | 4.242 | 0.0097 | 0.0043 | 0.0210 | 4.138 to 4.432 | 0.0162 to 0.0291 |

#### Pair distribution

Every pair within 13.5 Å adds a Gaussian of variance σ² at its distance. With ρᵢⱼ(r) the pairs of two elements per Å and per atom, each counted from both of its atoms, ρ the atoms per Å³ and w an element's weight, G(r) = Σ wᵢ·wⱼ·ρᵢⱼ(r)/(⟨w⟩²·r) − 4πr·ρ. Here ρ = 1/15.605. For X-rays w is taken as the atomic number, and for neutrons it is the natural element's scattering length in pymatgen's table. At 300 K, in 1/Å²:

| r (Å) | X-rays | neutrons |
| --- | --- | --- |
| 1.20 | −0.97 | −0.97 |
| 1.30 | −1.05 | −1.05 |
| 1.40 | −0.92 | −0.70 |
| 1.50 | 1.07 | 3.59 |
| 1.60 | 0.55 | 2.58 |
| 1.70 | −1.14 | −0.89 |
| 1.80 | −1.45 | −1.45 |
| 1.90 | −1.53 | −1.53 |
| 2.00 | −1.61 | −1.61 |
| 2.10 | −1.69 | −1.69 |
| 2.20 | −1.77 | −1.77 |
| 2.30 | −1.82 | −1.76 |
| 2.40 | −1.49 | −0.16 |
| 2.50 | −0.75 | 2.79 |
| 2.60 | −0.79 | 1.34 |
| 2.70 | −0.69 | −0.65 |
| 2.80 | 0.14 | 0.06 |
| 2.90 | 1.01 | 1.08 |
| 3.00 | 0.11 | 0.38 |
| 3.10 | −0.65 | −0.21 |
| 3.20 | −0.87 | −0.19 |
| 3.30 | −0.45 | 0.37 |
| 3.40 | 0.25 | 0.57 |
| 3.50 | 0.88 | 0.43 |
| 3.60 | 1.16 | 0.45 |
| 3.70 | 1.07 | 0.36 |
| 3.80 | 1.03 | 0.04 |
| 3.90 | 1.28 | −0.18 |
| 4.00 | 2.11 | 0.56 |
| 4.10 | 2.38 | 0.38 |
| 4.20 | 2.00 | −0.33 |
| 4.30 | 1.35 | −0.83 |
| 4.40 | 0.57 | −1.12 |
| 4.50 | −0.07 | −0.93 |
| 4.60 | −0.43 | −0.65 |
| 4.70 | −0.38 | −0.65 |
| 4.80 | 0.10 | −0.45 |
| 4.90 | 0.58 | −0.03 |
| 5.00 | 0.53 | 0.23 |
| 5.10 | 0.02 | 0.47 |
| 5.20 | −0.59 | 0.69 |
| 5.30 | −1.14 | 0.65 |
| 5.40 | −1.68 | 0.17 |
| 5.50 | −2.19 | −0.57 |
| 5.60 | −2.47 | −1.15 |
| 5.70 | −2.41 | −1.29 |
| 5.80 | −1.96 | −0.93 |
| 5.90 | −1.20 | −0.19 |
| 6.00 | −0.38 | 0.59 |
| 6.10 | 0.14 | 1.05 |
| 6.20 | 0.29 | 1.10 |
| 6.30 | 0.38 | 0.96 |
| 6.40 | 0.62 | 0.74 |
| 6.50 | 0.75 | 0.34 |
| 6.60 | 0.43 | −0.22 |
| 6.70 | −0.23 | −0.74 |
| 6.80 | −0.71 | −1.06 |
| 6.90 | −0.65 | −1.11 |
| 7.00 | −0.10 | −0.90 |
| 7.10 | 0.71 | −0.47 |
| 7.20 | 1.53 | 0.15 |
| 7.30 | 2.17 | 0.92 |
| 7.40 | 2.46 | 1.65 |
| 7.50 | 2.23 | 2.01 |
| 7.60 | 1.49 | 1.81 |
| 7.70 | 0.55 | 1.15 |
| 7.80 | −0.15 | 0.36 |
| 7.90 | −0.35 | −0.18 |
| 8.00 | −0.10 | −0.24 |

#### Kinetic energies and isotopes

An atom's kinetic energy K is half of its share of every mode's energy, and its mean force constant is its mass times its mean square angular frequency. K exceeds the classical 3kT/2 by an amount that, when hot, goes as the force constant over the mass, so among one element's sites the stiffest draws the heavy isotopes most. Modes too soft to count elsewhere are given their classical energy here. For a nominal isotope one unit heavier than the element's mean mass m, whether or not it has one, ln β = (K/kT − 3/2)/(m + 1), to first order in the mass. For the first site below at 300 K that is (60.697/25.852 − 1.5)/(16.00 + 1) = 49.88×10⁻³. Between two phases at equilibrium the difference of their 1000 ln β is the vibrational part of the fractionation, per thousand. In the heaviest elements the nucleus's size matters more.

| Element | Atoms | Nearest neighbour (Å) | K at 20 K (meV) | K at 300 K | K at 600 K | Force constant (N/m) | 1000 ln β at 300 K | At 600 K |
| --- | --- | --- | --- | --- | --- | --- | --- | --- |
| O | 1 | 1.482 | 45.362 | 60.697 | 90.940 | 375 | 49.88 | 15.23 |
| O | 1 | 1.482 | 45.753 | 60.933 | 91.099 | 379 | 50.41 | 15.41 |
| O | 1 | 1.482 | 45.273 | 60.631 | 90.909 | 374 | 49.73 | 15.19 |
| O | 1 | 1.482 | 45.185 | 60.636 | 90.908 | 374 | 49.74 | 15.19 |
| O | 1 | 1.609 | 53.447 | 64.356 | 92.447 | 404 | 58.20 | 16.94 |
| O | 1 | 1.605 | 53.862 | 64.788 | 92.769 | 413 | 59.19 | 17.31 |
| O | 1 | 1.607 | 53.283 | 64.321 | 92.443 | 404 | 58.12 | 16.94 |
| O | 1 | 1.610 | 53.318 | 64.300 | 92.404 | 402 | 58.07 | 16.89 |
| O | 1 | 1.487 | 45.591 | 60.488 | 90.713 | 366 | 49.40 | 14.97 |
| O | 1 | 1.482 | 46.107 | 61.132 | 91.218 | 383 | 50.87 | 15.54 |
| O | 1 | 1.481 | 45.684 | 60.823 | 91.008 | 376 | 50.16 | 15.31 |
| O | 1 | 1.483 | 45.984 | 60.896 | 91.027 | 376 | 50.33 | 15.33 |
| O | 1 | 1.484 | 45.161 | 60.542 | 90.835 | 371 | 49.53 | 15.11 |
| O | 1 | 1.483 | 45.256 | 60.638 | 90.902 | 373 | 49.74 | 15.18 |
| O | 1 | 1.482 | 44.876 | 60.478 | 90.826 | 372 | 49.38 | 15.10 |
| O | 1 | 1.483 | 45.372 | 60.634 | 90.893 | 373 | 49.73 | 15.17 |
| O | 1 | 1.607 | 53.205 | 64.341 | 92.472 | 405 | 58.17 | 16.97 |
| O | 1 | 1.609 | 53.264 | 64.322 | 92.449 | 404 | 58.13 | 16.95 |
| O | 1 | 1.605 | 53.585 | 64.580 | 92.631 | 409 | 58.71 | 17.15 |
| O | 1 | 1.605 | 53.313 | 64.307 | 92.433 | 403 | 58.09 | 16.93 |
| O | 1 | 1.482 | 45.906 | 60.885 | 91.043 | 377 | 50.30 | 15.34 |
| O | 1 | 1.484 | 45.714 | 60.756 | 90.934 | 374 | 50.01 | 15.22 |
| O | 1 | 1.484 | 45.627 | 60.753 | 90.956 | 375 | 50.00 | 15.25 |
| O | 1 | 1.483 | 46.092 | 60.959 | 91.072 | 378 | 50.47 | 15.38 |
| O | 1 | 1.484 | 44.514 | 60.158 | 90.576 | 364 | 48.65 | 14.81 |
| O | 1 | 1.482 | 45.549 | 60.760 | 90.976 | 376 | 50.02 | 15.27 |
| O | 1 | 1.483 | 44.675 | 60.338 | 90.713 | 368 | 49.06 | 14.97 |
| O | 1 | 1.481 | 45.374 | 60.757 | 91.001 | 377 | 50.01 | 15.30 |
| O | 1 | 1.609 | 53.335 | 64.362 | 92.467 | 404 | 58.22 | 16.97 |
| O | 1 | 1.610 | 52.799 | 64.043 | 92.276 | 399 | 57.49 | 16.75 |
| O | 1 | 1.607 | 52.901 | 64.178 | 92.386 | 403 | 57.80 | 16.87 |
| O | 1 | 1.606 | 53.032 | 64.206 | 92.387 | 402 | 57.86 | 16.87 |
| O | 1 | 1.485 | 45.372 | 60.464 | 90.733 | 368 | 49.35 | 14.99 |
| O | 1 | 1.482 | 46.234 | 61.085 | 91.171 | 381 | 50.76 | 15.49 |
| O | 1 | 1.483 | 46.031 | 61.016 | 91.128 | 380 | 50.60 | 15.44 |
| O | 1 | 1.487 | 45.531 | 60.521 | 90.759 | 368 | 49.48 | 15.02 |
| P | 1 | 1.482 | 59.454 | 70.699 | 97.127 | 1061 | 38.62 | 11.84 |
| P | 1 | 1.482 | 59.142 | 70.407 | 96.921 | 1049 | 38.27 | 11.71 |
| P | 1 | 1.482 | 59.894 | 71.056 | 97.385 | 1077 | 39.05 | 11.99 |
| P | 1 | 1.482 | 59.514 | 70.745 | 97.161 | 1063 | 38.67 | 11.86 |
| P | 1 | 1.483 | 59.645 | 70.805 | 97.195 | 1065 | 38.75 | 11.88 |
| P | 1 | 1.482 | 59.164 | 70.430 | 96.928 | 1049 | 38.29 | 11.72 |
| P | 1 | 1.483 | 59.360 | 70.583 | 97.040 | 1056 | 38.48 | 11.79 |
| P | 1 | 1.483 | 59.369 | 70.654 | 97.109 | 1061 | 38.56 | 11.83 |
| P | 1 | 1.481 | 59.262 | 70.472 | 96.960 | 1051 | 38.34 | 11.74 |
| P | 1 | 1.482 | 59.277 | 70.512 | 96.999 | 1054 | 38.39 | 11.76 |
| P | 1 | 1.482 | 59.578 | 70.804 | 97.213 | 1067 | 38.74 | 11.89 |
| P | 1 | 1.481 | 59.221 | 70.476 | 96.961 | 1051 | 38.35 | 11.74 |
| K | 1 | 2.778 | 10.729 | 39.848 | 78.097 | 34 | 1.03 | 0.26 |
| K | 1 | 2.758 | 10.967 | 39.898 | 78.122 | 35 | 1.08 | 0.27 |
| K | 1 | 2.807 | 10.367 | 39.776 | 78.060 | 31 | 0.96 | 0.24 |
| K | 1 | 2.791 | 10.361 | 39.776 | 78.060 | 31 | 0.96 | 0.24 |
| Rb | 1 | 2.847 | 8.188 | 39.418 | 77.878 | 44 | 0.29 | 0.07 |
| Rb | 1 | 2.824 | 8.163 | 39.415 | 77.877 | 44 | 0.28 | 0.07 |
| Rb | 1 | 2.870 | 7.786 | 39.351 | 77.845 | 39 | 0.26 | 0.06 |
| Rb | 1 | 2.844 | 8.189 | 39.419 | 77.879 | 44 | 0.29 | 0.07 |
| Tl | 1 | 2.802 | 4.915 | 38.996 | 77.666 | 36 | 0.04 | 0.01 |
| Tl | 1 | 2.695 | 4.810 | 38.988 | 77.662 | 35 | 0.04 | 0.01 |
| Tl | 1 | 2.823 | 4.749 | 38.977 | 77.657 | 33 | 0.04 | 0.01 |
| Tl | 1 | 2.817 | 4.778 | 38.980 | 77.658 | 33 | 0.04 | 0.01 |

### Ordering F2-1592

The phonons are the learned potential's, from a supercell of 2940 atoms and a mesh of 8×6×6 wave vectors. Distances are those of its static structure, with no thermal expansion.

#### Near contacts

Each row is a set of contacts that symmetry makes equal, in the first shell of its two elements. Two elements are listed if their shortest distance is within 1.25 times the larger of their nearest-neighbour distances. A shell ends at the widest gap in their distances that begins within 1.35 times the shortest. σ² is in Å². The last column is the share of the two atoms' separate motion at 300 K that their moving together removes.

| Pair | Length (Å) | In the primitive cell | σ² at 20 K | σ² at 100 K | σ² at 200 K | σ² at 300 K | σ² at 450 K | σ² at 600 K | Correlation |
| --- | --- | --- | --- | --- | --- | --- | --- | --- | --- |
| P–O | 1.481 | 1 | 0.0013 | 0.0013 | 0.0013 | 0.0013 | 0.0014 | 0.0015 | 95% |
| P–O | 1.481 | 1 | 0.0013 | 0.0013 | 0.0013 | 0.0013 | 0.0014 | 0.0015 | 95% |
| P–O | 1.481 | 1 | 0.0013 | 0.0013 | 0.0013 | 0.0014 | 0.0014 | 0.0015 | 95% |
| P–O | 1.482 | 1 | 0.0013 | 0.0013 | 0.0013 | 0.0013 | 0.0014 | 0.0015 | 95% |
| P–O | 1.482 | 1 | 0.0013 | 0.0013 | 0.0013 | 0.0013 | 0.0014 | 0.0015 | 94% |
| P–O | 1.482 | 1 | 0.0013 | 0.0013 | 0.0013 | 0.0013 | 0.0014 | 0.0015 | 94% |
| P–O | 1.482 | 1 | 0.0013 | 0.0013 | 0.0013 | 0.0013 | 0.0014 | 0.0015 | 95% |
| P–O | 1.482 | 1 | 0.0013 | 0.0013 | 0.0013 | 0.0013 | 0.0014 | 0.0015 | 95% |
| P–O | 1.483 | 1 | 0.0013 | 0.0013 | 0.0013 | 0.0014 | 0.0014 | 0.0015 | 94% |
| P–O | 1.483 | 1 | 0.0013 | 0.0013 | 0.0013 | 0.0014 | 0.0014 | 0.0015 | 95% |
| P–O | 1.483 | 1 | 0.0013 | 0.0013 | 0.0013 | 0.0014 | 0.0014 | 0.0015 | 95% |
| P–O | 1.483 | 1 | 0.0013 | 0.0013 | 0.0013 | 0.0013 | 0.0014 | 0.0015 | 95% |
| P–O | 1.483 | 1 | 0.0013 | 0.0013 | 0.0013 | 0.0014 | 0.0014 | 0.0015 | 95% |
| P–O | 1.483 | 1 | 0.0013 | 0.0013 | 0.0013 | 0.0014 | 0.0014 | 0.0015 | 95% |
| P–O | 1.483 | 1 | 0.0013 | 0.0013 | 0.0013 | 0.0014 | 0.0014 | 0.0015 | 95% |
| P–O | 1.483 | 1 | 0.0013 | 0.0013 | 0.0013 | 0.0014 | 0.0014 | 0.0015 | 95% |
| P–O | 1.484 | 1 | 0.0013 | 0.0013 | 0.0013 | 0.0014 | 0.0014 | 0.0015 | 95% |
| P–O | 1.484 | 1 | 0.0013 | 0.0013 | 0.0013 | 0.0014 | 0.0014 | 0.0015 | 95% |
| P–O | 1.484 | 1 | 0.0013 | 0.0013 | 0.0013 | 0.0014 | 0.0014 | 0.0015 | 95% |
| P–O | 1.484 | 1 | 0.0013 | 0.0013 | 0.0013 | 0.0014 | 0.0014 | 0.0015 | 94% |
| P–O | 1.485 | 1 | 0.0013 | 0.0013 | 0.0013 | 0.0014 | 0.0014 | 0.0015 | 95% |
| P–O | 1.485 | 1 | 0.0013 | 0.0014 | 0.0014 | 0.0014 | 0.0014 | 0.0015 | 95% |
| P–O | 1.486 | 1 | 0.0014 | 0.0014 | 0.0014 | 0.0014 | 0.0014 | 0.0016 | 95% |
| P–O | 1.486 | 1 | 0.0014 | 0.0014 | 0.0014 | 0.0014 | 0.0014 | 0.0016 | 95% |
| P–O | 1.604 | 1 | 0.0018 | 0.0018 | 0.0019 | 0.0020 | 0.0022 | 0.0025 | 93% |
| P–O | 1.605 | 1 | 0.0018 | 0.0018 | 0.0019 | 0.0020 | 0.0022 | 0.0025 | 93% |
| P–O | 1.606 | 1 | 0.0018 | 0.0018 | 0.0019 | 0.0020 | 0.0022 | 0.0026 | 92% |
| P–O | 1.606 | 1 | 0.0018 | 0.0018 | 0.0019 | 0.0020 | 0.0022 | 0.0025 | 92% |
| P–O | 1.606 | 1 | 0.0018 | 0.0018 | 0.0019 | 0.0020 | 0.0022 | 0.0025 | 92% |
| P–O | 1.606 | 1 | 0.0018 | 0.0018 | 0.0019 | 0.0020 | 0.0022 | 0.0026 | 94% |
| P–O | 1.607 | 1 | 0.0018 | 0.0018 | 0.0019 | 0.0020 | 0.0022 | 0.0025 | 92% |
| P–O | 1.607 | 1 | 0.0018 | 0.0019 | 0.0019 | 0.0020 | 0.0022 | 0.0026 | 93% |
| P–O | 1.608 | 1 | 0.0018 | 0.0018 | 0.0019 | 0.0020 | 0.0022 | 0.0026 | 93% |
| P–O | 1.608 | 1 | 0.0018 | 0.0018 | 0.0019 | 0.0020 | 0.0022 | 0.0026 | 93% |
| P–O | 1.609 | 1 | 0.0018 | 0.0018 | 0.0019 | 0.0020 | 0.0022 | 0.0026 | 94% |
| P–O | 1.609 | 1 | 0.0018 | 0.0018 | 0.0019 | 0.0020 | 0.0022 | 0.0026 | 93% |
| P–O | 1.609 | 1 | 0.0019 | 0.0019 | 0.0019 | 0.0020 | 0.0023 | 0.0026 | 93% |
| P–O | 1.610 | 1 | 0.0019 | 0.0019 | 0.0019 | 0.0020 | 0.0022 | 0.0026 | 93% |
| P–O | 1.610 | 1 | 0.0019 | 0.0019 | 0.0019 | 0.0020 | 0.0023 | 0.0026 | 92% |
| P–O | 1.610 | 1 | 0.0019 | 0.0019 | 0.0019 | 0.0020 | 0.0023 | 0.0026 | 93% |
| P–O | 1.611 | 1 | 0.0019 | 0.0019 | 0.0019 | 0.0020 | 0.0023 | 0.0026 | 92% |
| P–O | 1.611 | 1 | 0.0019 | 0.0019 | 0.0019 | 0.0020 | 0.0023 | 0.0026 | 93% |
| P–O | 1.611 | 1 | 0.0019 | 0.0019 | 0.0019 | 0.0020 | 0.0023 | 0.0026 | 93% |
| P–O | 1.612 | 1 | 0.0019 | 0.0019 | 0.0019 | 0.0020 | 0.0023 | 0.0026 | 92% |
| P–O | 1.613 | 1 | 0.0019 | 0.0019 | 0.0019 | 0.0020 | 0.0023 | 0.0026 | 93% |
| P–O | 1.614 | 1 | 0.0019 | 0.0019 | 0.0019 | 0.0020 | 0.0023 | 0.0026 | 91% |
| P–O | 1.614 | 1 | 0.0019 | 0.0019 | 0.0019 | 0.0020 | 0.0023 | 0.0027 | 93% |
| P–O | 1.618 | 1 | 0.0019 | 0.0019 | 0.0020 | 0.0021 | 0.0023 | 0.0027 | 92% |
| K–O | 2.748 | 1 | 0.0062 | 0.0089 | 0.0145 | 0.0206 | 0.0301 | 0.0397 | 44% |
| K–O | 2.766 | 1 | 0.0075 | 0.0097 | 0.0154 | 0.0217 | 0.0317 | 0.0418 | 54% |
| K–O | 2.777 | 1 | 0.0078 | 0.0103 | 0.0165 | 0.0235 | 0.0343 | 0.0452 | 53% |
| K–O | 2.779 | 1 | 0.0062 | 0.0091 | 0.0151 | 0.0215 | 0.0314 | 0.0414 | 34% |
| K–O | 2.790 | 1 | 0.0079 | 0.0109 | 0.0178 | 0.0255 | 0.0373 | 0.0493 | 48% |
| K–O | 2.800 | 1 | 0.0063 | 0.0094 | 0.0156 | 0.0224 | 0.0327 | 0.0432 | 34% |
| K–O | 2.801 | 1 | 0.0063 | 0.0094 | 0.0157 | 0.0225 | 0.0329 | 0.0435 | 29% |
| K–O | 2.814 | 1 | 0.0084 | 0.0116 | 0.0191 | 0.0273 | 0.0401 | 0.0530 | 47% |
| K–O | 2.816 | 1 | 0.0065 | 0.0099 | 0.0166 | 0.0238 | 0.0349 | 0.0461 | 32% |
| K–O | 2.817 | 1 | 0.0070 | 0.0108 | 0.0183 | 0.0263 | 0.0386 | 0.0510 | 31% |
| K–O | 2.822 | 1 | 0.0080 | 0.0106 | 0.0170 | 0.0241 | 0.0352 | 0.0465 | 45% |
| K–O | 2.841 | 1 | 0.0073 | 0.0116 | 0.0199 | 0.0288 | 0.0423 | 0.0560 | 28% |
| K–O | 2.842 | 1 | 0.0081 | 0.0110 | 0.0177 | 0.0252 | 0.0368 | 0.0486 | 42% |
| K–O | 2.856 | 1 | 0.0068 | 0.0106 | 0.0180 | 0.0259 | 0.0380 | 0.0503 | 22% |
| K–O | 2.865 | 1 | 0.0084 | 0.0118 | 0.0193 | 0.0276 | 0.0405 | 0.0536 | 41% |
| K–O | 2.867 | 1 | 0.0092 | 0.0137 | 0.0233 | 0.0335 | 0.0494 | 0.0654 | 40% |
| K–O | 2.874 | 1 | 0.0086 | 0.0119 | 0.0195 | 0.0280 | 0.0410 | 0.0542 | 43% |
| K–O | 2.877 | 1 | 0.0096 | 0.0150 | 0.0259 | 0.0375 | 0.0554 | 0.0734 | 38% |
| K–O | 2.895 | 1 | 0.0096 | 0.0152 | 0.0262 | 0.0380 | 0.0560 | 0.0742 | 34% |
| K–O | 2.896 | 1 | 0.0088 | 0.0126 | 0.0210 | 0.0301 | 0.0442 | 0.0585 | 36% |
| K–O | 2.905 | 1 | 0.0091 | 0.0134 | 0.0224 | 0.0323 | 0.0475 | 0.0629 | 30% |
| K–O | 2.923 | 1 | 0.0090 | 0.0133 | 0.0223 | 0.0321 | 0.0472 | 0.0625 | 30% |
| K–O | 2.926 | 1 | 0.0103 | 0.0168 | 0.0294 | 0.0429 | 0.0634 | 0.0840 | 28% |
| K–O | 2.948 | 1 | 0.0095 | 0.0147 | 0.0252 | 0.0364 | 0.0536 | 0.0711 | 22% |
| K–O | 3.063 | 1 | 0.0073 | 0.0115 | 0.0194 | 0.0279 | 0.0410 | 0.0542 | 25% |
| K–O | 3.105 | 1 | 0.0073 | 0.0115 | 0.0195 | 0.0280 | 0.0411 | 0.0544 | 24% |
| K–O | 3.115 | 1 | 0.0074 | 0.0117 | 0.0199 | 0.0286 | 0.0420 | 0.0556 | 29% |
| K–O | 3.120 | 1 | 0.0075 | 0.0121 | 0.0207 | 0.0298 | 0.0439 | 0.0580 | 23% |
| Rb–O | 2.835 | 1 | 0.0045 | 0.0067 | 0.0110 | 0.0156 | 0.0227 | 0.0299 | 45% |
| Rb–O | 2.841 | 1 | 0.0047 | 0.0071 | 0.0117 | 0.0167 | 0.0244 | 0.0322 | 44% |
| Rb–O | 2.856 | 1 | 0.0048 | 0.0074 | 0.0122 | 0.0175 | 0.0255 | 0.0337 | 43% |
| Rb–O | 2.866 | 1 | 0.0063 | 0.0084 | 0.0134 | 0.0191 | 0.0278 | 0.0367 | 57% |
| Rb–O | 2.868 | 1 | 0.0048 | 0.0073 | 0.0121 | 0.0172 | 0.0252 | 0.0332 | 41% |
| Rb–O | 2.872 | 1 | 0.0063 | 0.0084 | 0.0135 | 0.0191 | 0.0279 | 0.0369 | 57% |
| Rb–O | 2.873 | 1 | 0.0049 | 0.0076 | 0.0127 | 0.0182 | 0.0266 | 0.0351 | 44% |
| Rb–O | 2.880 | 1 | 0.0051 | 0.0080 | 0.0134 | 0.0191 | 0.0280 | 0.0370 | 41% |
| Rb–O | 2.882 | 1 | 0.0048 | 0.0076 | 0.0127 | 0.0182 | 0.0266 | 0.0351 | 38% |
| Rb–O | 2.884 | 1 | 0.0051 | 0.0081 | 0.0136 | 0.0196 | 0.0286 | 0.0379 | 46% |
| Rb–O | 2.890 | 1 | 0.0061 | 0.0081 | 0.0128 | 0.0181 | 0.0264 | 0.0348 | 51% |
| Rb–O | 2.893 | 1 | 0.0062 | 0.0083 | 0.0131 | 0.0186 | 0.0271 | 0.0357 | 51% |
| Rb–O | 2.919 | 1 | 0.0066 | 0.0092 | 0.0149 | 0.0213 | 0.0311 | 0.0411 | 50% |
| Rb–O | 2.936 | 1 | 0.0068 | 0.0097 | 0.0161 | 0.0231 | 0.0339 | 0.0448 | 49% |
| Rb–O | 2.937 | 1 | 0.0072 | 0.0108 | 0.0183 | 0.0264 | 0.0388 | 0.0513 | 49% |
| Rb–O | 2.940 | 1 | 0.0065 | 0.0092 | 0.0149 | 0.0213 | 0.0312 | 0.0412 | 51% |
| Rb–O | 2.947 | 1 | 0.0073 | 0.0110 | 0.0186 | 0.0268 | 0.0395 | 0.0523 | 48% |
| Rb–O | 2.949 | 1 | 0.0070 | 0.0101 | 0.0167 | 0.0239 | 0.0351 | 0.0464 | 47% |
| Rb–O | 2.955 | 1 | 0.0066 | 0.0091 | 0.0147 | 0.0209 | 0.0306 | 0.0404 | 47% |
| Rb–O | 2.956 | 1 | 0.0065 | 0.0091 | 0.0147 | 0.0209 | 0.0306 | 0.0404 | 48% |
| Rb–O | 2.961 | 1 | 0.0065 | 0.0091 | 0.0148 | 0.0211 | 0.0309 | 0.0409 | 46% |
| Rb–O | 2.978 | 1 | 0.0074 | 0.0111 | 0.0188 | 0.0271 | 0.0398 | 0.0528 | 42% |
| Rb–O | 2.986 | 1 | 0.0067 | 0.0095 | 0.0155 | 0.0222 | 0.0325 | 0.0430 | 40% |
| Rb–O | 2.997 | 1 | 0.0070 | 0.0104 | 0.0173 | 0.0249 | 0.0365 | 0.0483 | 41% |
| Rb–O | 3.079 | 1 | 0.0056 | 0.0089 | 0.0151 | 0.0216 | 0.0317 | 0.0419 | 34% |
| Rb–O | 3.081 | 1 | 0.0053 | 0.0086 | 0.0144 | 0.0207 | 0.0303 | 0.0400 | 41% |
| Rb–O | 3.090 | 1 | 0.0054 | 0.0087 | 0.0147 | 0.0211 | 0.0309 | 0.0408 | 34% |
| Rb–O | 3.161 | 1 | 0.0058 | 0.0097 | 0.0167 | 0.0240 | 0.0353 | 0.0468 | 36% |
| Tl–O | 2.786 | 1 | 0.0065 | 0.0105 | 0.0179 | 0.0259 | 0.0381 | 0.0505 | 46% |
| Tl–O | 2.799 | 1 | 0.0065 | 0.0104 | 0.0178 | 0.0257 | 0.0378 | 0.0501 | 45% |
| Tl–O | 2.801 | 1 | 0.0066 | 0.0108 | 0.0185 | 0.0268 | 0.0394 | 0.0523 | 46% |
| Tl–O | 2.809 | 1 | 0.0063 | 0.0100 | 0.0169 | 0.0244 | 0.0359 | 0.0475 | 43% |
| Tl–O | 2.810 | 1 | 0.0065 | 0.0106 | 0.0181 | 0.0262 | 0.0386 | 0.0511 | 43% |
| Tl–O | 2.821 | 1 | 0.0048 | 0.0098 | 0.0174 | 0.0253 | 0.0374 | 0.0495 | 37% |
| Tl–O | 2.839 | 1 | 0.0051 | 0.0107 | 0.0192 | 0.0280 | 0.0415 | 0.0550 | 28% |
| Tl–O | 2.857 | 1 | 0.0066 | 0.0112 | 0.0193 | 0.0279 | 0.0412 | 0.0545 | 36% |
| Tl–O | 2.865 | 1 | 0.0052 | 0.0106 | 0.0190 | 0.0276 | 0.0408 | 0.0541 | 27% |
| Tl–O | 2.874 | 1 | 0.0052 | 0.0110 | 0.0199 | 0.0291 | 0.0430 | 0.0570 | 26% |
| Tl–O | 2.875 | 1 | 0.0075 | 0.0133 | 0.0236 | 0.0344 | 0.0509 | 0.0675 | 37% |
| Tl–O | 2.876 | 1 | 0.0065 | 0.0107 | 0.0183 | 0.0265 | 0.0390 | 0.0517 | 36% |
| Tl–O | 2.936 | 1 | 0.0049 | 0.0097 | 0.0173 | 0.0252 | 0.0371 | 0.0492 | 34% |
| Tl–O | 2.937 | 1 | 0.0048 | 0.0099 | 0.0178 | 0.0259 | 0.0383 | 0.0508 | 30% |
| Tl–O | 2.940 | 1 | 0.0074 | 0.0131 | 0.0232 | 0.0339 | 0.0501 | 0.0665 | 34% |
| Tl–O | 2.952 | 1 | 0.0069 | 0.0119 | 0.0207 | 0.0301 | 0.0444 | 0.0588 | 29% |
| Tl–O | 2.956 | 1 | 0.0069 | 0.0119 | 0.0207 | 0.0300 | 0.0443 | 0.0588 | 28% |
| Tl–O | 2.957 | 1 | 0.0049 | 0.0101 | 0.0180 | 0.0262 | 0.0387 | 0.0513 | 25% |
| Tl–O | 2.971 | 1 | 0.0076 | 0.0139 | 0.0248 | 0.0363 | 0.0537 | 0.0713 | 31% |
| Tl–O | 2.980 | 1 | 0.0079 | 0.0149 | 0.0267 | 0.0390 | 0.0578 | 0.0768 | 30% |
| Tl–O | 2.982 | 1 | 0.0073 | 0.0134 | 0.0236 | 0.0344 | 0.0508 | 0.0674 | 24% |
| Tl–O | 2.997 | 1 | 0.0055 | 0.0117 | 0.0211 | 0.0308 | 0.0455 | 0.0604 | 27% |
| Tl–O | 3.002 | 1 | 0.0068 | 0.0119 | 0.0208 | 0.0301 | 0.0445 | 0.0590 | 30% |
| Tl–O | 3.015 | 1 | 0.0081 | 0.0154 | 0.0277 | 0.0405 | 0.0600 | 0.0797 | 25% |
| Tl–O | 3.108 | 1 | 0.0047 | 0.0084 | 0.0144 | 0.0208 | 0.0305 | 0.0404 | 36% |
| Tl–O | 3.144 | 1 | 0.0049 | 0.0091 | 0.0157 | 0.0227 | 0.0334 | 0.0442 | 33% |
| Tl–O | 3.183 | 1 | 0.0048 | 0.0091 | 0.0158 | 0.0229 | 0.0337 | 0.0446 | 33% |
| Tl–O | 3.186 | 1 | 0.0050 | 0.0098 | 0.0172 | 0.0250 | 0.0368 | 0.0488 | 30% |
| K–P | 3.431 | 1 | 0.0056 | 0.0088 | 0.0152 | 0.0220 | 0.0324 | 0.0430 | 41% |
| K–P | 3.435 | 1 | 0.0056 | 0.0089 | 0.0154 | 0.0223 | 0.0328 | 0.0435 | 44% |
| K–P | 3.436 | 1 | 0.0057 | 0.0090 | 0.0156 | 0.0226 | 0.0334 | 0.0442 | 40% |
| K–P | 3.520 | 1 | 0.0049 | 0.0069 | 0.0114 | 0.0163 | 0.0239 | 0.0316 | 54% |
| K–P | 3.526 | 1 | 0.0058 | 0.0094 | 0.0164 | 0.0238 | 0.0351 | 0.0465 | 41% |
| K–P | 3.528 | 1 | 0.0051 | 0.0073 | 0.0121 | 0.0174 | 0.0256 | 0.0338 | 52% |
| K–P | 3.530 | 1 | 0.0049 | 0.0068 | 0.0112 | 0.0160 | 0.0235 | 0.0310 | 57% |
| K–P | 3.534 | 1 | 0.0056 | 0.0088 | 0.0152 | 0.0220 | 0.0324 | 0.0430 | 38% |
| K–P | 3.546 | 1 | 0.0053 | 0.0078 | 0.0131 | 0.0189 | 0.0278 | 0.0367 | 49% |
| K–P | 3.586 | 1 | 0.0057 | 0.0092 | 0.0158 | 0.0230 | 0.0338 | 0.0448 | 36% |
| K–P | 3.586 | 1 | 0.0057 | 0.0090 | 0.0155 | 0.0225 | 0.0331 | 0.0439 | 35% |
| K–P | 3.625 | 1 | 0.0060 | 0.0098 | 0.0171 | 0.0248 | 0.0366 | 0.0485 | 30% |
| K–P | 3.750 | 1 | 0.0050 | 0.0071 | 0.0118 | 0.0170 | 0.0249 | 0.0329 | 49% |
| K–P | 3.754 | 1 | 0.0056 | 0.0088 | 0.0151 | 0.0219 | 0.0323 | 0.0428 | 40% |
| K–P | 3.768 | 1 | 0.0056 | 0.0087 | 0.0150 | 0.0218 | 0.0321 | 0.0426 | 43% |
| K–P | 3.786 | 1 | 0.0060 | 0.0098 | 0.0171 | 0.0248 | 0.0366 | 0.0486 | 37% |
| K–P | 4.080 | 1 | 0.0054 | 0.0083 | 0.0141 | 0.0204 | 0.0300 | 0.0397 | 41% |
| K–P | 4.123 | 1 | 0.0054 | 0.0086 | 0.0147 | 0.0213 | 0.0314 | 0.0416 | 32% |
| K–P | 4.126 | 1 | 0.0060 | 0.0100 | 0.0176 | 0.0257 | 0.0379 | 0.0503 | 29% |
| K–P | 4.148 | 1 | 0.0063 | 0.0108 | 0.0191 | 0.0278 | 0.0412 | 0.0546 | 26% |
| K–P | 4.174 | 1 | 0.0054 | 0.0084 | 0.0144 | 0.0208 | 0.0307 | 0.0407 | 30% |
| K–P | 4.183 | 1 | 0.0054 | 0.0085 | 0.0145 | 0.0210 | 0.0310 | 0.0410 | 35% |
| K–P | 4.194 | 1 | 0.0056 | 0.0089 | 0.0154 | 0.0223 | 0.0329 | 0.0436 | 33% |
| K–P | 4.199 | 1 | 0.0058 | 0.0096 | 0.0167 | 0.0242 | 0.0358 | 0.0474 | 22% |
| K–P | 4.331 | 1 | 0.0070 | 0.0131 | 0.0236 | 0.0346 | 0.0513 | 0.0681 | 15% |
| K–P | 4.399 | 1 | 0.0069 | 0.0129 | 0.0233 | 0.0341 | 0.0506 | 0.0672 | 18% |
| K–P | 4.434 | 1 | 0.0071 | 0.0135 | 0.0244 | 0.0358 | 0.0531 | 0.0705 | 14% |
| K–P | 4.436 | 1 | 0.0069 | 0.0127 | 0.0228 | 0.0334 | 0.0495 | 0.0657 | 14% |
| Rb–P | 3.469 | 1 | 0.0041 | 0.0072 | 0.0127 | 0.0185 | 0.0273 | 0.0362 | 45% |
| Rb–P | 3.492 | 1 | 0.0040 | 0.0069 | 0.0122 | 0.0177 | 0.0261 | 0.0346 | 45% |
| Rb–P | 3.519 | 1 | 0.0041 | 0.0073 | 0.0129 | 0.0188 | 0.0278 | 0.0368 | 44% |
| Rb–P | 3.554 | 1 | 0.0034 | 0.0050 | 0.0083 | 0.0119 | 0.0175 | 0.0231 | 65% |
| Rb–P | 3.559 | 1 | 0.0041 | 0.0072 | 0.0126 | 0.0183 | 0.0271 | 0.0359 | 44% |
| Rb–P | 3.559 | 1 | 0.0043 | 0.0080 | 0.0142 | 0.0208 | 0.0307 | 0.0407 | 46% |
| Rb–P | 3.568 | 1 | 0.0040 | 0.0069 | 0.0121 | 0.0175 | 0.0259 | 0.0343 | 41% |
| Rb–P | 3.568 | 1 | 0.0041 | 0.0070 | 0.0122 | 0.0178 | 0.0262 | 0.0348 | 44% |
| Rb–P | 3.578 | 1 | 0.0037 | 0.0057 | 0.0097 | 0.0140 | 0.0205 | 0.0272 | 55% |
| Rb–P | 3.581 | 1 | 0.0036 | 0.0055 | 0.0093 | 0.0133 | 0.0196 | 0.0259 | 57% |
| Rb–P | 3.592 | 1 | 0.0036 | 0.0054 | 0.0092 | 0.0132 | 0.0194 | 0.0256 | 63% |
| Rb–P | 3.653 | 1 | 0.0044 | 0.0079 | 0.0140 | 0.0204 | 0.0302 | 0.0400 | 40% |
| Rb–P | 3.746 | 1 | 0.0038 | 0.0062 | 0.0107 | 0.0154 | 0.0228 | 0.0301 | 50% |
| Rb–P | 3.787 | 1 | 0.0039 | 0.0066 | 0.0115 | 0.0167 | 0.0246 | 0.0327 | 48% |
| Rb–P | 3.795 | 1 | 0.0039 | 0.0064 | 0.0111 | 0.0161 | 0.0238 | 0.0315 | 51% |
| Rb–P | 3.805 | 1 | 0.0038 | 0.0062 | 0.0108 | 0.0157 | 0.0231 | 0.0306 | 53% |
| Rb–P | 4.140 | 1 | 0.0039 | 0.0067 | 0.0117 | 0.0171 | 0.0252 | 0.0333 | 40% |
| Rb–P | 4.145 | 1 | 0.0040 | 0.0071 | 0.0125 | 0.0182 | 0.0269 | 0.0356 | 38% |
| Rb–P | 4.150 | 1 | 0.0041 | 0.0074 | 0.0132 | 0.0192 | 0.0283 | 0.0376 | 37% |
| Rb–P | 4.154 | 1 | 0.0042 | 0.0075 | 0.0134 | 0.0195 | 0.0288 | 0.0382 | 41% |
| Rb–P | 4.164 | 1 | 0.0037 | 0.0062 | 0.0108 | 0.0157 | 0.0231 | 0.0306 | 40% |
| Rb–P | 4.180 | 1 | 0.0039 | 0.0068 | 0.0120 | 0.0174 | 0.0257 | 0.0340 | 35% |
| Rb–P | 4.190 | 1 | 0.0039 | 0.0068 | 0.0119 | 0.0173 | 0.0255 | 0.0338 | 43% |
| Rb–P | 4.234 | 1 | 0.0040 | 0.0069 | 0.0121 | 0.0176 | 0.0260 | 0.0345 | 35% |
| Rb–P | 4.277 | 1 | 0.0051 | 0.0104 | 0.0190 | 0.0279 | 0.0414 | 0.0550 | 22% |
| Rb–P | 4.362 | 1 | 0.0050 | 0.0100 | 0.0182 | 0.0267 | 0.0396 | 0.0526 | 21% |
| Rb–P | 4.363 | 1 | 0.0050 | 0.0101 | 0.0185 | 0.0271 | 0.0402 | 0.0534 | 27% |
| Rb–P | 4.417 | 1 | 0.0053 | 0.0113 | 0.0208 | 0.0306 | 0.0455 | 0.0604 | 21% |
| Tl–P | 3.384 | 1 | 0.0034 | 0.0067 | 0.0122 | 0.0178 | 0.0263 | 0.0349 | 48% |
| Tl–P | 3.387 | 1 | 0.0033 | 0.0065 | 0.0116 | 0.0170 | 0.0252 | 0.0334 | 48% |
| Tl–P | 3.428 | 1 | 0.0034 | 0.0070 | 0.0126 | 0.0184 | 0.0273 | 0.0362 | 43% |
| Tl–P | 3.456 | 1 | 0.0036 | 0.0075 | 0.0137 | 0.0201 | 0.0297 | 0.0395 | 41% |
| Tl–P | 3.520 | 1 | 0.0031 | 0.0056 | 0.0099 | 0.0144 | 0.0213 | 0.0283 | 56% |
| Tl–P | 3.535 | 1 | 0.0036 | 0.0078 | 0.0143 | 0.0210 | 0.0311 | 0.0414 | 34% |
| Tl–P | 3.547 | 1 | 0.0032 | 0.0058 | 0.0103 | 0.0150 | 0.0222 | 0.0294 | 56% |
| Tl–P | 3.551 | 1 | 0.0032 | 0.0060 | 0.0106 | 0.0155 | 0.0229 | 0.0303 | 56% |
| Tl–P | 3.553 | 1 | 0.0037 | 0.0080 | 0.0147 | 0.0215 | 0.0319 | 0.0424 | 34% |
| Tl–P | 3.584 | 1 | 0.0040 | 0.0089 | 0.0165 | 0.0243 | 0.0361 | 0.0479 | 32% |
| Tl–P | 3.594 | 1 | 0.0039 | 0.0085 | 0.0157 | 0.0231 | 0.0343 | 0.0456 | 35% |
| Tl–P | 3.604 | 1 | 0.0036 | 0.0072 | 0.0132 | 0.0193 | 0.0286 | 0.0380 | 49% |
| Tl–P | 3.766 | 1 | 0.0036 | 0.0075 | 0.0137 | 0.0201 | 0.0298 | 0.0395 | 46% |
| Tl–P | 3.775 | 1 | 0.0037 | 0.0079 | 0.0145 | 0.0214 | 0.0317 | 0.0421 | 40% |
| Tl–P | 3.776 | 1 | 0.0037 | 0.0080 | 0.0148 | 0.0218 | 0.0323 | 0.0429 | 43% |
| Tl–P | 3.789 | 1 | 0.0038 | 0.0083 | 0.0154 | 0.0226 | 0.0336 | 0.0447 | 40% |
| Tl–P | 4.114 | 1 | 0.0040 | 0.0096 | 0.0179 | 0.0264 | 0.0393 | 0.0522 | 26% |
| Tl–P | 4.130 | 1 | 0.0039 | 0.0093 | 0.0173 | 0.0255 | 0.0379 | 0.0504 | 32% |
| Tl–P | 4.135 | 1 | 0.0041 | 0.0098 | 0.0184 | 0.0271 | 0.0403 | 0.0535 | 26% |
| Tl–P | 4.177 | 1 | 0.0042 | 0.0103 | 0.0193 | 0.0284 | 0.0423 | 0.0562 | 24% |
| Tl–P | 4.241 | 1 | 0.0038 | 0.0088 | 0.0163 | 0.0239 | 0.0356 | 0.0472 | 28% |
| Tl–P | 4.252 | 1 | 0.0041 | 0.0102 | 0.0191 | 0.0281 | 0.0419 | 0.0556 | 23% |
| Tl–P | 4.283 | 1 | 0.0039 | 0.0092 | 0.0172 | 0.0253 | 0.0377 | 0.0500 | 26% |
| Tl–P | 4.290 | 1 | 0.0039 | 0.0091 | 0.0169 | 0.0249 | 0.0370 | 0.0492 | 22% |
| Tl–P | 4.397 | 1 | 0.0041 | 0.0092 | 0.0170 | 0.0250 | 0.0372 | 0.0494 | 24% |
| Tl–P | 4.404 | 1 | 0.0043 | 0.0101 | 0.0188 | 0.0277 | 0.0412 | 0.0547 | 22% |
| Tl–P | 4.494 | 1 | 0.0044 | 0.0107 | 0.0199 | 0.0294 | 0.0438 | 0.0582 | 21% |
| Tl–P | 4.499 | 1 | 0.0043 | 0.0099 | 0.0185 | 0.0273 | 0.0406 | 0.0539 | 22% |

Where a shell is narrow, a measurement sees its thermal σ² and the static variance of its lengths added together. By kind, and split at any gap of over 0.2 Å, these are:

| Pair | Contacts in the primitive cell | Mean length (Å) | Static variance (Å²) | Thermal σ² at 20 K (Å²) | At 300 K | Range of lengths (Å) | Range of σ² at 300 K |
| --- | --- | --- | --- | --- | --- | --- | --- |
| P–O | 48 | 1.546 | 0.0040 | 0.0016 | 0.0017 | 1.481 to 1.618 | 0.0013 to 0.0021 |
| K–O | 28 | 2.880 | 0.0107 | 0.0079 | 0.0283 | 2.748 to 3.120 | 0.0206 to 0.0429 |
| Rb–O | 28 | 2.940 | 0.0065 | 0.0060 | 0.0209 | 2.835 to 3.161 | 0.0156 to 0.0271 |
| Tl–O | 28 | 2.938 | 0.0126 | 0.0061 | 0.0286 | 2.786 to 3.186 | 0.0208 to 0.0405 |
| K–P from 3.43 Å | 16 | 3.584 | 0.0136 | 0.0055 | 0.0211 | 3.431 to 3.786 | 0.0160 to 0.0248 |
| K–P from 4.08 Å | 12 | 4.236 | 0.0151 | 0.0061 | 0.0268 | 4.080 to 4.436 | 0.0204 to 0.0358 |
| Rb–P from 3.47 Å | 16 | 3.614 | 0.0112 | 0.0039 | 0.0166 | 3.469 to 3.805 | 0.0119 to 0.0208 |
| Rb–P from 4.14 Å | 12 | 4.231 | 0.0090 | 0.0044 | 0.0212 | 4.140 to 4.417 | 0.0157 to 0.0306 |
| Tl–P from 3.38 Å | 16 | 3.578 | 0.0174 | 0.0035 | 0.0196 | 3.384 to 3.789 | 0.0144 to 0.0243 |
| Tl–P from 4.11 Å | 12 | 4.285 | 0.0172 | 0.0041 | 0.0266 | 4.114 to 4.499 | 0.0239 to 0.0294 |

#### Pair distribution

Every pair within 13.5 Å adds a Gaussian of variance σ² at its distance. With ρᵢⱼ(r) the pairs of two elements per Å and per atom, each counted from both of its atoms, ρ the atoms per Å³ and w an element's weight, G(r) = Σ wᵢ·wⱼ·ρᵢⱼ(r)/(⟨w⟩²·r) − 4πr·ρ. Here ρ = 1/15.616. For X-rays w is taken as the atomic number, and for neutrons it is the natural element's scattering length in pymatgen's table. At 300 K, in 1/Å²:

| r (Å) | X-rays | neutrons |
| --- | --- | --- |
| 1.20 | −0.97 | −0.97 |
| 1.30 | −1.05 | −1.05 |
| 1.40 | −0.92 | −0.70 |
| 1.50 | 1.07 | 3.60 |
| 1.60 | 0.55 | 2.59 |
| 1.70 | −1.14 | −0.89 |
| 1.80 | −1.45 | −1.45 |
| 1.90 | −1.53 | −1.53 |
| 2.00 | −1.61 | −1.61 |
| 2.10 | −1.69 | −1.69 |
| 2.20 | −1.77 | −1.77 |
| 2.30 | −1.82 | −1.76 |
| 2.40 | −1.49 | −0.16 |
| 2.50 | −0.76 | 2.79 |
| 2.60 | −0.81 | 1.32 |
| 2.70 | −0.70 | −0.66 |
| 2.80 | 0.16 | 0.06 |
| 2.90 | 1.05 | 1.10 |
| 3.00 | 0.15 | 0.41 |
| 3.10 | −0.62 | −0.19 |
| 3.20 | −0.81 | −0.18 |
| 3.30 | −0.34 | 0.41 |
| 3.40 | 0.32 | 0.60 |
| 3.50 | 0.84 | 0.43 |
| 3.60 | 1.03 | 0.44 |
| 3.70 | 0.85 | 0.34 |
| 3.80 | 0.72 | 0.01 |
| 3.90 | 0.97 | −0.22 |
| 4.00 | 1.92 | 0.52 |
| 4.10 | 2.35 | 0.38 |
| 4.20 | 2.05 | −0.32 |
| 4.30 | 1.36 | −0.85 |
| 4.40 | 0.50 | −1.15 |
| 4.50 | −0.17 | −0.94 |
| 4.60 | −0.52 | −0.65 |
| 4.70 | −0.47 | −0.67 |
| 4.80 | −0.02 | −0.47 |
| 4.90 | 0.44 | −0.03 |
| 5.00 | 0.42 | 0.24 |
| 5.10 | −0.06 | 0.45 |
| 5.20 | −0.64 | 0.67 |
| 5.30 | −1.16 | 0.69 |
| 5.40 | −1.69 | 0.22 |
| 5.50 | −2.19 | −0.56 |
| 5.60 | −2.47 | −1.15 |
| 5.70 | −2.39 | −1.28 |
| 5.80 | −1.92 | −0.92 |
| 5.90 | −1.12 | −0.19 |
| 6.00 | −0.23 | 0.59 |
| 6.10 | 0.40 | 1.05 |
| 6.20 | 0.68 | 1.11 |
| 6.30 | 0.84 | 0.99 |
| 6.40 | 0.98 | 0.79 |
| 6.50 | 0.91 | 0.37 |
| 6.60 | 0.39 | −0.20 |
| 6.70 | −0.41 | −0.75 |
| 6.80 | −0.98 | −1.10 |
| 6.90 | −0.95 | −1.17 |
| 7.00 | −0.33 | −0.96 |
| 7.10 | 0.63 | −0.51 |
| 7.20 | 1.59 | 0.10 |
| 7.30 | 2.31 | 0.87 |
| 7.40 | 2.67 | 1.64 |
| 7.50 | 2.50 | 2.05 |
| 7.60 | 1.80 | 1.87 |
| 7.70 | 0.86 | 1.24 |
| 7.80 | 0.16 | 0.47 |
| 7.90 | −0.06 | −0.10 |
| 8.00 | 0.08 | −0.24 |

#### Kinetic energies and isotopes

An atom's kinetic energy K is half of its share of every mode's energy, and its mean force constant is its mass times its mean square angular frequency. K exceeds the classical 3kT/2 by an amount that, when hot, goes as the force constant over the mass, so among one element's sites the stiffest draws the heavy isotopes most. Modes too soft to count elsewhere are given their classical energy here. For a nominal isotope one unit heavier than the element's mean mass m, whether or not it has one, ln β = (K/kT − 3/2)/(m + 1), to first order in the mass. For the first site below at 300 K that is (60.396/25.852 − 1.5)/(16.00 + 1) = 49.19×10⁻³. Between two phases at equilibrium the difference of their 1000 ln β is the vibrational part of the fractionation, per thousand. In the heaviest elements the nucleus's size matters more.

| Element | Atoms | Nearest neighbour (Å) | K at 20 K (meV) | K at 300 K | K at 600 K | Force constant (N/m) | 1000 ln β at 300 K | At 600 K |
| --- | --- | --- | --- | --- | --- | --- | --- | --- |
| O | 1 | 1.483 | 44.826 | 60.396 | 90.746 | 369 | 49.19 | 15.01 |
| O | 1 | 1.483 | 45.615 | 60.873 | 91.051 | 378 | 50.28 | 15.35 |
| O | 1 | 1.483 | 45.242 | 60.545 | 90.835 | 371 | 49.53 | 15.11 |
| O | 1 | 1.483 | 44.930 | 60.431 | 90.769 | 370 | 49.27 | 15.03 |
| O | 1 | 1.607 | 53.468 | 64.446 | 92.513 | 405 | 58.41 | 17.02 |
| O | 1 | 1.608 | 53.412 | 64.498 | 92.576 | 408 | 58.53 | 17.09 |
| O | 1 | 1.605 | 53.485 | 64.432 | 92.504 | 405 | 58.38 | 17.01 |
| O | 1 | 1.610 | 53.384 | 64.313 | 92.420 | 403 | 58.10 | 16.91 |
| O | 1 | 1.486 | 45.518 | 60.521 | 90.757 | 368 | 49.48 | 15.02 |
| O | 1 | 1.483 | 45.760 | 60.814 | 90.978 | 375 | 50.14 | 15.27 |
| O | 1 | 1.485 | 45.660 | 60.736 | 90.927 | 374 | 49.97 | 15.21 |
| O | 1 | 1.484 | 45.688 | 60.724 | 90.915 | 373 | 49.94 | 15.20 |
| O | 1 | 1.483 | 45.128 | 60.503 | 90.808 | 371 | 49.44 | 15.08 |
| O | 1 | 1.482 | 45.728 | 60.911 | 91.086 | 379 | 50.37 | 15.39 |
| O | 1 | 1.483 | 44.749 | 60.380 | 90.747 | 369 | 49.16 | 15.01 |
| O | 1 | 1.482 | 45.319 | 60.726 | 90.974 | 376 | 49.94 | 15.27 |
| O | 1 | 1.606 | 53.566 | 64.533 | 92.586 | 408 | 58.61 | 17.10 |
| O | 1 | 1.607 | 53.215 | 64.346 | 92.492 | 406 | 58.18 | 16.99 |
| O | 1 | 1.606 | 53.234 | 64.380 | 92.507 | 406 | 58.26 | 17.01 |
| O | 1 | 1.604 | 53.510 | 64.496 | 92.565 | 407 | 58.52 | 17.08 |
| O | 1 | 1.485 | 45.597 | 60.565 | 90.795 | 369 | 49.58 | 15.06 |
| O | 1 | 1.484 | 45.900 | 60.835 | 90.998 | 376 | 50.19 | 15.29 |
| O | 1 | 1.482 | 45.916 | 60.970 | 91.105 | 379 | 50.50 | 15.42 |
| O | 1 | 1.483 | 46.075 | 60.944 | 91.063 | 378 | 50.44 | 15.37 |
| O | 1 | 1.481 | 45.014 | 60.476 | 90.807 | 371 | 49.38 | 15.08 |
| O | 1 | 1.484 | 45.238 | 60.560 | 90.833 | 371 | 49.57 | 15.11 |
| O | 1 | 1.481 | 45.098 | 60.615 | 90.906 | 374 | 49.69 | 15.19 |
| O | 1 | 1.481 | 45.260 | 60.677 | 90.944 | 375 | 49.83 | 15.23 |
| O | 1 | 1.611 | 52.937 | 64.027 | 92.229 | 397 | 57.45 | 16.69 |
| O | 1 | 1.606 | 53.395 | 64.431 | 92.529 | 406 | 58.37 | 17.04 |
| O | 1 | 1.606 | 52.974 | 64.152 | 92.345 | 401 | 57.74 | 16.83 |
| O | 1 | 1.608 | 52.937 | 64.205 | 92.397 | 403 | 57.86 | 16.89 |
| O | 1 | 1.486 | 45.488 | 60.505 | 90.753 | 368 | 49.44 | 15.01 |
| O | 1 | 1.482 | 46.157 | 61.106 | 91.187 | 382 | 50.81 | 15.51 |
| O | 1 | 1.482 | 45.879 | 60.939 | 91.092 | 379 | 50.43 | 15.40 |
| O | 1 | 1.484 | 45.779 | 60.821 | 90.988 | 375 | 50.16 | 15.28 |
| P | 1 | 1.483 | 59.135 | 70.449 | 96.958 | 1051 | 38.32 | 11.74 |
| P | 1 | 1.483 | 59.285 | 70.482 | 96.954 | 1050 | 38.36 | 11.73 |
| P | 1 | 1.483 | 59.752 | 70.950 | 97.294 | 1071 | 38.92 | 11.94 |
| P | 1 | 1.482 | 59.234 | 70.582 | 97.061 | 1058 | 38.48 | 11.80 |
| P | 1 | 1.482 | 59.639 | 70.814 | 97.207 | 1066 | 38.76 | 11.89 |
| P | 1 | 1.483 | 59.178 | 70.451 | 96.937 | 1049 | 38.32 | 11.72 |
| P | 1 | 1.482 | 59.649 | 70.787 | 97.187 | 1065 | 38.72 | 11.87 |
| P | 1 | 1.482 | 59.343 | 70.606 | 97.074 | 1059 | 38.51 | 11.81 |
| P | 1 | 1.481 | 59.347 | 70.609 | 97.073 | 1058 | 38.51 | 11.81 |
| P | 1 | 1.481 | 59.303 | 70.526 | 96.996 | 1053 | 38.41 | 11.76 |
| P | 1 | 1.482 | 59.497 | 70.752 | 97.166 | 1063 | 38.68 | 11.86 |
| P | 1 | 1.481 | 59.368 | 70.578 | 97.039 | 1056 | 38.47 | 11.79 |
| K | 1 | 2.777 | 10.234 | 39.754 | 78.049 | 31 | 0.94 | 0.24 |
| K | 1 | 2.766 | 10.473 | 39.801 | 78.073 | 32 | 0.99 | 0.25 |
| K | 1 | 2.748 | 10.555 | 39.811 | 78.078 | 32 | 1.00 | 0.25 |
| K | 1 | 2.779 | 10.620 | 39.820 | 78.082 | 33 | 1.01 | 0.25 |
| Rb | 1 | 2.835 | 8.201 | 39.423 | 77.881 | 44 | 0.29 | 0.07 |
| Rb | 1 | 2.841 | 8.115 | 39.408 | 77.874 | 43 | 0.28 | 0.07 |
| Rb | 1 | 2.882 | 7.930 | 39.377 | 77.858 | 41 | 0.27 | 0.07 |
| Rb | 1 | 2.856 | 7.964 | 39.380 | 77.859 | 41 | 0.27 | 0.07 |
| Tl | 1 | 2.801 | 4.929 | 38.997 | 77.667 | 36 | 0.04 | 0.01 |
| Tl | 1 | 2.786 | 4.866 | 38.991 | 77.664 | 35 | 0.04 | 0.01 |
| Tl | 1 | 2.810 | 4.738 | 38.977 | 77.657 | 33 | 0.04 | 0.01 |
| Tl | 1 | 2.799 | 4.798 | 38.982 | 77.659 | 34 | 0.04 | 0.01 |

### Limits

As a test, six supercells were drawn from the harmonic phonons' own distribution of displacements, with zero-point motion. This is the rms force that the harmonic constants miss in them, as a share of the whole, at the first of 100, 300 and 600 K where it passes 40%. The test's supercell is smaller than the phonons', and has harmonic constants of its own. A large share need not shift an element's mean frequency much.

| T (K) | All atoms of ordering F2-229 | P | Rb | K | O | Tl |
| --- | --- | --- | --- | --- | --- | --- |
| 300 | 23% | 20% | 37% | 41% | 24% | 39% |

| T (K) | All atoms of ordering F2-895 | P | Rb | Tl | K | O |
| --- | --- | --- | --- | --- | --- | --- |
| 300 | 24% | 22% | 34% | 42% | 44% | 26% |

| T (K) | All atoms of ordering F2-1592 | P | Rb | Tl | K | O |
| --- | --- | --- | --- | --- | --- | --- |
| 300 | 23% | 21% | 37% | 41% | 40% | 25% |

The motion is harmonic, so the peaks are symmetric. These values have no error bar of their own. With the force constants interpolated between the supercell's own wave vectors, ordering F2-229 has imaginary modes down to 0.18i THz, which are left out of any sum that meets them. At q = (−1/10, −1/10, 1/10) in the conventional cell's reciprocal axes, interpolation gives 0.18i THz, and a supercell that holds that wave vector gives 0.32 THz. So that mode is an artefact of the interpolation. With the force constants interpolated between the supercell's own wave vectors, ordering F2-895 has imaginary modes down to 0.22i THz, which are left out of any sum that meets them. At q = (−1/9, −1/9, 1/9) in the conventional cell's reciprocal axes, interpolation gives 0.22i THz, and a supercell that holds that wave vector gives 0.35 THz. So that mode is an artefact of the interpolation. With the force constants interpolated between the supercell's own wave vectors, ordering F2-1592 has imaginary modes down to 0.26i THz, which are left out of any sum that meets them. At q = (−1/9, −1/9, 1/9) in the conventional cell's reciprocal axes, interpolation gives 0.26i THz, and a supercell that holds that wave vector gives 0.35 THz. So that mode is an artefact of the interpolation. For K in ordering F2-229 41% of the rms force isn't harmonic at 300 K, so that element's motion is rough from there. For K in ordering F2-895 44% of the rms force isn't harmonic at 300 K, so that element's motion is rough from there. For Tl in ordering F2-1592 41% of the rms force isn't harmonic at 300 K, so that element's motion is rough from there. No separate long-range electric term is added to the phonons, so the splitting of longitudinal from transverse optical modes is missing at Γ and rough near it. A shell ends at the widest gap in its distances that begins within 1.35 times the shortest. For loose contacts a small change of structure can move that end far, so their counts and means can't be compared between polymorphs. The Tl–P contacts stop at 4.487 Å, and the next is at 4.814 Å. The Tl–O contacts stop at 3.177 Å, and the next is at 3.393 Å.

## Carrier masses

The bands are VASP's, in r²SCAN, with a Hubbard U where the polymorph has one.

### Carrier masses of KRbTlP3O9 (F2)

The values are means over the orderings F2-1 (2%), F2-229 (40%) and F2-895 (35%), by the shares that they stand for at 300 K. The other 22% of the polymorph is left out, and may differ. Each is treated as a perfect crystal, so the scattering by disorder among them is left out.

### Ordering F2-1

#### The bands

The cell, in Å, is the one relaxed in r²SCAN+rVV10, with 60 atoms. Tensors below are in its Cartesian frame, directions in square brackets are the nearest short multiples of its vectors, within 8°, and k-points are fractions of its reciprocal vectors.

```
    7.4576     0.0153     0.0045
   -0.4985    10.3854     0.0017
   -2.3679    -3.5151    11.9900
```

The density was found in r²SCAN without spin–orbit coupling, in VASP, with plane waves to 500 eV on a 4×3×3 mesh. rVV10, which serves the forces, is left out. The last run stopped on the change in energy, with the density's residual still at 0.045.

VASP printed these iterations, with the energy, its change and the residuals:

```
       N       E                     dE             d eps       ncg     rms          rms(c)
DAV:   1    -0.773401329969E+03   -0.77340E+03   -0.17515E+01 16776   0.271E+01    0.501E+01
DAV:   2    -0.773216762744E+03    0.18457E+00   -0.45846E+00 15624   0.106E+01    0.388E+01
DAV:   3    -0.773282108018E+03   -0.65345E-01   -0.51029E+00 18080   0.155E+01    0.736E+01
DAV:   4    -0.772834122353E+03    0.44799E+00   -0.26127E+00 16000   0.122E+01    0.396E+00
DAV:   5    -0.772870710468E+03   -0.36588E-01   -0.81942E-01 16768   0.286E+00    0.109E+01
DAV:   6    -0.772844627239E+03    0.26083E-01   -0.67154E-02 18040   0.175E+00    0.510E+00
DAV:   7    -0.772841654093E+03    0.29731E-02   -0.53834E-02 19008   0.998E-01    0.115E+00
DAV:   8    -0.772839668783E+03    0.19853E-02   -0.92453E-03 14912   0.486E-01    0.137E+00
DAV:   9    -0.772834997262E+03    0.46715E-02   -0.15338E-02 15896   0.603E-01    0.526E+00
DAV:  10    -0.772834549445E+03    0.44782E-03   -0.47634E-03 17664   0.247E-01    0.379E+00
DAV:  11    -0.772834404575E+03    0.14487E-03   -0.46033E-04  9944   0.102E-01    0.304E+00
DAV:  12    -0.772834367888E+03    0.36687E-04   -0.18244E-04  7872   0.649E-02    0.267E+00
DAV:  13    -0.772834339961E+03    0.27927E-04   -0.24380E-03 16272   0.185E-01    0.279E-01
DAV:  14    -0.772834152528E+03    0.18743E-03   -0.39370E-04  9072   0.152E-01    0.251E-01
DAV:  15    -0.772834137274E+03    0.15254E-04   -0.68185E-04 12016   0.930E-02    0.722E-01
DAV:  16    -0.772834151920E+03   -0.14645E-04   -0.86318E-05  7456   0.568E-02    0.707E-01
DAV:  17    -0.772834112154E+03    0.39765E-04   -0.62890E-05  7320   0.640E-02    0.452E-01
DAV:  18    -0.772834101964E+03    0.10190E-04   -0.67763E-05  7072   0.482E-02
   1 F= -.77283410E+03 E0= -.77283410E+03  d E =-.266874E-65
```

Transport needs the bands' slopes within a few kT of each edge, which a uniform mesh smooths over where a valley is narrow. So the levels were found on a 6×4×4 mesh, and its spacing was then halved at some of the places where a band bends sharply near an edge, the sharpest first. That gave 156 distinct k-points, 52 of them on the uniform mesh. 22 valence and 8 conduction bands come within 1.2 eV of the edges, and BoltzTraP2 fitted each by a Fourier series that reaches 89 Å in real space. The density, the levels and the fit took 17799 s on 16 CPUs (AMD EPYC).

These are the levels in eV that VASP returned at those k-points, beginning with the nearest to either edge. V1 is the highest valence level and C1 the lowest conduction level.

| k | V3 | V2 | V1 | C1 | C2 | C3 |
| --- | --- | --- | --- | --- | --- | --- |
| (0, 0, 0) | 1.1628 | 1.2933 | 1.4513 | 6.9528 | 7.0418 | 7.2067 |
| (0, 0, 0.25) | 1.1479 | 1.3030 | 1.4513 | 6.9698 | 7.0319 | 7.1936 |
| (0, 0, 0.5) | 1.1317 | 1.3118 | 1.4512 | 6.9762 | 7.0337 | 7.1866 |
| (0.333, 0.375, −0.125) | 1.1988 | 1.3108 | 1.3573 | 6.7296 | 7.0407 | 7.2366 |
| (0.333, 0.5, −0.25) | 1.2060 | 1.2912 | 1.3611 | 6.7310 | 7.0126 | 7.2000 |
| (0.333, 0.375, −0.25) | 1.1991 | 1.3096 | 1.3612 | 6.7347 | 7.0311 | 7.2382 |
| (0.417, 0.375, −0.125) | 1.2077 | 1.2885 | 1.3561 | 6.7369 | 6.9776 | 7.2192 |
| (0.333, 0.375, 0) | 1.1992 | 1.3113 | 1.3530 | 6.7371 | 7.0372 | 7.2466 |
| (0.333, 0.25, −0.125) | 1.1908 | 1.3284 | 1.3601 | 6.7390 | 7.0633 | 7.2699 |
| (0.333, −0.375, −0.375) | 1.2099 | 1.2778 | 1.3688 | 6.7394 | 7.0038 | 7.1783 |
| (0.333, 0.25, 0) | 1.1914 | 1.3274 | 1.3580 | 6.7401 | 7.0673 | 7.2678 |
| (0, 0.25, 0.25) | 1.1409 | 1.3026 | 1.4385 | 6.9664 | 7.0567 | 7.2067 |
| (0, 0.25, 0) | 1.1553 | 1.2941 | 1.4384 | 6.9478 | 7.0660 | 7.2370 |
| (0.333, −0.25, −0.375) | 1.2052 | 1.2831 | 1.3745 | 6.7435 | 7.0197 | 7.1659 |
| (0.417, 0.375, −0.25) | 1.2096 | 1.2878 | 1.3598 | 6.7443 | 6.9658 | 7.2143 |
| (0, 0.25, 0.5) | 1.1520 | 1.3056 | 1.4341 | 6.9741 | 7.0455 | 7.2190 |
| (0, 0.25, −0.25) | 1.1657 | 1.2969 | 1.4341 | 6.9735 | 7.0237 | 7.2695 |
| (0.333, 0.25, −0.25) | 1.1914 | 1.3298 | 1.3604 | 6.7477 | 7.0442 | 7.2804 |
| (0.333, 0.5, 0) | 1.2042 | 1.2965 | 1.3505 | 6.7481 | 7.0010 | 7.2231 |
| (0.333, −0.25, 0.5) | 1.2042 | 1.2848 | 1.3738 | 6.7484 | 7.0164 | 7.1819 |
| (0.333, 0.25, 0.125) | 1.1929 | 1.3272 | 1.3555 | 6.7498 | 7.0555 | 7.2728 |
| (0.333, 0.375, −0.375) | 1.1999 | 1.3084 | 1.3626 | 6.7501 | 7.0156 | 7.2501 |
| (0.333, −0.25, −0.25) | 1.2029 | 1.2868 | 1.3714 | 6.7503 | 7.0103 | 7.1653 |
| (0.417, 0.25, 0) | 1.2043 | 1.3037 | 1.3558 | 6.7503 | 6.9918 | 7.2446 |
| (0.333, −0.125, 0.5) | 1.1972 | 1.3022 | 1.3759 | 6.7504 | 7.0466 | 7.1828 |
| (0.167, 0, −0.25) | 1.1690 | 1.3074 | 1.4278 | 6.8314 | 7.0506 | 7.2752 |
| (0.417, 0.25, −0.125) | 1.2041 | 1.3057 | 1.3574 | 6.7521 | 6.9853 | 7.2430 |
| (0.333, −0.125, −0.375) | 1.1974 | 1.3021 | 1.3763 | 6.7522 | 7.0482 | 7.1633 |
| (0.333, −0.375, 0.5) | 1.2096 | 1.2785 | 1.3684 | 6.7529 | 6.9964 | 7.1917 |
| (0.167, 0, 0.5) | 1.1525 | 1.3176 | 1.4252 | 6.8340 | 7.0548 | 7.2647 |
| (0.333, 0.125, 0) | 1.1850 | 1.3407 | 1.3576 | 6.7537 | 7.0769 | 7.2596 |
| (0.5, 0.5, 0) | 1.2179 | 1.2495 | 1.3584 | 6.7548 | 6.9246 | 7.2159 |
| (0.417, −0.375, −0.375) | 1.2233 | 1.2584 | 1.3656 | 6.7552 | 6.9445 | 7.1738 |
| (0.333, 0.125, −0.125) | 1.1851 | 1.3433 | 1.3570 | 6.7558 | 7.0704 | 7.2539 |
| (0.333, 0.125, 0.125) | 1.1866 | 1.3382 | 1.3578 | 6.7561 | 7.0691 | 7.2650 |
| (0.167, 0, 0) | 1.1657 | 1.3131 | 1.4219 | 6.8477 | 7.0485 | 7.3271 |
| (0, 0.5, 0) | 1.1517 | 1.2945 | 1.4217 | 6.9530 | 7.0769 | 7.2415 |
| (0.333, −0.125, 0.375) | 1.1940 | 1.3072 | 1.3721 | 6.7578 | 7.0352 | 7.2078 |
| (0.25, −0.25, −0.375) | 1.1823 | 1.2968 | 1.3912 | 6.7579 | 7.0473 | 7.1890 |
| (0.333, 0, 0.5) | 1.1924 | 1.3234 | 1.3704 | 6.7588 | 7.0556 | 7.2099 |
| (0.333, 0, 0.375) | 1.1907 | 1.3249 | 1.3683 | 6.7593 | 7.0551 | 7.2273 |
| (0, 0.5, 0.25) | 1.1596 | 1.2974 | 1.4192 | 6.9691 | 7.0501 | 7.2880 |
| (0.167, 0, 0.25) | 1.1505 | 1.3234 | 1.4190 | 6.8529 | 7.0495 | 7.2905 |
| (0.417, 0.375, −0.375) | 1.2123 | 1.2838 | 1.3633 | 6.7599 | 6.9469 | 7.2176 |
| (0.333, 0.5, 0.5) | 1.2078 | 1.2878 | 1.3639 | 6.7604 | 6.9948 | 7.2187 |
| (0.25, −0.375, −0.375) | 1.1873 | 1.2961 | 1.3807 | 6.7605 | 7.0403 | 7.1993 |
| (0.333, 0.125, 0.25) | 1.1892 | 1.3369 | 1.3579 | 6.7608 | 7.0570 | 7.2653 |
| (0.333, 0.25, −0.375) | 1.1927 | 1.3308 | 1.3589 | 6.7612 | 7.0251 | 7.2879 |
| (0.333, 0.125, −0.25) | 1.1869 | 1.3448 | 1.3561 | 6.7615 | 7.0518 | 7.2546 |
| (0.333, 0, −0.375) | 1.1913 | 1.3257 | 1.3698 | 6.7623 | 7.0542 | 7.1959 |
| (0, 0.5, 0.5) | 1.1673 | 1.3006 | 1.4164 | 6.9662 | 7.0678 | 7.2682 |
| (0.333, 0.25, 0.25) | 1.1944 | 1.3279 | 1.3541 | 6.7628 | 7.0384 | 7.2784 |
| (0.417, 0.25, −0.25) | 1.2050 | 1.3048 | 1.3601 | 6.7629 | 6.9672 | 7.2443 |
| (0.333, −0.25, 0.375) | 1.2006 | 1.2908 | 1.3696 | 6.7632 | 7.0020 | 7.2029 |
| (0.333, 0, 0.25) | 1.1873 | 1.3299 | 1.3642 | 6.7635 | 7.0521 | 7.2397 |
| (0.25, −0.125, −0.375) | 1.1785 | 1.3062 | 1.3991 | 6.7636 | 7.0618 | 7.1969 |
| (0.167, −0.25, −0.25) | 1.1652 | 1.2962 | 1.4152 | 6.8166 | 7.0402 | 7.2153 |
| (0.25, 0.375, −0.25) | 1.1824 | 1.3182 | 1.3770 | 6.7640 | 7.0610 | 7.2738 |
| (0.25, −0.25, 0.5) | 1.1800 | 1.3028 | 1.3867 | 6.7650 | 7.0508 | 7.2064 |
| (0.25, −0.125, 0.5) | 1.1734 | 1.3119 | 1.3955 | 6.7653 | 7.0611 | 7.2175 |
| (0.333, 0.125, 0.375) | 1.1911 | 1.3375 | 1.3578 | 6.7654 | 7.0457 | 7.2634 |
| (0.167, 0.25, 0) | 1.1580 | 1.3162 | 1.4125 | 6.8327 | 7.0912 | 7.3359 |
| (0.25, 0.25, −0.125) | 1.1746 | 1.3277 | 1.3847 | 6.7665 | 7.0914 | 7.3065 |
| (0.333, 0, −0.25) | 1.1881 | 1.3306 | 1.3666 | 6.7669 | 7.0564 | 7.1895 |
| (0.167, 0.25, −0.25) | 1.1695 | 1.3159 | 1.4118 | 6.8365 | 7.0663 | 7.3280 |
| (0.417, −0.25, −0.375) | 1.2206 | 1.2663 | 1.3680 | 6.7673 | 6.9556 | 7.1721 |
| (0.5, 0.5, 0.25) | 1.2195 | 1.2542 | 1.3619 | 6.7678 | 6.9099 | 7.1986 |
| (0.333, 0, 0.125) | 1.1842 | 1.3362 | 1.3596 | 6.7681 | 7.0519 | 7.2362 |
| (0.333, 0.125, 0.5) | 1.1911 | 1.3402 | 1.3571 | 6.7681 | 7.0372 | 7.2608 |
| (0.25, 0.375, 0) | 1.1832 | 1.3155 | 1.3740 | 6.7685 | 7.0709 | 7.2803 |
| (0.417, −0.375, 0.5) | 1.2247 | 1.2579 | 1.3669 | 6.7687 | 6.9289 | 7.1819 |
| (0.167, 0.25, 0.25) | 1.1591 | 1.3186 | 1.4097 | 6.8588 | 7.0945 | 7.3300 |
| (0.25, 0.25, 0) | 1.1730 | 1.3268 | 1.3839 | 6.7692 | 7.0989 | 7.3025 |
| (0.167, 0.25, 0.5) | 1.1710 | 1.3181 | 1.4090 | 6.8620 | 7.0731 | 7.3229 |
| (0.333, 0, −0.125) | 1.1848 | 1.3361 | 1.3617 | 6.7699 | 7.0595 | 7.1958 |
| (0.167, −0.25, 0) | 1.1784 | 1.2939 | 1.4089 | 6.8509 | 7.0241 | 7.2647 |
| (0.333, 0, 0) | 1.1832 | 1.3392 | 1.3580 | 6.7704 | 7.0566 | 7.2164 |
| (0.333, −0.125, 0.25) | 1.1899 | 1.3148 | 1.3663 | 6.7704 | 7.0204 | 7.2222 |
| (0.333, 0.25, 0.5) | 1.1941 | 1.3306 | 1.3565 | 6.7714 | 7.0180 | 7.2874 |
| (0.417, 0.125, 0) | 1.2020 | 1.3170 | 1.3553 | 6.7714 | 6.9905 | 7.2356 |
| (0.167, −0.25, 0.5) | 1.1611 | 1.3085 | 1.4074 | 6.8215 | 7.0612 | 7.2193 |
| (0.417, 0.125, 0.125) | 1.2040 | 1.3140 | 1.3556 | 6.7716 | 6.9925 | 7.2356 |
| (0.417, −0.25, 0.5) | 1.2220 | 1.2664 | 1.3690 | 6.7726 | 6.9469 | 7.1796 |
| (0.25, 0.25, −0.25) | 1.1779 | 1.3294 | 1.3837 | 6.7737 | 7.0763 | 7.3157 |
| (0.417, 0.375, 0.5) | 1.2141 | 1.2787 | 1.3645 | 6.7747 | 6.9340 | 7.2230 |
| (0.25, 0, −0.375) | 1.1778 | 1.3194 | 1.3993 | 6.7755 | 7.0694 | 7.2310 |
| (0.25, 0, 0.5) | 1.1729 | 1.3225 | 1.3974 | 6.7756 | 7.0675 | 7.2448 |
| (0.417, 0.125, 0.25) | 1.2058 | 1.3115 | 1.3566 | 6.7758 | 6.9891 | 7.2341 |
| (0.25, −0.125, 0.375) | 1.1709 | 1.3193 | 1.3889 | 6.7763 | 7.0552 | 7.2459 |
| (0.417, 0.125, −0.125) | 1.2010 | 1.3189 | 1.3558 | 6.7766 | 6.9806 | 7.2352 |
| (0.417, 0.25, −0.375) | 1.2063 | 1.3017 | 1.3622 | 6.7770 | 6.9497 | 7.2456 |
| (0.25, 0.125, −0.125) | 1.1725 | 1.3318 | 1.3909 | 6.7775 | 7.0954 | 7.3012 |
| (0.417, −0.125, 0.5) | 1.2150 | 1.2874 | 1.3672 | 6.7775 | 6.9776 | 7.1805 |
| (0.167, −0.25, 0.25) | 1.1746 | 1.3075 | 1.4003 | 6.8596 | 7.0343 | 7.2805 |
| (0.25, 0.125, 0) | 1.1683 | 1.3334 | 1.3895 | 6.7788 | 7.1011 | 7.3078 |
| (0.333, −0.25, 0.25) | 1.1970 | 1.2978 | 1.3637 | 6.7802 | 6.9848 | 7.2153 |
| (0.25, 0, 0.375) | 1.1676 | 1.3279 | 1.3932 | 6.7804 | 7.0670 | 7.2642 |
| (0.25, 0.25, 0.125) | 1.1743 | 1.3271 | 1.3816 | 6.7805 | 7.0930 | 7.3052 |
| (0.333, 0.5, 0.25) | 1.2062 | 1.2920 | 1.3543 | 6.7806 | 6.9815 | 7.2374 |
| (0.333, −0.125, 0.125) | 1.1872 | 1.3208 | 1.3616 | 6.7806 | 7.0116 | 7.2177 |
| (0.5, 0.375, −0.25) | 1.2143 | 1.2679 | 1.3622 | 6.7810 | 6.8996 | 7.2071 |
| (0.333, −0.25, 0) | 1.1959 | 1.3002 | 1.3607 | 6.7817 | 6.9799 | 7.1987 |
| (0.333, −0.125, 0) | 1.1873 | 1.3204 | 1.3622 | 6.7818 | 7.0142 | 7.1980 |
| (0.417, 0, 0.375) | 1.2092 | 1.3077 | 1.3606 | 6.7819 | 6.9905 | 7.2046 |
| (0.417, 0.125, 0.375) | 1.2061 | 1.3112 | 1.3577 | 6.7819 | 6.9811 | 7.2324 |
| (0.167, 0.5, −0.25) | 1.1691 | 1.3045 | 1.3968 | 6.8217 | 7.0479 | 7.2611 |
| (0.25, 0.125, 0.125) | 1.1663 | 1.3342 | 1.3882 | 6.7835 | 7.0938 | 7.3040 |
| (0.417, −0.125, 0.375) | 1.2136 | 1.2898 | 1.3661 | 6.7835 | 6.9642 | 7.1948 |
| (0.417, 0, 0.5) | 1.2080 | 1.3089 | 1.3607 | 6.7837 | 6.9900 | 7.1972 |
| (0.167, 0.5, 0) | 1.1731 | 1.2998 | 1.3949 | 6.8407 | 7.0495 | 7.2842 |
| (0.5, 0.375, 0.375) | 1.2239 | 1.2542 | 1.3657 | 6.7840 | 6.9014 | 7.1936 |
| (0.417, 0.25, 0.5) | 1.2073 | 1.2979 | 1.3625 | 6.7844 | 6.9460 | 7.2441 |
| (0.417, 0, 0.25) | 1.2072 | 1.3099 | 1.3591 | 6.7850 | 6.9819 | 7.2125 |
| (0.417, 0.125, −0.25) | 1.2014 | 1.3188 | 1.3568 | 6.7851 | 6.9670 | 7.2352 |
| (0.417, −0.375, 0.375) | 1.2215 | 1.2606 | 1.3654 | 6.7851 | 6.9112 | 7.1961 |
| (0.417, −0.25, 0.375) | 1.2174 | 1.2720 | 1.3674 | 6.7864 | 6.9276 | 7.1943 |
| (0.5, 0.5, 0.5) | 1.2221 | 1.2575 | 1.3655 | 6.7873 | 6.8864 | 7.1866 |
| (0.25, 0, 0.25) | 1.1654 | 1.3327 | 1.3888 | 6.7874 | 7.0669 | 7.2837 |
| (0.25, 0.125, 0.5) | 1.1771 | 1.3304 | 1.3906 | 6.7895 | 7.0662 | 7.2911 |
| (0.25, 0.125, 0.25) | 1.1679 | 1.3337 | 1.3881 | 6.7883 | 7.0820 | 7.2987 |
| (0.167, 0.5, 0.5) | 1.1774 | 1.3095 | 1.3904 | 6.8525 | 7.0692 | 7.2537 |
| (0.25, 0, 0) | 1.1712 | 1.3299 | 1.3900 | 6.7897 | 7.0774 | 7.2698 |
| (0.5, 0.25, 0) | 1.2096 | 1.2804 | 1.3599 | 6.7890 | 6.9150 | 7.2261 |
| (0.417, 0, 0.125) | 1.2035 | 1.3140 | 1.3571 | 6.7902 | 6.9725 | 7.2150 |
| (0.417, 0.125, −0.375) | 1.2029 | 1.3165 | 1.3578 | 6.7902 | 6.9615 | 7.2346 |
| (0.167, 0.5, 0.25) | 1.1814 | 1.3046 | 1.3886 | 6.8785 | 7.0557 | 7.2948 |
| (0.5, 0.25, 0.25) | 1.2172 | 1.2689 | 1.3639 | 6.7912 | 6.9192 | 7.2093 |
| (0.25, 0, 0.125) | 1.1670 | 1.3337 | 1.3874 | 6.7913 | 7.0703 | 7.2924 |
| (0.5, 0.375, −0.375) | 1.2180 | 1.2657 | 1.3651 | 6.7935 | 6.8854 | 7.1985 |
| (0.5, 0.375, 0.5) | 1.2218 | 1.2603 | 1.3665 | 6.7945 | 6.8865 | 7.1934 |
| (0.417, 0, 0) | 1.2003 | 1.3177 | 1.3557 | 6.7950 | 6.9669 | 7.2111 |
| (0.417, −0.125, 0.25) | 1.2085 | 1.2955 | 1.3633 | 6.7954 | 6.9453 | 7.2063 |
| (0.417, 0, −0.25) | 1.2010 | 1.3167 | 1.3573 | 6.7962 | 6.9686 | 7.1981 |
| (0.25, −0.125, 0.125) | 1.1754 | 1.3235 | 1.3823 | 6.7998 | 7.0408 | 7.2665 |
| (0.5, 0.25, −0.125) | 1.2098 | 1.2836 | 1.3606 | 6.7967 | 6.9031 | 7.2248 |
| (0.417, 0, −0.125) | 1.1993 | 1.3188 | 1.3557 | 6.7978 | 6.9650 | 7.2039 |
| (0.5, 0.25, 0.375) | 1.2205 | 1.2674 | 1.3661 | 6.7982 | 6.9107 | 7.2025 |
| (0.417, −0.25, 0.25) | 1.2110 | 1.2784 | 1.3640 | 6.8015 | 6.9096 | 7.2072 |
| (0.417, −0.125, −0.125) | 1.2015 | 1.3009 | 1.3602 | 6.8017 | 6.9435 | 7.1917 |
| (0.417, −0.125, 0.125) | 1.2033 | 1.3009 | 1.3603 | 6.8061 | 6.9324 | 7.2096 |
| (0.417, −0.125, 0) | 1.2005 | 1.3030 | 1.3589 | 6.8085 | 6.9321 | 7.2037 |
| (0.5, 0.25, 0.5) | 1.2201 | 1.2711 | 1.3669 | 6.8090 | 6.8941 | 7.2046 |
| (0.5, 0.25, −0.25) | 1.2126 | 1.2823 | 1.3631 | 6.8097 | 6.8870 | 7.2188 |
| (0.5, 0.125, 0.25) | 1.2133 | 1.2904 | 1.3611 | 6.8125 | 6.9223 | 7.2073 |
| (0.5, 0.25, −0.375) | 1.2167 | 1.2774 | 1.3657 | 6.8171 | 6.8805 | 7.2115 |
| (0.5, 0.125, 0.5) | 1.2173 | 1.2877 | 1.3639 | 6.8160 | 6.9182 | 7.2042 |
| (0.5, 0.125, −0.375) | 1.2157 | 1.2910 | 1.3632 | 6.8265 | 6.9002 | 7.2112 |
| (0.5, 0.125, 0.125) | 1.2103 | 1.2946 | 1.3593 | 6.8162 | 6.9131 | 7.2146 |
| (0.5, 0, 0.5) | 1.2160 | 1.2967 | 1.3609 | 6.8166 | 6.9349 | 7.1976 |
| (0.5, 0.125, −0.25) | 1.2127 | 1.2952 | 1.3614 | 6.8350 | 6.8865 | 7.2170 |
| (0.5, 0, 0.375) | 1.2150 | 1.2980 | 1.3604 | 6.8205 | 6.9272 | 7.2008 |
| (0.5, 0.125, −0.125) | 1.2101 | 1.2979 | 1.3594 | 6.8303 | 6.8909 | 7.2198 |
| (0.5, 0, 0.25) | 1.2126 | 1.3009 | 1.3591 | 6.8298 | 6.9106 | 7.2065 |
| (0.5, 0.125, 0) | 1.2091 | 1.2977 | 1.3586 | 6.8218 | 6.9025 | 7.2191 |
| (0.5, 0, 0.125) | 1.2104 | 1.3036 | 1.3577 | 6.8387 | 6.8965 | 7.2108 |
| (0.5, 0, 0) | 1.2095 | 1.3047 | 1.3572 | 6.8421 | 6.8914 | 7.2123 |

BoltzTraP2 returned 1.4518 eV for the valence band's top and 6.7271 eV for the conduction band's bottom. Their difference is a gap of 5.275 eV, against 5.223 eV in the run that relaxed the cell, which had rVV10 and other settings. A semilocal gap is too narrow, and a hybrid functional widens it by mixing in exact exchange. In separate runs in our DFT code, the dielectric-dependent hybrid of r²SCAN made this state's gap 2.612 eV wider than r²SCAN did, so for transport the two sides were moved that much further apart. That matters only for carriers that heat excites across it, and leaves the masses as they are.

A series can swing between its points, so 40 further k-points beside the edges were calculated and kept out of the fit:

| k | V1 calculated | V1 fitted | C1 calculated | C1 fitted |
| --- | --- | --- | --- | --- |
| (0.012, −0.007, 0.011) | 1.4511 | 1.4511 | 6.9525 | 6.9523 |
| (0.009, 0.039, −0.028) | 1.4508 | 1.4509 | 6.9523 | 6.9524 |
| (−0.032, 0.024, 0.071) | 1.4506 | 1.4506 | 6.9460 | 6.9469 |
| (−0.059, 0.102, −0.057) | 1.4436 | 1.4432 | 6.9434 | 6.9404 |
| (0.012, −0.007, 0.261) | 1.4506 | 1.4506 | 6.9746 | 6.9712 |
| (0.009, 0.039, 0.222) | 1.4512 | 1.4512 | 6.9676 | 6.9670 |
| (−0.032, 0.024, 0.321) | 1.4513 | 1.4513 | 6.9547 | 6.9611 |
| (−0.059, 0.102, 0.193) | 1.4477 | 1.4476 | 6.9253 | 6.9317 |
| (0.012, −0.007, −0.489) | 1.4511 | 1.4511 | 6.9741 | 6.9749 |
| (0.009, 0.039, 0.472) | 1.4507 | 1.4508 | 6.9764 | 6.9755 |
| (−0.032, 0.024, −0.429) | 1.4493 | 1.4492 | 6.9690 | 6.9688 |
| (−0.059, 0.102, 0.443) | 1.4451 | 1.4447 | 6.9302 | 6.9419 |
| (0.012, 0.243, 0.011) | 1.4392 | 1.4391 | 6.9465 | 6.9466 |
| (0.009, 0.289, −0.028) | 1.4344 | 1.4343 | 6.9470 | 6.9480 |
| (−0.032, 0.274, 0.071) | 1.4357 | 1.4358 | 6.9440 | 6.9420 |
| (−0.059, 0.352, −0.057) | 1.4237 | 1.4239 | 6.9409 | 6.9400 |
| (0.012, 0.243, 0.261) | 1.4388 | 1.4388 | 6.9694 | 6.9687 |
| (0.009, 0.289, 0.222) | 1.4345 | 1.4345 | 6.9663 | 6.9654 |
| (−0.032, 0.274, 0.321) | 1.4340 | 1.4340 | 6.9501 | 6.9555 |
| (−0.059, 0.352, 0.193) | 1.4258 | 1.4260 | 6.9287 | 6.9294 |
| (0.345, 0.243, 0.011) | 1.3562 | 1.3562 | 6.7402 | 6.7398 |
| (0.342, 0.289, −0.028) | 1.3563 | 1.3563 | 6.7353 | 6.7350 |
| (0.301, 0.274, 0.071) | 1.3629 | 1.3630 | 6.7512 | 6.7516 |
| (0.274, 0.352, −0.057) | 1.3692 | 1.3692 | 6.7499 | 6.7501 |
| (0.345, 0.243, −0.239) | 1.3592 | 1.3589 | 6.7472 | 6.7465 |
| (0.342, 0.289, −0.278) | 1.3606 | 1.3606 | 6.7456 | 6.7451 |
| (0.301, 0.274, −0.179) | 1.3669 | 1.3671 | 6.7446 | 6.7457 |
| (0.274, 0.352, −0.307) | 1.3707 | 1.3714 | 6.7593 | 6.7598 |
| (0.345, 0.493, 0.011) | 1.3500 | 1.3495 | 6.7469 | 6.7474 |
| (0.342, −0.461, −0.028) | 1.3517 | 1.3515 | 6.7483 | 6.7484 |
| (0.301, −0.476, 0.071) | 1.3523 | 1.3541 | 6.7710 | 6.7703 |
| (0.274, −0.398, −0.057) | 1.3658 | 1.3664 | 6.7692 | 6.7667 |
| (0.345, 0.493, −0.239) | 1.3597 | 1.3597 | 6.7297 | 6.7298 |
| (0.342, −0.461, −0.278) | 1.3623 | 1.3623 | 6.7324 | 6.7324 |
| (0.301, −0.476, −0.179) | 1.3627 | 1.3630 | 6.7383 | 6.7371 |
| (0.274, −0.398, −0.307) | 1.3747 | 1.3747 | 6.7476 | 6.7469 |
| (0.345, −0.257, −0.489) | 1.3727 | 1.3727 | 6.7487 | 6.7482 |
| (0.342, −0.211, 0.472) | 1.3736 | 1.3735 | 6.7512 | 6.7507 |
| (0.301, −0.226, −0.429) | 1.3806 | 1.3806 | 6.7454 | 6.7463 |
| (0.274, −0.148, 0.443) | 1.3854 | 1.3854 | 6.7594 | 6.7602 |

Over all the bands, weighted by how near each level is to its edge, the root mean square miss is 1.1 meV. The series overshoots the calculated edges by 3 meV at most.

#### Valleys and band edges

A valley is a minimum of a band's distance from the gap. Minima with a barrier of under 15 meV between them count as one valley, which is placed at a point of symmetry if it holds one, and its depth is that of its lowest point. These lie within 0.3 eV of their edge. Copies are those that symmetry makes, less any that are joined in that way, and more copies or bands hold more carriers at the same energy.

| Carriers | k | Depth (eV) | Copies | Bands |
| --- | --- | --- | --- | --- |
| holes | (0, 0, 0) | 0.000 | 1 | 1 |
| holes | (0.5, 0.5, 0.5) | 0.226 | 1 | 1 |
| electrons | (0.354, 0.417, −0.167) | 0.000 | 2 | 1 |
| electrons | (0.5, 0.5, 0.5) | 0.153 | 1 | 1 |

The highest valence band is 0.10 eV wide among the calculated points, and the lowest conduction band 0.25 eV.

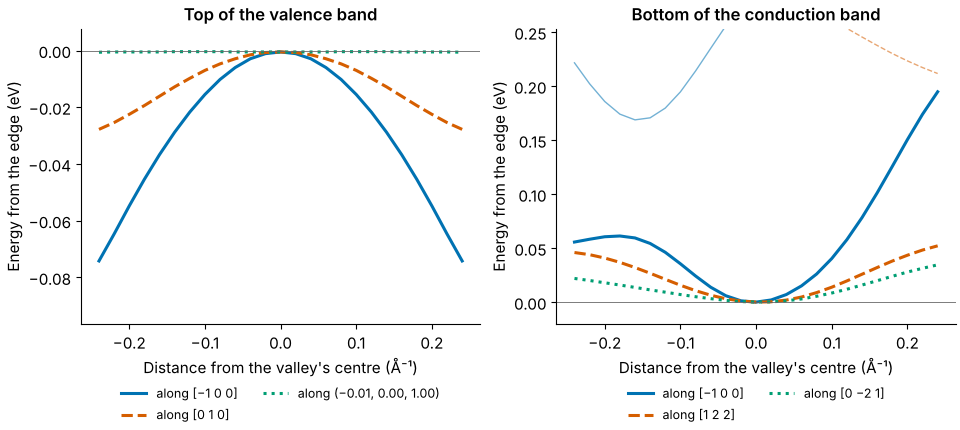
The interpolated bands of ordering F2-1 of KRbTlP3O9 (F2) near each edge, in r²SCAN, along the three principal axes of that side's conductivity. Thick lines are the band at the edge, and thin ones any of the next three that come into view. The two panels have their own scales.

The band at the holes' edge, in eV from that edge, through k = (0, 0, 0):

| Distance (Å⁻¹) | Along [−1 0 0] | Along [0 1 0] | Along (−0.01, 0.00, 1.00) |
| --- | --- | --- | --- |
| −0.24 | −0.0742 | −0.0278 | −0.0006 |
| −0.22 | −0.0647 | −0.0254 | −0.0005 |
| −0.20 | −0.0548 | −0.0225 | −0.0005 |
| −0.18 | −0.0454 | −0.0194 | −0.0005 |
| −0.16 | −0.0367 | −0.0161 | −0.0005 |
| −0.14 | −0.0288 | −0.0128 | −0.0004 |
| −0.12 | −0.0217 | −0.0098 | −0.0004 |
| −0.10 | −0.0155 | −0.0070 | −0.0004 |
| −0.08 | −0.0102 | −0.0047 | −0.0004 |
| −0.06 | −0.0060 | −0.0029 | −0.0005 |
| −0.04 | −0.0029 | −0.0015 | −0.0005 |
| −0.02 | −0.0011 | −0.0007 | −0.0005 |
| 0.00 | −0.0005 | −0.0005 | −0.0005 |
| 0.02 | −0.0011 | −0.0007 | −0.0005 |
| 0.04 | −0.0029 | −0.0015 | −0.0005 |
| 0.06 | −0.0060 | −0.0029 | −0.0005 |
| 0.08 | −0.0102 | −0.0047 | −0.0004 |
| 0.10 | −0.0155 | −0.0070 | −0.0004 |
| 0.12 | −0.0217 | −0.0098 | −0.0004 |
| 0.14 | −0.0288 | −0.0128 | −0.0004 |
| 0.16 | −0.0367 | −0.0161 | −0.0005 |
| 0.18 | −0.0454 | −0.0194 | −0.0005 |
| 0.20 | −0.0548 | −0.0225 | −0.0005 |
| 0.22 | −0.0647 | −0.0254 | −0.0005 |
| 0.24 | −0.0742 | −0.0278 | −0.0006 |

Its rise is its mean move away from the gap at ±0.04 Å⁻¹, and a parabola has m/mₑ = 3.81 eV Å² × k² over that rise. These masses are the fitted series' at this one point, and the next section's average over all the warm carriers. A rise that is smaller than the fit's miss of 1.1 meV gives only a rough one.

| Along | Rise (meV) | Mass (mₑ) |
| --- | --- | --- |
| [−1 0 0] | 2.40 | 2.5 |
| [0 1 0] | 1.00 | 6.1 |
| (−0.01, 0.00, 1.00) | 0.00 | flat |

The band at the electrons' edge, in eV from that edge, through k = (0.354, 0.417, −0.167):

| Distance (Å⁻¹) | Along [−1 0 0] | Along [1 2 2] | Along [0 −2 1] |
| --- | --- | --- | --- |
| −0.24 | 0.0557 | 0.0460 | 0.0220 |
| −0.22 | 0.0583 | 0.0440 | 0.0201 |
| −0.20 | 0.0606 | 0.0409 | 0.0180 |
| −0.18 | 0.0613 | 0.0369 | 0.0159 |
| −0.16 | 0.0595 | 0.0321 | 0.0137 |
| −0.14 | 0.0544 | 0.0268 | 0.0114 |
| −0.12 | 0.0462 | 0.0212 | 0.0093 |
| −0.10 | 0.0356 | 0.0157 | 0.0071 |
| −0.08 | 0.0243 | 0.0107 | 0.0051 |
| −0.06 | 0.0139 | 0.0065 | 0.0033 |
| −0.04 | 0.0060 | 0.0032 | 0.0017 |
| −0.02 | 0.0013 | 0.0011 | 0.0006 |
| 0.00 | 0.0001 | 0.0001 | 0.0001 |
| 0.02 | 0.0021 | 0.0004 | 0.0003 |
| 0.04 | 0.0071 | 0.0020 | 0.0013 |
| 0.06 | 0.0151 | 0.0048 | 0.0030 |
| 0.08 | 0.0261 | 0.0089 | 0.0055 |
| 0.10 | 0.0404 | 0.0139 | 0.0085 |
| 0.12 | 0.0579 | 0.0197 | 0.0120 |
| 0.14 | 0.0783 | 0.0259 | 0.0159 |
| 0.16 | 0.1012 | 0.0321 | 0.0199 |
| 0.18 | 0.1257 | 0.0381 | 0.0240 |
| 0.20 | 0.1505 | 0.0435 | 0.0279 |
| 0.22 | 0.1740 | 0.0483 | 0.0314 |
| 0.24 | 0.1948 | 0.0522 | 0.0346 |

Its rises and masses are found in the same way.

| Along | Rise (meV) | Mass (mₑ) |
| --- | --- | --- |
| [−1 0 0] | 6.45 | 0.95 |
| [1 2 2] | 2.50 | 2.4 |
| [0 −2 1] | 1.40 | 4.4 |

#### Effective masses

The mass that counts for conduction averages over every valley and band that the carriers occupy. With one time τ between collisions, σ = ne²τ/m, so the calculated σ/τ and n give the tensor 1/m without any knowledge of τ.

For holes at 300 K, BoltzTraP2 returned these densities and conductivities, with σ/τ in 10¹⁶ S/(m s):

| Fermi level into the band (eV) | Holes per cm³ | xx | xy | xz | yy | yz | zz |
| --- | --- | --- | --- | --- | --- | --- | --- |
| −0.270 | 1.18×10¹⁶ | 0.0088 | −0.0001 | 0.0001 | 0.0021 | 0.0000 | 0.0002 |
| −0.250 | 2.55×10¹⁶ | 0.0191 | −0.0003 | 0.0001 | 0.0045 | 0.0000 | 0.0004 |
| −0.230 | 5.53×10¹⁶ | 0.0415 | −0.0006 | 0.0003 | 0.0098 | 0.0000 | 0.0009 |
| −0.210 | 1.20×10¹⁷ | 0.0900 | −0.0014 | 0.0006 | 0.0211 | −0.0001 | 0.0020 |
| −0.190 | 2.60×10¹⁷ | 0.1950 | −0.0030 | 0.0013 | 0.0458 | −0.0001 | 0.0043 |
| −0.170 | 5.63×10¹⁷ | 0.4224 | −0.0065 | 0.0029 | 0.0992 | −0.0003 | 0.0093 |
| −0.150 | 1.22×10¹⁸ | 0.9147 | −0.0141 | 0.0063 | 0.2148 | −0.0006 | 0.0201 |
| −0.130 | 2.64×10¹⁸ | 1.9787 | −0.0304 | 0.0137 | 0.4643 | −0.0012 | 0.0435 |
| −0.110 | 5.70×10¹⁸ | 4.2698 | −0.0650 | 0.0296 | 1.0000 | −0.0026 | 0.0938 |
| −0.090 | 1.23×10¹⁹ | 9.1664 | −0.1366 | 0.0637 | 2.1386 | −0.0056 | 0.2014 |
| −0.070 | 2.62×10¹⁹ | 19.4651 | −0.2772 | 0.1361 | 4.5042 | −0.0121 | 0.4282 |
| −0.050 | 5.50×10¹⁹ | 40.4223 | −0.5205 | 0.2861 | 9.1961 | −0.0260 | 0.8915 |

Between those rows, the 1.0×10¹⁷ holes per cm³ of a net doping of 10¹⁷ have this σ/τ, in the same unit:

```
    0.074998    -0.001161     0.000519
   -0.001161     0.017623    -0.000045
    0.000519    -0.000045     0.001647
```

Dividing by ne²/mₑ = 0.2818, also in that unit, gives 1/m in 1/mₑ:

```
    0.26615    -0.00412     0.00184
   -0.00412     0.06254    -0.00016
    0.00184    -0.00016     0.00584
```

Its principal masses are 3.8 along [1 0 0], 16 along [0 1 0] and over 30 along (−0.01, 0.00, 1.00). The conductivity mass of grains side by side is their harmonic mean, 8.97 mₑ. The Fermi level lies 0.215 eV from the edge, inside the gap, where one parabolic band of free electrons would hold 6.20×10¹⁵ per cm³. The density-of-states mass is therefore (1.00×10¹⁷/6.20×10¹⁵)^(2/3) = 6.38 mₑ.

With four different tenths of the k-points left out of the fit, though never the two at the edges, the conductivity mass is 8.919, 8.958, 8.954 and 8.952. Its largest change, 0.049 mₑ, is taken as the error from the sampling.

For electrons at 300 K, BoltzTraP2 returned these densities and conductivities, with σ/τ in 10¹⁶ S/(m s):

| Fermi level into the band (eV) | Electrons per cm³ | xx | xy | xz | yy | yz | zz |
| --- | --- | --- | --- | --- | --- | --- | --- |
| −0.260 | 1.11×10¹⁶ | 0.0247 | −0.0009 | −0.0017 | 0.0024 | 0.0008 | 0.0040 |
| −0.240 | 2.40×10¹⁶ | 0.0534 | −0.0020 | −0.0037 | 0.0053 | 0.0018 | 0.0086 |
| −0.220 | 5.20×10¹⁶ | 0.1158 | −0.0043 | −0.0080 | 0.0114 | 0.0040 | 0.0187 |
| −0.200 | 1.13×10¹⁷ | 0.2511 | −0.0092 | −0.0174 | 0.0248 | 0.0086 | 0.0405 |
| −0.180 | 2.44×10¹⁷ | 0.5441 | −0.0200 | −0.0377 | 0.0537 | 0.0187 | 0.0879 |
| −0.160 | 5.30×10¹⁷ | 1.1789 | −0.0433 | −0.0816 | 0.1163 | 0.0406 | 0.1903 |
| −0.140 | 1.15×10¹⁸ | 2.5532 | −0.0939 | −0.1766 | 0.2519 | 0.0878 | 0.4119 |
| −0.120 | 2.48×10¹⁸ | 5.5234 | −0.2033 | −0.3818 | 0.5444 | 0.1897 | 0.8901 |
| −0.100 | 5.36×10¹⁸ | 11.9220 | −0.4393 | −0.8223 | 1.1728 | 0.4085 | 1.9165 |
| −0.080 | 1.15×10¹⁹ | 25.6083 | −0.9463 | −1.7586 | 2.5090 | 0.8727 | 4.0949 |
| −0.060 | 2.46×10¹⁹ | 54.4495 | −2.0234 | −3.7043 | 5.2892 | 1.8348 | 8.6091 |
| −0.040 | 5.15×10¹⁹ | 113.4170 | −4.2592 | −7.5663 | 10.8245 | 3.7329 | 17.5199 |

Between those rows, the 1.0×10¹⁷ electrons per cm³ of a net doping of 10¹⁷ have this σ/τ, in the same unit:

```
    0.222564    -0.008182    -0.015410
   -0.008182     0.021971     0.007660
   -0.015410     0.007660     0.035941
```

Dividing by ne²/mₑ = 0.2818, also in that unit, gives 1/m in 1/mₑ:

```
    0.78981    -0.02904    -0.05468
   -0.02904     0.07797     0.02718
   -0.05468     0.02718     0.12754
```

Its principal masses are 1.3 along [1 0 0], 7.5 along [1 2 2] and 15 along [0 2 −1]. The conductivity mass of grains side by side is their harmonic mean, 3.01 mₑ. The Fermi level lies 0.203 eV from the edge, inside the gap, where one parabolic band of free electrons would hold 9.71×10¹⁵ per cm³. The density-of-states mass is therefore (1.00×10¹⁷/9.71×10¹⁵)^(2/3) = 4.73 mₑ.

With four different tenths of the k-points left out of the fit, though never the two at the edges, the conductivity mass is 3.021, 3.011, 3.024 and 3.005. Its largest change, 0.010 mₑ, is taken as the error from the sampling. BoltzTraP2's four fits and sums, for both carriers, took 9 s on 4 CPUs (AMD EPYC).

Hotter carriers reach further from the edge, where a band is no longer a parabola and other valleys begin:

| Carriers | T (K) | Lightest | Middle | Heaviest | Conductivity mass | Density-of-states mass |
| --- | --- | --- | --- | --- | --- | --- |
| holes | 300 | 3.76 | 16.0 | over 30 | 8.97 | 6.38 |
| holes | 600 | 6.92 | over 30 | over 30 | 16.7 | 5.53 |
| holes | 900 | 10.7 | over 30 | over 30 | 25.7 | 5.00 |
| electrons | 300 | 1.26 | 7.48 | 15.2 | 3.01 | 4.73 |
| electrons | 600 | 1.52 | 14.4 | 27.2 | 3.92 | 4.09 |
| electrons | 900 | 1.80 | 21.5 | over 30 | 4.76 | 3.56 |

#### The undoped crystal

A band holds carriers as N = 2(m kT/2πħ²)^(3/2) levels at its edge would, with m the density-of-states mass above. Heat then excites nᵢ = √(N_c N_v) exp(−E_g/2kT) of each kind. The gap is 5.275 + 2.612 = 7.887 eV, with the correction from the dielectric-dependent hybrid of r²SCAN, and is kept at its value for atoms at rest. Hybrids differ in how much exact exchange they mix in, and so in the gap. In the calculation of this polymorph's optics, HSE06 widens it by 6.006 − 5.251 = 0.755 eV. That would multiply nᵢ at 300 K by exp((2.612 − 0.755) eV/2kT), which is about 4.0×10¹⁵, and shows how uncertain nᵢ is.

| T (K) | N_c (per cm³) | N_v (per cm³) | E_g/2kT | nᵢ (per cm³) | Fermi level above the valence top (eV) |
| --- | --- | --- | --- | --- | --- |
| 300 | 2.58×10²⁰ | 4.04×10²⁰ | 152.55 | 1.82×10⁻⁴⁶ | 3.949 |
| 600 | 5.87×10²⁰ | 9.22×10²⁰ | 76.27 | 5.51×10⁻¹³ | 3.955 |
| 900 | 8.76×10²⁰ | 1.46×10²¹ | 50.85 | 0.0932 | 3.963 |

### Ordering F2-229

#### The bands

The cell, in Å, is the one relaxed in r²SCAN+rVV10, with 60 atoms. Tensors below are in its Cartesian frame, directions in square brackets are the nearest short multiples of its vectors, within 8°, and k-points are fractions of its reciprocal vectors.

```
    7.4641     0.0217     0.0009
   -0.5044    10.3975    -0.0057
   -2.3106    -3.4830    11.9659
```

The density was found in r²SCAN without spin–orbit coupling, in VASP, with plane waves to 500 eV on a 4×3×3 mesh. rVV10, which serves the forces, is left out. The last run stopped on the change in energy, with the density's residual still at 0.022.

VASP printed these iterations, with the energy, its change and the residuals:

```
       N       E                     dE             d eps       ncg     rms          rms(c)
DAV:   1    -0.772801617561E+03   -0.77280E+03   -0.11592E+01 12808   0.168E+01    0.448E+00
DAV:   2    -0.772820236547E+03   -0.18619E-01   -0.10532E+00 17080   0.445E+00    0.710E+00
DAV:   3    -0.772839346880E+03   -0.19110E-01   -0.90003E-02 17400   0.110E+00    0.944E+00
DAV:   4    -0.772806811367E+03    0.32536E-01   -0.13497E-01 17424   0.173E+00    0.412E+00
DAV:   5    -0.772809875606E+03   -0.30642E-02   -0.27462E-02 16872   0.521E-01    0.193E+00
DAV:   6    -0.772809094429E+03    0.78118E-03   -0.12746E-02 19080   0.548E-01    0.109E+00
DAV:   7    -0.772809331683E+03   -0.23725E-03   -0.22417E-03 15024   0.161E-01    0.119E+00
DAV:   8    -0.772808978222E+03    0.35346E-03   -0.25184E-03 17712   0.224E-01    0.149E+00
DAV:   9    -0.772808856355E+03    0.12187E-03   -0.62116E-04 12024   0.131E-01    0.115E+00
DAV:  10    -0.772808842684E+03    0.13671E-04   -0.59205E-04 10504   0.992E-02    0.508E-01
DAV:  11    -0.772808870346E+03   -0.27662E-04   -0.11263E-04  7440   0.766E-02    0.525E-01
DAV:  12    -0.772808927214E+03   -0.56868E-04   -0.75834E-05  7360   0.508E-02    0.288E-01
DAV:  13    -0.772808941645E+03   -0.14430E-04   -0.60375E-05  6952   0.510E-02    0.222E-01
DAV:  14    -0.772808948267E+03   -0.66224E-05   -0.46654E-05  6864   0.385E-02
   1 F= -.77280895E+03 E0= -.77280895E+03  d E =-.937331E-71
```

Transport needs the bands' slopes within a few kT of each edge, which a uniform mesh smooths over where a valley is narrow. So the levels were found on a 6×4×4 mesh, and its spacing was then halved, up to three times, wherever a band bends sharply near an edge. That gave 106 distinct k-points, 52 of them on the uniform mesh. 22 valence and 9 conduction bands come within 1.2 eV of the edges, and BoltzTraP2 fitted each by a Fourier series that reaches 88 Å in real space. The density, the levels and the fit took 11425 s on 16 CPUs (AMD EPYC).

These are the levels in eV that VASP returned at those k-points, beginning with the nearest to either edge. V1 is the highest valence level and C1 the lowest conduction level.

| k | V3 | V2 | V1 | C1 | C2 | C3 |
| --- | --- | --- | --- | --- | --- | --- |
| (0.5, 0.5, 0) | 1.1988 | 1.3424 | 1.3567 | 6.7918 | 6.9516 | 7.3079 |
| (0, 0, 0) | 1.0896 | 1.3966 | 1.4848 | 7.0640 | 7.1279 | 7.4256 |
| (0.5, 0.375, 0.125) | 1.2046 | 1.3361 | 1.3652 | 6.7955 | 6.9538 | 7.2911 |
| (0.5, 0.5, 0.125) | 1.2087 | 1.3310 | 1.3694 | 6.7956 | 6.9523 | 7.2970 |
| (0.5, 0.375, 0) | 1.2044 | 1.3376 | 1.3610 | 6.7991 | 6.9415 | 7.3133 |
| (0.5, 0.375, 0.25) | 1.2161 | 1.3270 | 1.3786 | 6.7994 | 6.9647 | 7.2635 |
| (0.5, 0.25, 0.25) | 1.2194 | 1.3293 | 1.3714 | 6.8033 | 6.9590 | 7.2489 |
| (0.5, 0.5, 0.25) | 1.2241 | 1.3182 | 1.3854 | 6.8034 | 6.9569 | 7.2889 |
| (0.5, 0.375, −0.125) | 1.2166 | 1.3274 | 1.3716 | 6.8064 | 6.9377 | 7.3124 |
| (0.5, 0.25, 0.125) | 1.2155 | 1.3278 | 1.3691 | 6.8066 | 6.9392 | 7.2977 |
| (0.417, 0.5, 0) | 1.1961 | 1.3375 | 1.3612 | 6.8079 | 6.9688 | 7.3109 |
| (0.167, 0, 0) | 1.1375 | 1.3560 | 1.4688 | 6.9920 | 7.1772 | 7.3110 |
| (0.5, 0.25, 0.375) | 1.2245 | 1.3300 | 1.3747 | 6.8086 | 6.9659 | 7.2257 |
| (0.5, 0.5, 0.5) | 1.2377 | 1.3079 | 1.4011 | 6.8096 | 6.9740 | 7.2860 |
| (0.417, 0.375, 0.125) | 1.1932 | 1.3341 | 1.3788 | 6.8102 | 6.9761 | 7.2912 |
| (0.417, 0.5, 0.125) | 1.1949 | 1.3283 | 1.3760 | 6.8111 | 6.9666 | 7.3008 |
| (0.5, 0.125, 0.375) | 1.2396 | 1.3205 | 1.3685 | 6.8114 | 6.9601 | 7.2078 |
| (0.5, 0, 0) | 1.2362 | 1.3052 | 1.3786 | 6.8120 | 6.9465 | 7.3353 |
| (0.5, 0.25, 0) | 1.2167 | 1.3262 | 1.3693 | 6.8122 | 6.9290 | 7.3254 |
| (0.5, 0.125, 0.25) | 1.2379 | 1.3139 | 1.3728 | 6.8128 | 6.9439 | 7.2545 |
| (0.417, 0.375, 0) | 1.2029 | 1.3302 | 1.3748 | 6.8133 | 6.9677 | 7.3071 |
| (0.417, 0.375, 0.25) | 1.2008 | 1.3283 | 1.3896 | 6.8140 | 6.9850 | 7.2624 |
| (0.417, −0.375, −0.125) | 1.2084 | 1.3390 | 1.3514 | 6.8140 | 6.9646 | 7.3007 |
| (0.5, 0.125, 0) | 1.2296 | 1.3123 | 1.3761 | 6.8145 | 6.9369 | 7.3341 |
| (0, 0, 0.25) | 1.0882 | 1.3927 | 1.4621 | 7.0542 | 7.1776 | 7.4043 |
| (0.5, 0.25, −0.125) | 1.2214 | 1.3257 | 1.3714 | 6.8155 | 6.9325 | 7.3271 |
| (0.5, 0, 0.5) | 1.2529 | 1.3122 | 1.3657 | 6.8157 | 6.9575 | 7.1922 |
| (0.5, 0, 0.125) | 1.2385 | 1.3061 | 1.3770 | 6.8158 | 6.9395 | 7.3224 |
| (0.5, 0.125, −0.125) | 1.2284 | 1.3173 | 1.3738 | 6.8158 | 6.9399 | 7.3305 |
| (0.5, 0.125, 0.125) | 1.2337 | 1.3109 | 1.3757 | 6.8159 | 6.9321 | 7.3102 |
| (0.417, 0.25, 0.25) | 1.2045 | 1.3320 | 1.3871 | 6.8167 | 6.9865 | 7.2474 |
| (0.417, −0.375, 0) | 1.1964 | 1.3368 | 1.3572 | 6.8174 | 6.9500 | 7.3279 |
| (0.5, 0.125, 0.5) | 1.2379 | 1.3270 | 1.3648 | 6.8181 | 6.9529 | 7.2085 |
| (0.417, 0.25, 0.125) | 1.2065 | 1.3233 | 1.3888 | 6.8186 | 6.9699 | 7.2918 |
| (0.5, 0, 0.375) | 1.2502 | 1.3110 | 1.3679 | 6.8186 | 6.9460 | 7.2189 |
| (0.5, 0.25, 0.5) | 1.2275 | 1.3298 | 1.3766 | 6.8193 | 6.9520 | 7.2443 |
| (0, 0.25, 0) | 1.0836 | 1.3871 | 1.4573 | 7.0089 | 7.1879 | 7.3928 |
| (0.167, 0, 0.25) | 1.1295 | 1.3401 | 1.4569 | 7.0116 | 7.1811 | 7.3083 |
| (0.5, 0.25, −0.25) | 1.2258 | 1.3269 | 1.3742 | 6.8203 | 6.9365 | 7.3164 |
| (0.5, 0, 0.25) | 1.2442 | 1.3084 | 1.3727 | 6.8208 | 6.9336 | 7.2747 |
| (0.417, 0.125, 0.25) | 1.2265 | 1.3113 | 1.3909 | 6.8220 | 6.9787 | 7.2521 |
| (0.167, 0.25, 0) | 1.1179 | 1.3460 | 1.4546 | 6.9874 | 7.1720 | 7.3229 |
| (0, 0.25, −0.25) | 1.1333 | 1.3703 | 1.4533 | 7.0298 | 7.1929 | 7.3363 |
| (0.5, 0.125, −0.25) | 1.2303 | 1.3238 | 1.3694 | 6.8235 | 6.9321 | 7.3001 |
| (0.417, 0.25, 0) | 1.2192 | 1.3108 | 1.3913 | 6.8236 | 6.9622 | 7.3135 |
| (0.417, 0.25, 0.375) | 1.2118 | 1.3331 | 1.3876 | 6.8236 | 6.9898 | 7.2254 |
| (0.417, −0.375, 0.125) | 1.1968 | 1.3297 | 1.3697 | 6.8236 | 6.9463 | 7.3209 |
| (0.417, −0.25, −0.25) | 1.2229 | 1.3316 | 1.3555 | 6.8239 | 6.9640 | 7.2625 |
| (0.417, 0.125, 0.375) | 1.2260 | 1.3251 | 1.3813 | 6.8241 | 6.9890 | 7.2074 |
| (0.417, 0.125, 0.125) | 1.2322 | 1.2973 | 1.3972 | 6.8248 | 6.9680 | 7.3028 |
| (0.417, 0, 0.375) | 1.2458 | 1.3016 | 1.3800 | 6.8262 | 6.9793 | 7.2201 |
| (0.5, 0.125, −0.375) | 1.2340 | 1.3284 | 1.3652 | 6.8266 | 6.9334 | 7.2504 |
| (0.417, 0, 0.25) | 1.2453 | 1.2896 | 1.3894 | 6.8267 | 6.9697 | 7.2761 |
| (0.417, 0, 0.125) | 1.2439 | 1.2844 | 1.3943 | 6.8270 | 6.9689 | 7.3208 |
| (0.417, 0.125, 0) | 1.2412 | 1.2875 | 1.3987 | 6.8276 | 6.9679 | 7.3212 |
| (0.417, −0.25, −0.125) | 1.2128 | 1.3328 | 1.3570 | 6.8306 | 6.9396 | 7.3143 |
| (0.417, 0, 0.5) | 1.2453 | 1.3150 | 1.3698 | 6.8308 | 6.9771 | 7.1980 |
| (0.417, −0.125, −0.375) | 1.2396 | 1.3209 | 1.3607 | 6.8310 | 6.9672 | 7.2201 |
| (0.167, 0.25, −0.25) | 1.1737 | 1.3364 | 1.4457 | 6.9788 | 7.1706 | 7.3816 |
| (0.417, 0, 0) | 1.2418 | 1.2877 | 1.3936 | 6.8317 | 6.9636 | 7.3305 |
| (0.417, −0.125, 0.125) | 1.2171 | 1.3113 | 1.3804 | 6.8322 | 6.9559 | 7.3393 |
| (0.417, −0.125, 0.375) | 1.2301 | 1.3136 | 1.3715 | 6.8328 | 6.9632 | 7.2561 |
| (0.417, −0.25, 0.125) | 1.1985 | 1.3335 | 1.3650 | 6.8346 | 6.9400 | 7.3411 |
| (0.417, −0.25, 0) | 1.2022 | 1.3329 | 1.3614 | 6.8362 | 6.9297 | 7.3486 |
| (0.417, 0.125, 0.5) | 1.2298 | 1.3310 | 1.3748 | 6.8370 | 6.9693 | 7.2137 |
| (0.417, −0.125, 0) | 1.2188 | 1.3131 | 1.3785 | 6.8402 | 6.9392 | 7.3488 |
| (0.417, −0.125, −0.25) | 1.2339 | 1.3212 | 1.3641 | 6.8414 | 6.9387 | 7.2691 |
| (0.167, −0.25, 0.25) | 1.1759 | 1.3237 | 1.4348 | 6.9740 | 7.1582 | 7.3234 |
| (0.167, 0, −0.25) | 1.1420 | 1.3816 | 1.4341 | 6.9762 | 7.1395 | 7.3816 |
| (0, 0.25, 0.25) | 1.0567 | 1.3880 | 1.4323 | 7.0071 | 7.1827 | 7.4243 |
| (0.417, 0, −0.375) | 1.2436 | 1.3192 | 1.3677 | 6.8449 | 6.9471 | 7.2302 |
| (0.417, 0, −0.125) | 1.2409 | 1.2976 | 1.3871 | 6.8455 | 6.9407 | 7.3275 |
| (0.167, 0.25, 0.25) | 1.1006 | 1.3690 | 1.4300 | 6.9824 | 7.1558 | 7.2947 |
| (0, 0, 0.5) | 1.0743 | 1.3984 | 1.4292 | 7.0493 | 7.2518 | 7.3678 |
| (0, 0.25, 0.5) | 1.1303 | 1.3679 | 1.4289 | 7.0291 | 7.1851 | 7.3452 |
| (0.417, −0.125, −0.125) | 1.2255 | 1.3171 | 1.3720 | 6.8495 | 6.9230 | 7.3253 |
| (0.167, −0.25, 0) | 1.1361 | 1.3686 | 1.4263 | 6.9556 | 7.1483 | 7.3161 |
| (0.417, 0.125, −0.25) | 1.2426 | 1.3028 | 1.3883 | 6.8506 | 6.9399 | 7.3065 |
| (0.333, 0.5, 0) | 1.1826 | 1.3336 | 1.3723 | 6.8528 | 7.0154 | 7.3035 |
| (0, 0.5, 0) | 1.0577 | 1.3769 | 1.4229 | 7.0412 | 7.0912 | 7.4176 |
| (0, 0.5, 0.25) | 1.1248 | 1.3625 | 1.4221 | 7.0347 | 7.0986 | 7.3727 |
| (0, 0.5, 0.5) | 1.1732 | 1.3431 | 1.4212 | 7.0281 | 7.1085 | 7.3407 |
| (0.333, 0, 0) | 1.2322 | 1.2814 | 1.4212 | 6.8812 | 7.0183 | 7.3120 |
| (0.417, 0, −0.25) | 1.2417 | 1.3103 | 1.3766 | 6.8576 | 6.9238 | 7.2854 |
| (0.333, 0.5, 0.25) | 1.1906 | 1.3219 | 1.3922 | 6.8579 | 7.0138 | 7.2877 |
| (0.167, 0, 0.5) | 1.1282 | 1.3710 | 1.4174 | 6.9882 | 7.1763 | 7.3221 |
| (0.167, −0.25, 0.5) | 1.1723 | 1.3079 | 1.4171 | 6.9911 | 7.1343 | 7.3435 |
| (0.167, 0.25, 0.5) | 1.1663 | 1.3664 | 1.4158 | 6.9747 | 7.1673 | 7.2770 |
| (0.333, 0.25, 0) | 1.1974 | 1.3069 | 1.4152 | 6.8682 | 7.0264 | 7.3051 |
| (0.333, 0.5, −0.25) | 1.2151 | 1.3056 | 1.3802 | 6.8616 | 7.0373 | 7.3101 |
| (0.333, 0.25, 0.25) | 1.1791 | 1.3399 | 1.4016 | 6.8620 | 7.0384 | 7.2602 |
| (0.333, 0.5, 0.5) | 1.2166 | 1.3012 | 1.3948 | 6.8620 | 7.0498 | 7.3009 |
| (0.333, 0, 0.25) | 1.2239 | 1.2844 | 1.4140 | 6.8723 | 7.0286 | 7.2876 |
| (0.333, 0.25, −0.25) | 1.2455 | 1.2794 | 1.4132 | 6.8748 | 7.0287 | 7.3429 |
| (0.167, 0.5, −0.25) | 1.1608 | 1.3161 | 1.4128 | 6.9833 | 7.1392 | 7.3393 |
| (0.167, 0.5, 0.5) | 1.2037 | 1.3073 | 1.4122 | 6.9704 | 7.1306 | 7.3339 |
| (0.167, 0.5, 0.25) | 1.1578 | 1.3522 | 1.4080 | 6.9687 | 7.0869 | 7.3037 |
| (0.333, −0.25, −0.25) | 1.2071 | 1.3348 | 1.3582 | 6.8693 | 7.0044 | 7.2829 |
| (0.167, 0.5, 0) | 1.1107 | 1.3563 | 1.4072 | 6.9796 | 7.1021 | 7.3091 |
| (0.333, 0, 0.5) | 1.2193 | 1.3266 | 1.3828 | 6.8717 | 7.0327 | 7.2169 |
| (0.333, −0.25, 0.25) | 1.2011 | 1.3066 | 1.3885 | 6.8732 | 7.0033 | 7.3455 |
| (0.167, −0.25, −0.25) | 1.1198 | 1.3647 | 1.4028 | 6.9633 | 7.1476 | 7.3357 |
| (0.333, −0.25, 0.5) | 1.2122 | 1.3041 | 1.3748 | 6.8747 | 7.0180 | 7.2739 |
| (0.333, 0.25, 0.5) | 1.2135 | 1.3289 | 1.3990 | 6.8751 | 7.0281 | 7.2626 |
| (0.333, −0.25, 0) | 1.1974 | 1.3260 | 1.3806 | 6.8800 | 6.9711 | 7.3484 |
| (0.333, 0, −0.25) | 1.2257 | 1.3196 | 1.3952 | 6.9081 | 6.9618 | 7.3048 |

BoltzTraP2 returned 1.4848 eV for the valence band's top and 6.7919 eV for the conduction band's bottom. Their difference is a gap of 5.307 eV, against 5.316 eV in the run that relaxed the cell, which had rVV10 and other settings. A semilocal gap is too narrow, and a hybrid functional widens it by mixing in exact exchange. In separate runs in our DFT code, the dielectric-dependent hybrid of r²SCAN made this state's gap 2.635 eV wider than r²SCAN did, so for transport the two sides were moved that much further apart. That matters only for carriers that heat excites across it, and leaves the masses as they are.

A series can swing between its points, so 40 further k-points beside the edges were calculated and kept out of the fit:

| k | V1 calculated | V1 fitted | C1 calculated | C1 fitted |
| --- | --- | --- | --- | --- |
| (0.012, −0.007, 0.011) | 1.4847 | 1.4847 | 7.0631 | 7.0633 |
| (0.009, 0.039, −0.028) | 1.4841 | 1.4841 | 7.0620 | 7.0611 |
| (−0.032, 0.024, 0.071) | 1.4801 | 1.4798 | 7.0474 | 7.0536 |
| (−0.059, 0.102, −0.057) | 1.4763 | 1.4763 | 7.0282 | 7.0372 |
| (0.012, −0.007, 0.261) | 1.4618 | 1.4616 | 7.0577 | 7.0561 |
| (0.009, 0.039, 0.222) | 1.4646 | 1.4644 | 7.0494 | 7.0504 |
| (−0.032, 0.024, 0.321) | 1.4435 | 1.4448 | 7.0380 | 7.0418 |
| (−0.059, 0.102, 0.193) | 1.4514 | 1.4521 | 7.0073 | 7.0177 |
| (0.012, 0.243, 0.011) | 1.4593 | 1.4591 | 7.0116 | 7.0104 |
| (0.009, 0.289, −0.028) | 1.4519 | 1.4519 | 7.0097 | 7.0115 |
| (−0.032, 0.274, 0.071) | 1.4428 | 1.4429 | 6.9972 | 7.0004 |
| (−0.059, 0.352, −0.057) | 1.4323 | 1.4336 | 7.0001 | 7.0064 |
| (0.178, −0.007, 0.011) | 1.4662 | 1.4664 | 6.9847 | 6.9852 |
| (0.175, 0.039, −0.028) | 1.4679 | 1.4682 | 6.9892 | 6.9870 |
| (0.135, 0.024, 0.071) | 1.4762 | 1.4772 | 7.0220 | 7.0181 |
| (0.108, 0.102, −0.057) | 1.4769 | 1.4774 | 7.0310 | 7.0211 |
| (0.178, −0.007, 0.261) | 1.4535 | 1.4533 | 7.0026 | 7.0035 |
| (0.175, 0.039, 0.222) | 1.4583 | 1.4585 | 7.0063 | 7.0037 |
| (0.135, 0.024, 0.321) | 1.4501 | 1.4473 | 7.0293 | 7.0256 |
| (0.108, 0.102, 0.193) | 1.4656 | 1.4644 | 7.0379 | 7.0283 |
| (−0.488, −0.007, 0.011) | 1.3791 | 1.3790 | 6.8125 | 6.8125 |
| (−0.491, 0.039, −0.028) | 1.3780 | 1.3781 | 6.8126 | 6.8126 |
| (0.468, 0.024, 0.071) | 1.3827 | 1.3823 | 6.8141 | 6.8141 |
| (0.441, 0.102, −0.057) | 1.3899 | 1.3891 | 6.8221 | 6.8223 |
| (−0.488, 0.243, 0.261) | 1.3691 | 1.3689 | 6.8047 | 6.8047 |
| (−0.491, 0.289, 0.222) | 1.3694 | 1.3692 | 6.8013 | 6.8013 |
| (0.468, 0.274, 0.321) | 1.3811 | 1.3812 | 6.8063 | 6.8063 |
| (0.441, 0.352, 0.193) | 1.3811 | 1.3815 | 6.8042 | 6.8042 |
| (−0.488, 0.493, 0.011) | 1.3567 | 1.3567 | 6.7922 | 6.7922 |
| (−0.491, −0.461, −0.028) | 1.3581 | 1.3580 | 6.7924 | 6.7923 |
| (0.468, −0.476, 0.071) | 1.3650 | 1.3639 | 6.7967 | 6.7966 |
| (0.441, −0.398, −0.057) | 1.3526 | 1.3538 | 6.8043 | 6.8042 |
| (−0.488, 0.493, 0.261) | 1.3853 | 1.3852 | 6.8039 | 6.8039 |
| (−0.491, −0.461, 0.222) | 1.3822 | 1.3823 | 6.8045 | 6.8044 |
| (0.468, −0.476, 0.321) | 1.3938 | 1.3929 | 6.8103 | 6.8100 |
| (0.441, −0.398, 0.193) | 1.3776 | 1.3772 | 6.8165 | 6.8163 |
| (−0.488, 0.493, −0.489) | 1.4009 | 1.4009 | 6.8099 | 6.8099 |
| (−0.491, −0.461, 0.472) | 1.4005 | 1.4002 | 6.8103 | 6.8103 |
| (0.468, −0.476, −0.429) | 1.3970 | 1.3967 | 6.8112 | 6.8111 |
| (0.441, −0.398, 0.443) | 1.3898 | 1.3896 | 6.8203 | 6.8204 |

Over all the bands, weighted by how near each level is to its edge, the root mean square miss is 1.5 meV. The series doesn't overshoot the calculated edges.

#### Valleys and band edges

A valley is a minimum of a band's distance from the gap. Minima with a barrier of under 15 meV between them count as one valley, which is placed at a point of symmetry if it holds one, and its depth is that of its lowest point. These lie within 0.3 eV of their edge. Copies are those that symmetry makes, less any that are joined in that way, and more copies or bands hold more carriers at the same energy.

| Carriers | k | Depth (eV) | Copies | Bands |
| --- | --- | --- | --- | --- |
| holes | (0, 0, 0) | 0.000 | 1 | 1 |
| holes | (0, 0, 0.5) | 0.085 | 1 | 1 |
| holes | (0.5, 0, 0.5) | 0.232 | 1 | 1 |
| electrons | (0.5, 0.5, 0) | 0.000 | 1 | 1 |
| electrons | (−0.438, 0.111, 0.139) | 0.130 | 1 | 1 |

The highest valence band is 0.13 eV wide among the calculated points, and the lowest conduction band 0.27 eV.

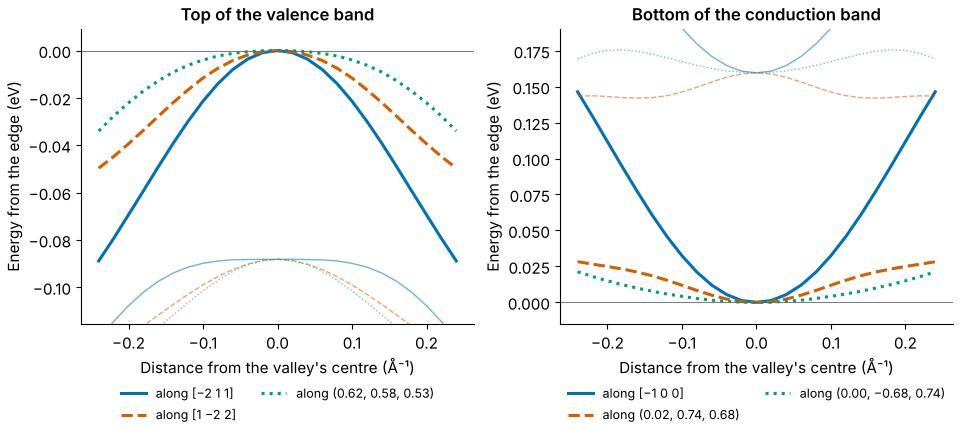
The interpolated bands of ordering F2-229 of KRbTlP3O9 (F2) near each edge, in r²SCAN, along the three principal axes of that side's conductivity. Thick lines are the band at the edge, and thin ones any of the next three that come into view. The two panels have their own scales.

The band at the holes' edge, in eV from that edge, through k = (0, 0, 0):

| Distance (Å⁻¹) | Along [−2 1 1] | Along [1 −2 2] | Along (0.62, 0.58, 0.53) |
| --- | --- | --- | --- |
| −0.24 | −0.0889 | −0.0497 | −0.0340 |
| −0.22 | −0.0794 | −0.0448 | −0.0277 |
| −0.20 | −0.0694 | −0.0394 | −0.0221 |
| −0.18 | −0.0593 | −0.0337 | −0.0171 |
| −0.16 | −0.0491 | −0.0278 | −0.0128 |
| −0.14 | −0.0392 | −0.0220 | −0.0091 |
| −0.12 | −0.0299 | −0.0166 | −0.0062 |
| −0.10 | −0.0214 | −0.0116 | −0.0040 |
| −0.08 | −0.0140 | −0.0075 | −0.0023 |
| −0.06 | −0.0080 | −0.0042 | −0.0012 |
| −0.04 | −0.0036 | −0.0019 | −0.0005 |
| −0.02 | −0.0009 | −0.0005 | −0.0001 |
| 0.00 | 0.0000 | 0.0000 | 0.0000 |
| 0.02 | −0.0009 | −0.0005 | −0.0001 |
| 0.04 | −0.0036 | −0.0019 | −0.0005 |
| 0.06 | −0.0080 | −0.0042 | −0.0012 |
| 0.08 | −0.0140 | −0.0075 | −0.0023 |
| 0.10 | −0.0214 | −0.0116 | −0.0040 |
| 0.12 | −0.0299 | −0.0166 | −0.0062 |
| 0.14 | −0.0392 | −0.0220 | −0.0091 |
| 0.16 | −0.0491 | −0.0278 | −0.0128 |
| 0.18 | −0.0593 | −0.0337 | −0.0171 |
| 0.20 | −0.0694 | −0.0394 | −0.0221 |
| 0.22 | −0.0794 | −0.0448 | −0.0277 |
| 0.24 | −0.0889 | −0.0497 | −0.0340 |

Its rise is its mean move away from the gap at ±0.04 Å⁻¹, and a parabola has m/mₑ = 3.81 eV Å² × k² over that rise. These masses are the fitted series' at this one point, and the next section's average over all the warm carriers. A rise that is smaller than the fit's miss of 1.5 meV gives only a rough one.

| Along | Rise (meV) | Mass (mₑ) |
| --- | --- | --- |
| [−2 1 1] | 3.60 | 1.7 |
| [1 −2 2] | 1.90 | 3.2 |
| (0.62, 0.58, 0.53) | 0.50 | 12 |

The band at the electrons' edge, in eV from that edge, through k = (0.5, 0.5, 0):

| Distance (Å⁻¹) | Along [−1 0 0] | Along (0.02, 0.74, 0.68) | Along (0.00, −0.68, 0.74) |
| --- | --- | --- | --- |
| −0.24 | 0.1465 | 0.0282 | 0.0212 |
| −0.22 | 0.1294 | 0.0265 | 0.0179 |
| −0.20 | 0.1118 | 0.0249 | 0.0149 |
| −0.18 | 0.0942 | 0.0231 | 0.0122 |
| −0.16 | 0.0771 | 0.0210 | 0.0098 |
| −0.14 | 0.0607 | 0.0184 | 0.0076 |
| −0.12 | 0.0457 | 0.0153 | 0.0057 |
| −0.10 | 0.0324 | 0.0118 | 0.0041 |
| −0.08 | 0.0210 | 0.0082 | 0.0026 |
| −0.06 | 0.0119 | 0.0049 | 0.0014 |
| −0.04 | 0.0053 | 0.0022 | 0.0006 |
| −0.02 | 0.0012 | 0.0004 | 0.0000 |
| 0.00 | −0.0001 | −0.0001 | −0.0001 |
| 0.02 | 0.0012 | 0.0004 | 0.0000 |
| 0.04 | 0.0053 | 0.0022 | 0.0006 |
| 0.06 | 0.0119 | 0.0049 | 0.0014 |
| 0.08 | 0.0210 | 0.0082 | 0.0026 |
| 0.10 | 0.0324 | 0.0118 | 0.0041 |
| 0.12 | 0.0457 | 0.0153 | 0.0057 |
| 0.14 | 0.0607 | 0.0184 | 0.0076 |
| 0.16 | 0.0771 | 0.0210 | 0.0098 |
| 0.18 | 0.0942 | 0.0231 | 0.0122 |
| 0.20 | 0.1118 | 0.0249 | 0.0149 |
| 0.22 | 0.1294 | 0.0265 | 0.0179 |
| 0.24 | 0.1465 | 0.0282 | 0.0212 |

Its rises and masses are found in the same way. A rise that is smaller than the fit's miss gives only a rough mass.

| Along | Rise (meV) | Mass (mₑ) |
| --- | --- | --- |
| [−1 0 0] | 5.40 | 1.1 |
| (0.02, 0.74, 0.68) | 2.30 | 2.7 |
| (0.00, −0.68, 0.74) | 0.70 | 8.7 |

#### Effective masses

The mass that counts for conduction averages over every valley and band that the carriers occupy. With one time τ between collisions, σ = ne²τ/m, so the calculated σ/τ and n give the tensor 1/m without any knowledge of τ.

For holes at 300 K, BoltzTraP2 returned these densities and conductivities, with σ/τ in 10¹⁶ S/(m s):

| Fermi level into the band (eV) | Holes per cm³ | xx | xy | xz | yy | yz | zz |
| --- | --- | --- | --- | --- | --- | --- | --- |
| −0.260 | 1.04×10¹⁶ | 0.0057 | −0.0013 | −0.0016 | 0.0039 | 0.0006 | 0.0042 |
| −0.240 | 2.26×10¹⁶ | 0.0123 | −0.0029 | −0.0035 | 0.0084 | 0.0013 | 0.0092 |
| −0.220 | 4.89×10¹⁶ | 0.0266 | −0.0063 | −0.0077 | 0.0182 | 0.0029 | 0.0199 |
| −0.200 | 1.06×10¹⁷ | 0.0576 | −0.0136 | −0.0166 | 0.0393 | 0.0063 | 0.0431 |
| −0.180 | 2.30×10¹⁷ | 0.1248 | −0.0294 | −0.0360 | 0.0853 | 0.0136 | 0.0934 |
| −0.160 | 4.98×10¹⁷ | 0.2704 | −0.0637 | −0.0779 | 0.1847 | 0.0294 | 0.2023 |
| −0.140 | 1.08×10¹⁸ | 0.5855 | −0.1380 | −0.1686 | 0.3998 | 0.0637 | 0.4380 |
| −0.120 | 2.33×10¹⁸ | 1.2665 | −0.2983 | −0.3643 | 0.8644 | 0.1378 | 0.9466 |
| −0.100 | 5.04×10¹⁸ | 2.7330 | −0.6426 | −0.7841 | 1.8627 | 0.2972 | 2.0388 |
| −0.080 | 1.09×10¹⁹ | 5.8677 | −1.3752 | −1.6738 | 3.9872 | 0.6380 | 4.3598 |
| −0.060 | 2.32×10¹⁹ | 12.4642 | −2.9012 | −3.5133 | 8.4165 | 1.3546 | 9.1830 |
| −0.040 | 4.88×10¹⁹ | 25.9196 | −5.9487 | −7.1276 | 17.2756 | 2.8141 | 18.7642 |
| −0.020 | 9.96×10¹⁹ | 51.8226 | −11.5731 | −13.5745 | 33.6601 | 5.6149 | 36.2374 |

Between those rows, the 1.0×10¹⁷ holes per cm³ of a net doping of 10¹⁷ have this σ/τ, in the same unit:

```
    0.054303    -0.012804    -0.015654
   -0.012804     0.037103     0.005907
   -0.015654     0.005907     0.040648
```

Dividing by ne²/mₑ = 0.2818, also in that unit, gives 1/m in 1/mₑ:

```
    0.19271    -0.04544    -0.05555
   -0.04544     0.13167     0.02096
   -0.05555     0.02096     0.14425
```

Its principal masses are 4.0 along [2 −1 −1], 8.6 along [−1 2 −2] and 9.8 along (0.62, 0.58, 0.53). The conductivity mass of grains side by side is their harmonic mean, 6.40 mₑ. The Fermi level lies 0.202 eV from the edge, inside the gap, where one parabolic band of free electrons would hold 1.03×10¹⁶ per cm³. The density-of-states mass is therefore (1.00×10¹⁷/1.03×10¹⁶)^(2/3) = 4.54 mₑ.

With four different tenths of the k-points left out of the fit, though never the two at the edges, the conductivity mass is 6.384, 6.507, 6.526 and 6.460. Its largest change, 0.12 mₑ, is taken as the error from the sampling.

For electrons at 300 K, BoltzTraP2 returned these densities and conductivities, with σ/τ in 10¹⁶ S/(m s):

| Fermi level into the band (eV) | Electrons per cm³ | xx | xy | xz | yy | yz | zz |
| --- | --- | --- | --- | --- | --- | --- | --- |
| −0.250 | 1.30×10¹⁶ | 0.0286 | −0.0005 | −0.0003 | 0.0015 | 0.0005 | 0.0014 |
| −0.230 | 2.81×10¹⁶ | 0.0620 | −0.0011 | −0.0006 | 0.0033 | 0.0010 | 0.0031 |
| −0.210 | 6.09×10¹⁶ | 0.1344 | −0.0023 | −0.0013 | 0.0071 | 0.0022 | 0.0067 |
| −0.190 | 1.32×10¹⁷ | 0.2914 | −0.0050 | −0.0029 | 0.0153 | 0.0048 | 0.0144 |
| −0.170 | 2.86×10¹⁷ | 0.6314 | −0.0107 | −0.0062 | 0.0331 | 0.0103 | 0.0312 |
| −0.150 | 6.20×10¹⁷ | 1.3678 | −0.0232 | −0.0134 | 0.0717 | 0.0224 | 0.0676 |
| −0.130 | 1.34×10¹⁸ | 2.9605 | −0.0502 | −0.0290 | 0.1550 | 0.0484 | 0.1462 |
| −0.110 | 2.90×10¹⁸ | 6.3971 | −0.1080 | −0.0624 | 0.3343 | 0.1044 | 0.3154 |
| −0.090 | 6.24×10¹⁸ | 13.7726 | −0.2307 | −0.1332 | 0.7165 | 0.2234 | 0.6761 |
| −0.070 | 1.34×10¹⁹ | 29.4240 | −0.4844 | −0.2798 | 1.5162 | 0.4717 | 1.4314 |
| −0.050 | 2.81×10¹⁹ | 61.8677 | −0.9816 | −0.5675 | 3.1256 | 0.9676 | 2.9543 |
| −0.030 | 5.76×10¹⁹ | 126.0690 | −1.8551 | −1.0758 | 6.1276 | 1.8804 | 5.8052 |

Between those rows, the 1.0×10¹⁷ electrons per cm³ of a net doping of 10¹⁷ have this σ/τ, in the same unit:

```
    0.220804    -0.003755    -0.002167
   -0.003755     0.011583     0.003620
   -0.002167     0.003620     0.010925
```

Dividing by ne²/mₑ = 0.2818, also in that unit, gives 1/m in 1/mₑ:

```
    0.78356    -0.01332    -0.00769
   -0.01332     0.04111     0.01285
   -0.00769     0.01285     0.03877
```

Its principal masses are 1.3 along [1 0 0], 19 along (0.02, 0.74, 0.68) and over 30 along (0.00, −0.68, 0.74). The conductivity mass of grains side by side is their harmonic mean, 3.47 mₑ. The Fermi level lies 0.197 eV from the edge, inside the gap, where one parabolic band of free electrons would hold 1.22×10¹⁶ per cm³. The density-of-states mass is therefore (1.00×10¹⁷/1.22×10¹⁶)^(2/3) = 4.06 mₑ.

With four different tenths of the k-points left out of the fit, though never the two at the edges, the conductivity mass is 3.505, 3.497, 3.468 and 3.445. Its largest change, 0.031 mₑ, is taken as the error from the sampling. BoltzTraP2's four fits and sums, for both carriers, took 14 s on 4 CPUs (AMD EPYC).

Hotter carriers reach further from the edge, where a band is no longer a parabola and other valleys begin:

| Carriers | T (K) | Lightest | Middle | Heaviest | Conductivity mass | Density-of-states mass |
| --- | --- | --- | --- | --- | --- | --- |
| holes | 300 | 4.00 | 8.60 | 9.76 | 6.40 | 4.54 |
| holes | 600 | 7.32 | 15.7 | 20.4 | 12.0 | 4.81 |
| holes | 900 | 10.2 | 21.2 | over 30 | 17.1 | 4.59 |
| electrons | 300 | 1.28 | 19.0 | over 30 | 3.47 | 4.06 |
| electrons | 600 | 1.56 | 29.4 | over 30 | 4.32 | 3.46 |
| electrons | 900 | 1.93 | over 30 | over 30 | 5.30 | 3.14 |

#### The undoped crystal

A band holds carriers as N = 2(m kT/2πħ²)^(3/2) levels at its edge would, with m the density-of-states mass above. Heat then excites nᵢ = √(N_c N_v) exp(−E_g/2kT) of each kind. The gap is 5.307 + 2.635 = 7.942 eV, with the correction from the dielectric-dependent hybrid of r²SCAN, and is kept at its value for atoms at rest. Hybrids differ in how much exact exchange they mix in, and so in the gap. In the calculation of this polymorph's optics, HSE06 widens it by 6.006 − 5.251 = 0.755 eV. That would multiply nᵢ at 300 K by exp((2.635 − 0.755) eV/2kT), which is about 6.2×10¹⁵, and shows how uncertain nᵢ is.

| T (K) | N_c (per cm³) | N_v (per cm³) | E_g/2kT | nᵢ (per cm³) | Fermi level above the valence top (eV) |
| --- | --- | --- | --- | --- | --- |
| 300 | 2.05×10²⁰ | 2.43×10²⁰ | 153.61 | 4.34×10⁻⁴⁷ | 3.973 |
| 600 | 4.57×10²⁰ | 7.50×10²⁰ | 76.80 | 2.58×10⁻¹³ | 3.984 |
| 900 | 7.24×10²⁰ | 1.28×10²¹ | 51.20 | 0.0558 | 3.993 |

### Ordering F2-895

#### The bands

The cell, in Å, is the one relaxed in r²SCAN+rVV10, with 60 atoms. Tensors below are in its Cartesian frame, directions in square brackets are the nearest short multiples of its vectors, within 8°, and k-points are fractions of its reciprocal vectors.

```
    7.4592     0.0234    -0.0291
   -0.5017    10.3974     0.0290
   -2.3579    -3.4460    11.9677
```

The density was found in r²SCAN without spin–orbit coupling, in VASP, with plane waves to 500 eV on a 4×3×3 mesh. rVV10, which serves the forces, is left out.

VASP printed these iterations, with the energy, its change and the residuals:

```
       N       E                     dE             d eps       ncg     rms          rms(c)
DAV:   1    -0.773379243328E+03   -0.77338E+03   -0.18288E+01 16984   0.291E+01    0.605E+01
DAV:   2    -0.773114156388E+03    0.26509E+00   -0.45630E+00 15464   0.112E+01    0.383E+01
DAV:   3    -0.772912171568E+03    0.20198E+00   -0.26281E+00 18376   0.105E+01    0.136E+01
DAV:   4    -0.772811778807E+03    0.10039E+00   -0.83741E-01 16096   0.533E+00    0.215E+00
DAV:   5    -0.772809282571E+03    0.24962E-02   -0.52585E-01 18608   0.288E+00    0.147E+00
DAV:   6    -0.772796857568E+03    0.12425E-01   -0.91494E-02 17872   0.163E+00    0.234E+00
DAV:   7    -0.772793940819E+03    0.29167E-02   -0.10511E-01 18768   0.182E+00    0.684E-01
DAV:   8    -0.772784281326E+03    0.96595E-02   -0.24098E-02 17032   0.940E-01    0.463E-01
DAV:   9    -0.772782810385E+03    0.14709E-02   -0.21510E-02 19024   0.545E-01    0.230E-01
DAV:  10    -0.772782865681E+03   -0.55296E-04   -0.16650E-03 13192   0.157E-01    0.181E-01
DAV:  11    -0.772782723597E+03    0.14208E-03   -0.88317E-04 13312   0.186E-01    0.283E-01
DAV:  12    -0.772782723900E+03   -0.30235E-06   -0.28902E-04  9112   0.829E-02    0.121E-01
DAV:  13    -0.772782723877E+03    0.22708E-07   -0.98155E-05  7488   0.638E-02
   1 F= -.77278272E+03 E0= -.77278272E+03  d E =-.912222E-89
```

Transport needs the bands' slopes within a few kT of each edge, which a uniform mesh smooths over where a valley is narrow. So the levels were found on a 6×4×4 mesh. No band bends sharply enough near an edge to need a finer spacing there. The mesh has 52 distinct k-points. 21 valence and 8 conduction bands come within 1.2 eV of the edges, and BoltzTraP2 fitted each by a Fourier series that reaches 88 Å in real space. The density, the levels and the fit took 10468 s on 16 CPUs (AMD EPYC).

These are the levels in eV that VASP returned at those k-points, beginning with the nearest to either edge. V1 is the highest valence level and C1 the lowest conduction level.

| k | V3 | V2 | V1 | C1 | C2 | C3 |
| --- | --- | --- | --- | --- | --- | --- |
| (0.5, 0.5, 0.5) | 1.2160 | 1.3122 | 1.4437 | 6.6673 | 6.8462 | 7.1763 |
| (0.167, 0.25, 0) | 1.2097 | 1.2878 | 1.4803 | 6.8524 | 6.9646 | 7.3218 |
| (0.167, 0.25, 0.25) | 1.2141 | 1.2818 | 1.4798 | 6.8481 | 6.9794 | 7.2830 |
| (0, 0, 0) | 1.2195 | 1.2858 | 1.4770 | 6.9429 | 7.0758 | 7.2944 |
| (0, 0.25, 0) | 1.1770 | 1.2936 | 1.4765 | 6.9284 | 7.0505 | 7.2361 |
| (0.167, 0, 0) | 1.2274 | 1.2981 | 1.4765 | 6.8514 | 7.0304 | 7.3088 |
| (0.167, 0.25, −0.25) | 1.2173 | 1.2903 | 1.4758 | 6.8594 | 6.9829 | 7.3174 |
| (0, 0.5, 0) | 1.1195 | 1.2921 | 1.4754 | 6.9309 | 7.0128 | 7.1795 |
| (0.167, 0.25, 0.5) | 1.2222 | 1.2839 | 1.4753 | 6.8611 | 6.9917 | 7.2673 |
| (0.167, 0, 0.25) | 1.2207 | 1.3005 | 1.4748 | 6.8465 | 7.0215 | 7.2923 |
| (0, 0, 0.25) | 1.2215 | 1.2822 | 1.4742 | 6.9509 | 7.0417 | 7.2929 |
| (0, 0.25, −0.25) | 1.1792 | 1.2975 | 1.4740 | 6.9313 | 7.0905 | 7.2144 |
| (0.333, 0.25, 0.25) | 1.2287 | 1.3024 | 1.4738 | 6.7703 | 6.9024 | 7.2521 |
| (0.167, 0, −0.25) | 1.2301 | 1.2939 | 1.4737 | 6.8531 | 7.0240 | 7.3293 |
| (0, 0.25, 0.25) | 1.1842 | 1.2862 | 1.4735 | 6.9317 | 7.0127 | 7.2568 |
| (0, 0.5, 0.25) | 1.1151 | 1.2983 | 1.4727 | 6.9324 | 7.0169 | 7.2419 |
| (0.167, 0.5, 0) | 1.1357 | 1.2981 | 1.4723 | 6.8130 | 6.9735 | 7.2268 |
| (0.333, 0.25, 0) | 1.2385 | 1.2990 | 1.4721 | 6.7773 | 6.8771 | 7.2452 |
| (0.167, 0, 0.5) | 1.2221 | 1.2973 | 1.4718 | 6.8455 | 7.0176 | 7.3079 |
| (0, 0, 0.5) | 1.2228 | 1.2789 | 1.4713 | 6.9546 | 7.0141 | 7.2676 |
| (0.167, 0.5, 0.25) | 1.1308 | 1.3055 | 1.4712 | 6.8143 | 7.0078 | 7.2036 |
| (0, 0.25, 0.5) | 1.1861 | 1.2907 | 1.4709 | 6.9435 | 7.0327 | 7.2172 |
| (0, 0.5, 0.5) | 1.1111 | 1.3041 | 1.4701 | 6.9242 | 7.0729 | 7.1898 |
| (0.333, 0, 0) | 1.2405 | 1.3229 | 1.4695 | 6.7808 | 6.9492 | 7.1934 |
| (0.333, 0, 0.25) | 1.2248 | 1.3298 | 1.4693 | 6.7704 | 6.9543 | 7.2245 |
| (0.167, −0.25, 0) | 1.1713 | 1.3131 | 1.4687 | 6.8114 | 7.0491 | 7.2152 |
| (0.333, 0, −0.25) | 1.2358 | 1.3254 | 1.4675 | 6.7764 | 6.9459 | 7.1957 |
| (0.333, 0, 0.5) | 1.2196 | 1.3325 | 1.4673 | 6.7644 | 6.9550 | 7.2292 |
| (0.167, 0.5, −0.25) | 1.1373 | 1.3031 | 1.4668 | 6.8052 | 6.9911 | 7.2379 |
| (0.333, 0.25, 0.5) | 1.2455 | 1.3015 | 1.4667 | 6.7609 | 6.8934 | 7.2645 |
| (0.167, −0.25, 0.25) | 1.1710 | 1.3184 | 1.4662 | 6.8017 | 7.0813 | 7.2201 |
| (0.167, 0.5, 0.5) | 1.1331 | 1.3102 | 1.4656 | 6.8097 | 7.0233 | 7.2146 |
| (0.5, 0.5, 0.25) | 1.2022 | 1.3114 | 1.4500 | 6.6837 | 6.8536 | 7.1748 |
| (0.333, 0.25, −0.25) | 1.2559 | 1.2972 | 1.4647 | 6.7667 | 6.8701 | 7.2495 |
| (0.167, −0.25, −0.25) | 1.1732 | 1.3075 | 1.4646 | 6.8023 | 7.0486 | 7.2196 |
| (0.5, 0, 0) | 1.2503 | 1.3329 | 1.4624 | 6.8026 | 6.8701 | 7.1701 |
| (0.5, 0, 0.25) | 1.2351 | 1.3409 | 1.4624 | 6.7896 | 6.8776 | 7.1556 |
| (0.333, 0.5, 0) | 1.1666 | 1.3090 | 1.4623 | 6.7203 | 6.8867 | 7.2441 |
| (0.5, 0, 0.5) | 1.2201 | 1.3478 | 1.4621 | 6.7739 | 6.8893 | 7.1559 |
| (0.167, −0.25, 0.5) | 1.1724 | 1.3134 | 1.4619 | 6.7938 | 7.0705 | 7.2540 |
| (0.5, 0.25, 0.25) | 1.2080 | 1.3287 | 1.4602 | 6.7343 | 6.8778 | 7.1693 |
| (0.333, 0.5, 0.25) | 1.1712 | 1.3144 | 1.4600 | 6.7155 | 6.9010 | 7.2450 |
| (0.333, −0.25, 0) | 1.1882 | 1.3319 | 1.4595 | 6.7311 | 6.9470 | 7.1933 |
| (0.5, 0.25, 0) | 1.2259 | 1.3226 | 1.4595 | 6.7467 | 6.8671 | 7.1864 |
| (0.333, −0.25, −0.25) | 1.1776 | 1.3316 | 1.4569 | 6.7187 | 6.9406 | 7.2074 |
| (0.5, 0.5, 0) | 1.1860 | 1.3111 | 1.4557 | 6.7003 | 6.8607 | 7.1902 |
| (0.333, 0.5, −0.25) | 1.1798 | 1.3112 | 1.4548 | 6.7047 | 6.8714 | 7.2636 |
| (0.333, −0.25, 0.25) | 1.1908 | 1.3367 | 1.4547 | 6.7164 | 6.9456 | 7.2347 |
| (0.5, 0.25, 0.5) | 1.2216 | 1.3315 | 1.4524 | 6.7151 | 6.8672 | 7.1769 |
| (0.333, 0.5, 0.5) | 1.1832 | 1.3172 | 1.4521 | 6.7001 | 6.8842 | 7.2747 |
| (0.333, −0.25, 0.5) | 1.1808 | 1.3368 | 1.4518 | 6.7040 | 6.9397 | 7.2592 |
| (0.5, 0.25, −0.25) | 1.2384 | 1.3250 | 1.4516 | 6.7272 | 6.8576 | 7.1749 |

BoltzTraP2 returned 1.4812 eV for the valence band's top and 6.6674 eV for the conduction band's bottom. Their difference is a gap of 5.186 eV, against 5.155 eV in the run that relaxed the cell, which had rVV10 and other settings. A semilocal gap is too narrow, and a hybrid functional widens it by mixing in exact exchange. In separate runs in our DFT code, the dielectric-dependent hybrid of r²SCAN made this state's gap 2.591 eV wider than r²SCAN did, so for transport the two sides were moved that much further apart. That matters only for carriers that heat excites across it, and leaves the masses as they are.

A series can swing between its points, so 40 further k-points beside the edges were calculated and kept out of the fit:

| k | V1 calculated | V1 fitted | C1 calculated | C1 fitted |
| --- | --- | --- | --- | --- |
| (0.012, −0.007, 0.011) | 1.4770 | 1.4770 | 6.9422 | 6.9422 |
| (0.009, 0.039, −0.028) | 1.4770 | 1.4770 | 6.9425 | 6.9423 |
| (−0.032, 0.024, 0.071) | 1.4765 | 1.4765 | 6.9372 | 6.9382 |
| (−0.059, 0.102, −0.057) | 1.4754 | 1.4755 | 6.9163 | 6.9180 |
| (0.012, 0.243, 0.011) | 1.4770 | 1.4770 | 6.9289 | 6.9299 |
| (0.009, 0.289, −0.028) | 1.4766 | 1.4766 | 6.9272 | 6.9281 |
| (−0.032, 0.274, 0.071) | 1.4745 | 1.4746 | 6.9187 | 6.9175 |
| (−0.059, 0.352, −0.057) | 1.4738 | 1.4739 | 6.9070 | 6.9022 |
| (0.178, −0.007, 0.011) | 1.4761 | 1.4760 | 6.8411 | 6.8412 |
| (0.175, 0.039, −0.028) | 1.4776 | 1.4775 | 6.8524 | 6.8503 |
| (0.135, 0.024, 0.071) | 1.4776 | 1.4776 | 6.8794 | 6.8780 |
| (0.108, 0.102, −0.057) | 1.4789 | 1.4789 | 6.9069 | 6.9035 |
| (0.178, 0.243, 0.011) | 1.4804 | 1.4804 | 6.8457 | 6.8446 |
| (0.175, 0.289, −0.028) | 1.4791 | 1.4790 | 6.8387 | 6.8413 |
| (0.135, 0.274, 0.071) | 1.4804 | 1.4804 | 6.8678 | 6.8714 |
| (0.108, 0.352, −0.057) | 1.4776 | 1.4775 | 6.8753 | 6.8851 |
| (0.178, 0.243, 0.261) | 1.4797 | 1.4798 | 6.8414 | 6.8403 |
| (0.175, 0.289, 0.222) | 1.4795 | 1.4795 | 6.8358 | 6.8373 |
| (0.135, 0.274, 0.321) | 1.4777 | 1.4777 | 6.8714 | 6.8750 |
| (0.108, 0.352, 0.193) | 1.4777 | 1.4777 | 6.8794 | 6.8855 |
| (0.345, 0.493, −0.489) | 1.4512 | 1.4513 | 6.6961 | 6.6968 |
| (0.342, −0.461, 0.472) | 1.4502 | 1.4503 | 6.6933 | 6.6921 |
| (0.301, −0.476, −0.429) | 1.4531 | 1.4533 | 6.7093 | 6.7068 |
| (0.274, −0.398, 0.443) | 1.4545 | 1.4544 | 6.7191 | 6.7134 |
| (0.345, 0.493, −0.239) | 1.4546 | 1.4546 | 6.7026 | 6.7032 |
| (0.342, −0.461, −0.278) | 1.4525 | 1.4526 | 6.6972 | 6.6957 |
| (0.301, −0.476, −0.179) | 1.4588 | 1.4587 | 6.7188 | 6.7164 |
| (0.274, −0.398, −0.307) | 1.4553 | 1.4554 | 6.7193 | 6.7133 |
| (−0.488, 0.493, 0.011) | 1.4557 | 1.4557 | 6.7004 | 6.7003 |
| (−0.491, −0.461, −0.028) | 1.4560 | 1.4560 | 6.7019 | 6.7020 |
| (0.468, −0.476, 0.071) | 1.4553 | 1.4553 | 6.6998 | 6.6996 |
| (0.441, −0.398, −0.057) | 1.4557 | 1.4560 | 6.7060 | 6.7045 |
| (−0.488, 0.493, 0.261) | 1.4496 | 1.4496 | 6.6823 | 6.6823 |
| (−0.491, −0.461, 0.222) | 1.4503 | 1.4503 | 6.6871 | 6.6874 |
| (0.468, −0.476, 0.321) | 1.4476 | 1.4475 | 6.6783 | 6.6783 |
| (0.441, −0.398, 0.193) | 1.4513 | 1.4514 | 6.6965 | 6.6955 |
| (−0.488, 0.493, −0.489) | 1.4437 | 1.4437 | 6.6675 | 6.6675 |
| (−0.491, −0.461, 0.472) | 1.4440 | 1.4440 | 6.6691 | 6.6693 |
| (0.468, −0.476, −0.429) | 1.4445 | 1.4445 | 6.6695 | 6.6695 |
| (0.441, −0.398, 0.443) | 1.4444 | 1.4446 | 6.6755 | 6.6748 |

Over all the bands, weighted by how near each level is to its edge, the root mean square miss is 1.9 meV. The series overshoots the calculated edges by 1 meV at most.

#### Valleys and band edges

A valley is a minimum of a band's distance from the gap. Minima with a barrier of under 15 meV between them count as one valley, which is placed at a point of symmetry if it holds one, and its depth is that of its lowest point. These lie within 0.3 eV of their edge. Copies are those that symmetry makes, less any that are joined in that way, and more copies or bands hold more carriers at the same energy.

| Carriers | k | Depth (eV) | Copies | Bands |
| --- | --- | --- | --- | --- |
| holes | (0, 0, 0) | 0.000 | 1 | 1 |
| holes | (0.5, 0, 0.5) | 0.133 | 1 | 1 |
| holes | (0.5, 0, 0) | 0.218 | 1 | 1 |
| electrons | (0.5, 0.5, 0.5) | 0.000 | 1 | 1 |
| electrons | (0.5, 0.5, 0.5) | 0.172 | 1 | 1 |

The highest valence band is 0.04 eV wide among the calculated points, and the lowest conduction band 0.29 eV.

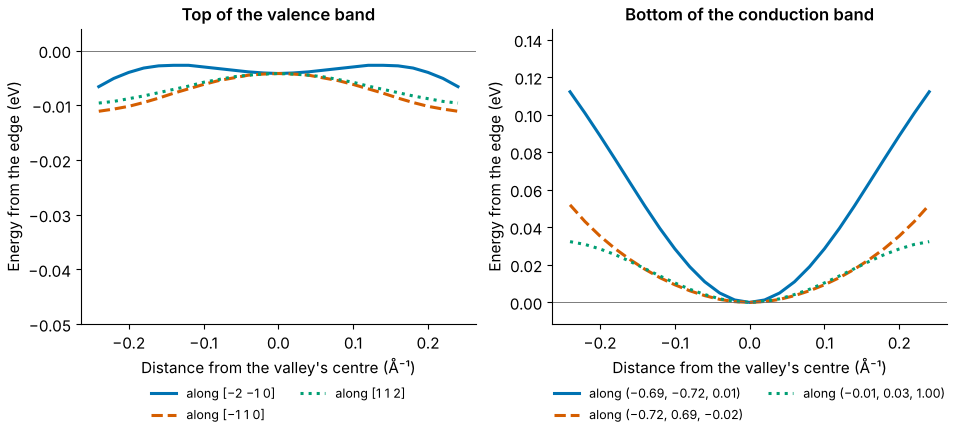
The interpolated bands of ordering F2-895 of KRbTlP3O9 (F2) near each edge, in r²SCAN, along the three principal axes of that side's conductivity. Thick lines are the band at the edge, and thin ones any of the next three that come into view. The two panels have their own scales.

The band at the holes' edge, in eV from that edge, through k = (0, 0, 0):

| Distance (Å⁻¹) | Along [−2 −1 0] | Along [−1 1 0] | Along [1 1 2] |
| --- | --- | --- | --- |
| −0.24 | −0.0066 | −0.0111 | −0.0096 |
| −0.22 | −0.0051 | −0.0107 | −0.0093 |
| −0.20 | −0.0040 | −0.0102 | −0.0088 |
| −0.18 | −0.0032 | −0.0095 | −0.0083 |
| −0.16 | −0.0028 | −0.0087 | −0.0077 |
| −0.14 | −0.0027 | −0.0078 | −0.0071 |
| −0.12 | −0.0027 | −0.0070 | −0.0065 |
| −0.10 | −0.0030 | −0.0062 | −0.0058 |
| −0.08 | −0.0033 | −0.0055 | −0.0053 |
| −0.06 | −0.0036 | −0.0050 | −0.0048 |
| −0.04 | −0.0039 | −0.0045 | −0.0045 |
| −0.02 | −0.0041 | −0.0043 | −0.0043 |
| 0.00 | −0.0042 | −0.0042 | −0.0042 |
| 0.02 | −0.0041 | −0.0043 | −0.0043 |
| 0.04 | −0.0039 | −0.0045 | −0.0045 |
| 0.06 | −0.0036 | −0.0050 | −0.0048 |
| 0.08 | −0.0033 | −0.0055 | −0.0053 |
| 0.10 | −0.0030 | −0.0062 | −0.0058 |
| 0.12 | −0.0027 | −0.0070 | −0.0065 |
| 0.14 | −0.0027 | −0.0078 | −0.0071 |
| 0.16 | −0.0028 | −0.0087 | −0.0077 |
| 0.18 | −0.0032 | −0.0095 | −0.0083 |
| 0.20 | −0.0040 | −0.0102 | −0.0088 |
| 0.22 | −0.0051 | −0.0107 | −0.0093 |
| 0.24 | −0.0066 | −0.0111 | −0.0096 |

Its rise is its mean move away from the gap at ±0.04 Å⁻¹, and a parabola has m/mₑ = 3.81 eV Å² × k² over that rise. These masses are the fitted series' at this one point, and the next section's average over all the warm carriers. A rise that is smaller than the fit's miss of 1.9 meV gives only a rough one.

| Along | Rise (meV) | Mass (mₑ) |
| --- | --- | --- |
| [−2 −1 0] | −0.30 | bends towards the gap |
| [−1 1 0] | 0.30 | 20 |
| [1 1 2] | 0.30 | 20 |

The band at the electrons' edge, in eV from that edge, through k = (0.5, 0.5, 0.5):

| Distance (Å⁻¹) | Along (−0.69, −0.72, 0.01) | Along (−0.72, 0.69, −0.02) | Along (−0.01, 0.03, 1.00) |
| --- | --- | --- | --- |
| −0.24 | 0.1122 | 0.0519 | 0.0323 |
| −0.22 | 0.1008 | 0.0430 | 0.0308 |
| −0.20 | 0.0888 | 0.0353 | 0.0284 |
| −0.18 | 0.0764 | 0.0286 | 0.0254 |
| −0.16 | 0.0638 | 0.0228 | 0.0218 |
| −0.14 | 0.0513 | 0.0176 | 0.0179 |
| −0.12 | 0.0394 | 0.0131 | 0.0140 |
| −0.10 | 0.0285 | 0.0093 | 0.0103 |
| −0.08 | 0.0189 | 0.0061 | 0.0069 |
| −0.06 | 0.0109 | 0.0035 | 0.0041 |
| −0.04 | 0.0049 | 0.0015 | 0.0018 |
| −0.02 | 0.0012 | 0.0003 | 0.0004 |
| 0.00 | −0.0001 | −0.0001 | −0.0001 |
| 0.02 | 0.0012 | 0.0003 | 0.0004 |
| 0.04 | 0.0049 | 0.0015 | 0.0018 |
| 0.06 | 0.0109 | 0.0035 | 0.0041 |
| 0.08 | 0.0189 | 0.0061 | 0.0069 |
| 0.10 | 0.0285 | 0.0093 | 0.0103 |
| 0.12 | 0.0394 | 0.0131 | 0.0140 |
| 0.14 | 0.0513 | 0.0176 | 0.0179 |
| 0.16 | 0.0638 | 0.0228 | 0.0218 |
| 0.18 | 0.0764 | 0.0286 | 0.0254 |
| 0.20 | 0.0888 | 0.0353 | 0.0284 |
| 0.22 | 0.1008 | 0.0430 | 0.0308 |
| 0.24 | 0.1122 | 0.0519 | 0.0323 |

Its rises and masses are found in the same way. A rise that is smaller than the fit's miss gives only a rough mass.

| Along | Rise (meV) | Mass (mₑ) |
| --- | --- | --- |
| (−0.69, −0.72, 0.01) | 5.00 | 1.2 |
| (−0.72, 0.69, −0.02) | 1.60 | 3.8 |
| (−0.01, 0.03, 1.00) | 1.90 | 3.2 |

#### Effective masses

The mass that counts for conduction averages over every valley and band that the carriers occupy. With one time τ between collisions, σ = ne²τ/m, so the calculated σ/τ and n give the tensor 1/m without any knowledge of τ.

For holes at 300 K, BoltzTraP2 returned these densities and conductivities, with σ/τ in 10¹⁶ S/(m s):

| Fermi level into the band (eV) | Holes per cm³ | xx | xy | xz | yy | yz | zz |
| --- | --- | --- | --- | --- | --- | --- | --- |
| −0.300 | 1.17×10¹⁶ | 0.0005 | 0.0001 | 0.0000 | 0.0004 | 0.0000 | 0.0002 |
| −0.280 | 2.53×10¹⁶ | 0.0011 | 0.0002 | −0.0001 | 0.0009 | 0.0000 | 0.0003 |
| −0.260 | 5.48×10¹⁶ | 0.0024 | 0.0004 | −0.0002 | 0.0020 | −0.0001 | 0.0008 |
| −0.240 | 1.19×10¹⁷ | 0.0053 | 0.0009 | −0.0003 | 0.0043 | −0.0002 | 0.0016 |
| −0.220 | 2.57×10¹⁷ | 0.0115 | 0.0020 | −0.0008 | 0.0093 | −0.0004 | 0.0035 |
| −0.200 | 5.58×10¹⁷ | 0.0249 | 0.0043 | −0.0016 | 0.0201 | −0.0008 | 0.0076 |
| −0.180 | 1.21×10¹⁸ | 0.0540 | 0.0094 | −0.0036 | 0.0435 | −0.0017 | 0.0166 |
| −0.160 | 2.62×10¹⁸ | 0.1168 | 0.0203 | −0.0077 | 0.0943 | −0.0036 | 0.0359 |
| −0.140 | 5.67×10¹⁸ | 0.2525 | 0.0440 | −0.0166 | 0.2038 | −0.0078 | 0.0775 |
| −0.120 | 1.22×10¹⁹ | 0.5442 | 0.0948 | −0.0357 | 0.4391 | −0.0167 | 0.1671 |
| −0.100 | 2.64×10¹⁹ | 1.1646 | 0.2031 | −0.0762 | 0.9397 | −0.0354 | 0.3576 |
| −0.080 | 5.63×10¹⁹ | 2.4567 | 0.4293 | −0.1593 | 1.9820 | −0.0736 | 0.7543 |

Between those rows, the 1.0×10¹⁷ holes per cm³ of a net doping of 10¹⁷ have this σ/τ, in the same unit:

```
    0.004464     0.000777    -0.000294
    0.000777     0.003602    -0.000138
   -0.000294    -0.000138     0.001371
```

Dividing by ne²/mₑ = 0.2818, also in that unit, gives 1/m in 1/mₑ:

```
    0.01584     0.00276    -0.00104
    0.00276     0.01278    -0.00049
   -0.00104    -0.00049     0.00486
```

Its principal masses are over 30 along [2 1 0], over 30 along [−1 1 0] and over 30 along [1 1 2]. The conductivity mass of grains side by side is their harmonic mean, 89.6 mₑ, which says only that the band is flat and its carriers are localised. The Fermi level lies 0.244 eV from the edge, inside the gap, where one parabolic band of free electrons would hold 1.96×10¹⁵ per cm³. The density-of-states mass is therefore (1.00×10¹⁷/1.96×10¹⁵)^(2/3) = 13.7 mₑ.

With four different tenths of the k-points left out of the fit, though never the two at the edges, the conductivity mass is 90.15, 91.53, 90.59 and 90.07. Its largest change, 1.9 mₑ, is taken as the error from the sampling.

For electrons at 300 K, BoltzTraP2 returned these densities and conductivities, with σ/τ in 10¹⁶ S/(m s):

| Fermi level into the band (eV) | Electrons per cm³ | xx | xy | xz | yy | yz | zz |
| --- | --- | --- | --- | --- | --- | --- | --- |
| −0.240 | 1.31×10¹⁶ | 0.0149 | 0.0060 | −0.0001 | 0.0154 | −0.0003 | 0.0026 |
| −0.220 | 2.84×10¹⁶ | 0.0323 | 0.0129 | −0.0002 | 0.0334 | −0.0007 | 0.0057 |
| −0.200 | 6.16×10¹⁶ | 0.0700 | 0.0280 | −0.0004 | 0.0723 | −0.0014 | 0.0124 |
| −0.180 | 1.34×10¹⁷ | 0.1516 | 0.0606 | −0.0008 | 0.1567 | −0.0031 | 0.0269 |
| −0.160 | 2.90×10¹⁷ | 0.3286 | 0.1312 | −0.0018 | 0.3395 | −0.0066 | 0.0583 |
| −0.140 | 6.27×10¹⁷ | 0.7117 | 0.2842 | −0.0038 | 0.7352 | −0.0144 | 0.1261 |
| −0.120 | 1.36×10¹⁸ | 1.5402 | 0.6145 | −0.0083 | 1.5900 | −0.0311 | 0.2725 |
| −0.100 | 2.93×10¹⁸ | 3.3272 | 1.3253 | −0.0181 | 3.4301 | −0.0668 | 0.5863 |
| −0.080 | 6.30×10¹⁸ | 7.1589 | 2.8417 | −0.0396 | 7.3592 | −0.1427 | 1.2510 |
| −0.060 | 1.34×10¹⁹ | 15.2772 | 6.0193 | −0.0870 | 15.6088 | −0.2996 | 2.6224 |
| −0.040 | 2.81×10¹⁹ | 32.0680 | 12.4414 | −0.1933 | 32.3492 | −0.6084 | 5.3065 |
| −0.020 | 5.70×10¹⁹ | 65.2749 | 24.5559 | −0.4320 | 64.1880 | −1.1622 | 10.0556 |

Between those rows, the 1.0×10¹⁷ electrons per cm³ of a net doping of 10¹⁷ have this σ/τ, in the same unit:

```
    0.113493     0.045341    -0.000610
    0.045341     0.117287    -0.002295
   -0.000610    -0.002295     0.020142
```

Dividing by ne²/mₑ = 0.2818, also in that unit, gives 1/m in 1/mₑ:

```
    0.40275     0.16090    -0.00217
    0.16090     0.41622    -0.00814
   -0.00217    -0.00814     0.07148
```

Its principal masses are 1.8 along (0.69, 0.72, −0.01), 4.0 along (0.72, −0.69, 0.02) and 14 along (−0.01, 0.03, 1.00). The conductivity mass of grains side by side is their harmonic mean, 3.37 mₑ. The Fermi level lies 0.187 eV from the edge, inside the gap, where one parabolic band of free electrons would hold 1.78×10¹⁶ per cm³. The density-of-states mass is therefore (1.00×10¹⁷/1.78×10¹⁶)^(2/3) = 3.16 mₑ.

With four different tenths of the k-points left out of the fit, though never the two at the edges, the conductivity mass is 3.366, 3.372, 3.288 and 3.373. Its largest change, 0.081 mₑ, is taken as the error from the sampling. BoltzTraP2's four fits and sums, for both carriers, took 20 s on 4 CPUs (Intel Xeon @ 2.80GHz).

Hotter carriers reach further from the edge, where a band is no longer a parabola and other valleys begin:

| Carriers | T (K) | Lightest | Middle | Heaviest | Conductivity mass | Density-of-states mass |
| --- | --- | --- | --- | --- | --- | --- |
| holes | 300 | over 30 | over 30 | over 30 | over 30 | 13.7 |
| holes | 600 | over 30 | over 30 | over 30 | over 30 | 8.41 |
| holes | 900 | over 30 | over 30 | over 30 | over 30 | 6.38 |
| electrons | 300 | 1.75 | 4.02 | 14.0 | 3.37 | 3.16 |
| electrons | 600 | 2.24 | 4.83 | over 30 | 4.38 | 3.06 |
| electrons | 900 | 2.59 | 6.80 | over 30 | 5.43 | 2.90 |

#### The undoped crystal

A band holds carriers as N = 2(m kT/2πħ²)^(3/2) levels at its edge would, with m the density-of-states mass above. Heat then excites nᵢ = √(N_c N_v) exp(−E_g/2kT) of each kind. The gap is 5.186 + 2.591 = 7.777 eV, with the correction from the dielectric-dependent hybrid of r²SCAN, and is kept at its value for atoms at rest. Hybrids differ in how much exact exchange they mix in, and so in the gap. In the calculation of this polymorph's optics, HSE06 widens it by 6.006 − 5.251 = 0.755 eV. That would multiply nᵢ at 300 K by exp((2.591 − 0.755) eV/2kT), which is about 2.6×10¹⁵, and shows how uncertain nᵢ is.

| T (K) | N_c (per cm³) | N_v (per cm³) | E_g/2kT | nᵢ (per cm³) | Fermi level above the valence top (eV) |
| --- | --- | --- | --- | --- | --- |
| 300 | 1.41×10²⁰ | 1.28×10²¹ | 150.42 | 2.01×10⁻⁴⁵ | 3.917 |
| 600 | 3.80×10²⁰ | 1.73×10²¹ | 75.21 | 1.76×10⁻¹² | 3.928 |
| 900 | 6.44×10²⁰ | 2.10×10²¹ | 50.14 | 0.195 | 3.934 |

### The polymorph's means

Each ordering counts by the share that it stands for at 300 K, among those that have the value.

| Ordering | Share | Holes' mass | Electrons' mass |
| --- | --- | --- | --- |
| F2-1 | 0.020 | 8.97 | 3.01 |
| F2-229 | 0.404 | 6.40 | 3.47 |
| F2-895 | 0.351 | 89.6 | 3.37 |
| Mean | 0.775 | none | 3.41 |

#### Limits

A mass's error bar is its largest change when a tenth of the k-points is left out of the fit. That covers the sampling alone, and not the functional or the model. Spin–orbit coupling is left out of F2-1, F2-229 and F2-895, though heavy elements make up much of a band edge in the run that relaxed the cell, so that side's mass is uncertain. No Boltzmann mobility of F2-1 is given for holes. The holes' conductivity mass is over 3 electron masses, so they would go only about an atomic spacing between collisions, and band transport doesn't describe them. No Boltzmann mobility of F2-1 is given for electrons. The electrons' conductivity mass is over 3 electron masses, so they would go only about an atomic spacing between collisions, and band transport doesn't describe them. Whether the crystal can be doped is a question for its defects.

## Thermoelectric transport

The bands are VASP's, in r²SCAN, with a Hubbard U where the polymorph has one.

### Thermoelectric transport in KRbTlP3O9 (F2)

The values are means over the orderings F2-1 (2%), F2-229 (40%) and F2-895 (35%), by the shares that they stand for at 300 K. The other 22% of the polymorph is left out, and may differ. Each is treated as a perfect crystal, so the scattering by disorder among them is left out. The bands, and any rates of scattering, are those of the calculation of the carriers.

### Ordering F2-1

#### From the bands alone

The Seebeck coefficient S is the mean entropy that a carrier takes with it, over its charge. It depends on how the time between collisions changes with energy, and not on its size, so with few carriers, all of one kind, the bands nearly settle it. Rigid bands are filled to each doping. Two simple models show how much it hangs on the scattering: one time for all carriers, and a rate in proportion to the density of states, as sound waves give. σ/τ is the conductivity for each second of that one time. A mean S is tr(σS)/tr σ, in which each direction counts by its conductivity, so off-diagonal terms can put it outside the three entries shown. The second model's rate can turn the sign of S, which is that model's doing and no prediction. Where heat excites about as many carriers as the doping gives, electrons and holes cancel in S, which then hangs on the gap and on the ratio of their times.

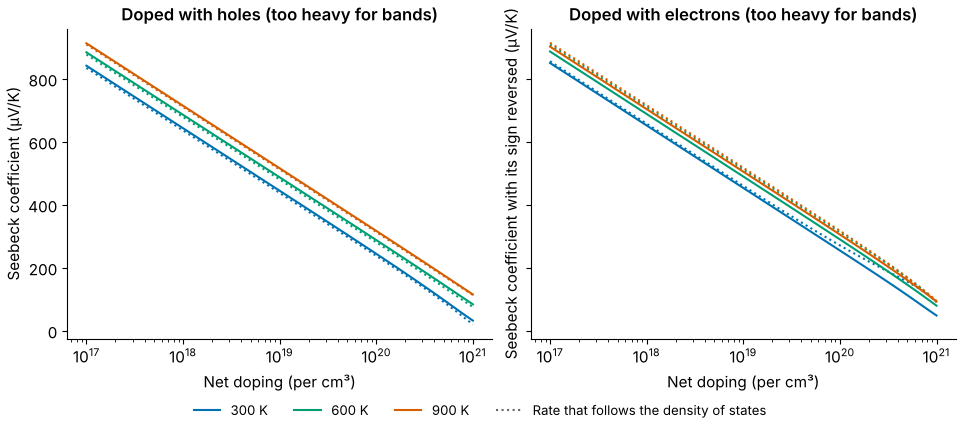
The Seebeck coefficient of ordering F2-1 of KRbTlP3O9 (F2) from its bands alone, for grains side by side. Solid lines give every carrier the same time between collisions, and dotted ones a rate of scattering in proportion to the density of states. Where the carriers are too heavy for bands, the values are only formal.

With holes, which are too heavy for band transport, so that these are formal values, BoltzTraP2's sums give the following, with S in μV/K:

| T (K) | Net doping per cm³ | Fermi level into the band (eV) | S xx | S yy | S zz | Mean S | Mean S in the second model | σ/τ (S/(m s)) |
| --- | --- | --- | --- | --- | --- | --- | --- | --- |
| 300 | 10¹⁷ | −0.215 | +848 | +815 | +870 | +842 | +835 | 3.14×10¹⁴ |
| 300 | 3×10¹⁷ | −0.186 | +753 | +721 | +775 | +747 | +740 | 9.43×10¹⁴ |
| 300 | 10¹⁸ | −0.155 | +649 | +617 | +671 | +643 | +636 | 3.14×10¹⁵ |
| 300 | 3×10¹⁸ | −0.127 | +554 | +522 | +577 | +549 | +542 | 9.41×10¹⁵ |
| 300 | 10¹⁹ | −0.095 | +450 | +418 | +473 | +445 | +438 | 3.13×10¹⁶ |
| 300 | 3×10¹⁹ | −0.066 | +355 | +323 | +378 | +350 | +343 | 9.29×10¹⁶ |
| 300 | 10²⁰ | −0.033 | +250 | +219 | +275 | +244 | +238 | 2.99×10¹⁷ |
| 300 | 3×10²⁰ | +0.001 | +149 | +123 | +183 | +146 | +140 | 8.08×10¹⁷ |
| 300 | 10²¹ | +0.054 | +26 | +52 | +90 | +32 | +20 | 1.68×10¹⁸ |
| 600 | 10¹⁷ | −0.472 | +882 | +886 | +925 | +884 | +877 | 1.68×10¹⁴ |
| 600 | 3×10¹⁷ | −0.415 | +788 | +792 | +830 | +790 | +783 | 5.05×10¹⁴ |
| 600 | 10¹⁸ | −0.353 | +684 | +688 | +727 | +686 | +679 | 1.68×10¹⁵ |
| 600 | 3×10¹⁸ | −0.296 | +589 | +593 | +632 | +591 | +584 | 5.04×10¹⁵ |
| 600 | 10¹⁹ | −0.234 | +485 | +489 | +528 | +487 | +480 | 1.68×10¹⁶ |
| 600 | 3×10¹⁹ | −0.176 | +390 | +395 | +434 | +393 | +386 | 4.99×10¹⁶ |
| 600 | 10²⁰ | −0.112 | +286 | +292 | +330 | +288 | +281 | 1.61×10¹⁷ |
| 600 | 3×10²⁰ | −0.051 | +188 | +199 | +235 | +192 | +184 | 4.45×10¹⁷ |
| 600 | 10²¹ | +0.030 | +77 | +104 | +131 | +84 | +75 | 1.09×10¹⁸ |
| 900 | 10¹⁷ | −0.744 | +910 | +917 | +951 | +913 | +909 | 1.09×10¹⁴ |
| 900 | 3×10¹⁷ | −0.658 | +816 | +823 | +857 | +818 | +815 | 3.28×10¹⁴ |
| 900 | 10¹⁸ | −0.565 | +712 | +719 | +753 | +715 | +711 | 1.09×10¹⁵ |
| 900 | 3×10¹⁸ | −0.480 | +617 | +624 | +658 | +620 | +616 | 3.28×10¹⁵ |
| 900 | 10¹⁹ | −0.386 | +513 | +521 | +554 | +516 | +513 | 1.09×10¹⁶ |
| 900 | 3×10¹⁹ | −0.300 | +418 | +426 | +460 | +421 | +418 | 3.25×10¹⁶ |
| 900 | 10²⁰ | −0.205 | +314 | +322 | +356 | +317 | +314 | 1.06×10¹⁷ |
| 900 | 3×10²⁰ | −0.115 | +218 | +227 | +260 | +222 | +218 | 2.98×10¹⁷ |
| 900 | 10²¹ | −0.004 | +111 | +122 | +155 | +115 | +114 | 7.89×10¹⁷ |

With four different tenths of the k-points left out of the fit, the mean S at 300 K and 10¹⁹ holes per cm³ is +444.9, +444.6, +444.0 and +444.6.

With electrons, which are too heavy for band transport, so that these are formal values, BoltzTraP2's sums give the following, with S in μV/K:

| T (K) | Net doping per cm³ | Fermi level into the band (eV) | S xx | S yy | S zz | Mean S | Mean S in the second model | σ/τ (S/(m s)) |
| --- | --- | --- | --- | --- | --- | --- | --- | --- |
| 300 | 10¹⁷ | −0.203 | −864 | −812 | −801 | −850 | −856 | 9.35×10¹⁴ |
| 300 | 3×10¹⁷ | −0.175 | −769 | −718 | −706 | −756 | −761 | 2.80×10¹⁵ |
| 300 | 10¹⁸ | −0.144 | −665 | −614 | −603 | −652 | −658 | 9.35×10¹⁵ |
| 300 | 3×10¹⁸ | −0.115 | −571 | −519 | −508 | −557 | −563 | 2.80×10¹⁶ |
| 300 | 10¹⁹ | −0.084 | −467 | −415 | −404 | −454 | −460 | 9.32×10¹⁶ |
| 300 | 3×10¹⁹ | −0.055 | −372 | −320 | −309 | −359 | −368 | 2.78×10¹⁷ |
| 300 | 10²⁰ | −0.021 | −268 | −215 | −203 | −255 | −271 | 9.03×10¹⁷ |
| 300 | 3×10²⁰ | +0.014 | −171 | −114 | −102 | −159 | −191 | 2.53×10¹⁸ |
| 300 | 10²¹ | +0.079 | −58 | +27 | +19 | −48 | −93 | 6.50×10¹⁸ |
| 600 | 10¹⁷ | −0.449 | −896 | −850 | −838 | −887 | −909 | 7.20×10¹⁴ |
| 600 | 3×10¹⁷ | −0.392 | −801 | −755 | −744 | −792 | −814 | 2.16×10¹⁵ |
| 600 | 10¹⁸ | −0.330 | −697 | −652 | −640 | −688 | −711 | 7.20×10¹⁵ |
| 600 | 3×10¹⁸ | −0.273 | −602 | −557 | −545 | −594 | −616 | 2.16×10¹⁶ |
| 600 | 10¹⁹ | −0.210 | −499 | −453 | −441 | −490 | −512 | 7.18×10¹⁶ |
| 600 | 3×10¹⁹ | −0.153 | −404 | −358 | −346 | −395 | −417 | 2.14×10¹⁷ |
| 600 | 10²⁰ | −0.088 | −299 | −253 | −241 | −290 | −313 | 7.04×10¹⁷ |
| 600 | 3×10²⁰ | −0.022 | −201 | −155 | −142 | −193 | −216 | 2.02×10¹⁸ |
| 600 | 10²¹ | +0.077 | −84 | −61 | −33 | −80 | −91 | 5.63×10¹⁸ |
| 900 | 10¹⁷ | −0.704 | −907 | −893 | −867 | −902 | −915 | 5.92×10¹⁴ |
| 900 | 3×10¹⁷ | −0.619 | −812 | −798 | −772 | −808 | −820 | 1.78×10¹⁵ |
| 900 | 10¹⁸ | −0.525 | −709 | −694 | −668 | −704 | −716 | 5.92×10¹⁵ |
| 900 | 3×10¹⁸ | −0.440 | −614 | −600 | −573 | −609 | −622 | 1.77×10¹⁶ |
| 900 | 10¹⁹ | −0.346 | −510 | −496 | −470 | −505 | −518 | 5.91×10¹⁶ |
| 900 | 3×10¹⁹ | −0.260 | −415 | −401 | −375 | −410 | −423 | 1.77×10¹⁷ |
| 900 | 10²⁰ | −0.164 | −310 | −298 | −270 | −306 | −318 | 5.80×10¹⁷ |
| 900 | 3×10²⁰ | −0.069 | −212 | −206 | −174 | −208 | −218 | 1.67×10¹⁸ |
| 900 | 10²¹ | +0.061 | −94 | −123 | −72 | −93 | −95 | 4.68×10¹⁸ |

With four different tenths of the k-points left out of the fit, the mean S at 300 K and 10¹⁹ electrons per cm³ is −453.4, −453.4, −454.2 and −453.3.

### Ordering F2-229

#### From the bands alone

The Seebeck coefficient S is the mean entropy that a carrier takes with it, over its charge. It depends on how the time between collisions changes with energy, and not on its size, so with few carriers, all of one kind, the bands nearly settle it. Rigid bands are filled to each doping. Two simple models show how much it hangs on the scattering: one time for all carriers, and a rate in proportion to the density of states, as sound waves give. σ/τ is the conductivity for each second of that one time. A mean S is tr(σS)/tr σ, in which each direction counts by its conductivity, so off-diagonal terms can put it outside the three entries shown. The second model's rate can turn the sign of S, which is that model's doing and no prediction. Where heat excites about as many carriers as the doping gives, electrons and holes cancel in S, which then hangs on the gap and on the ratio of their times.

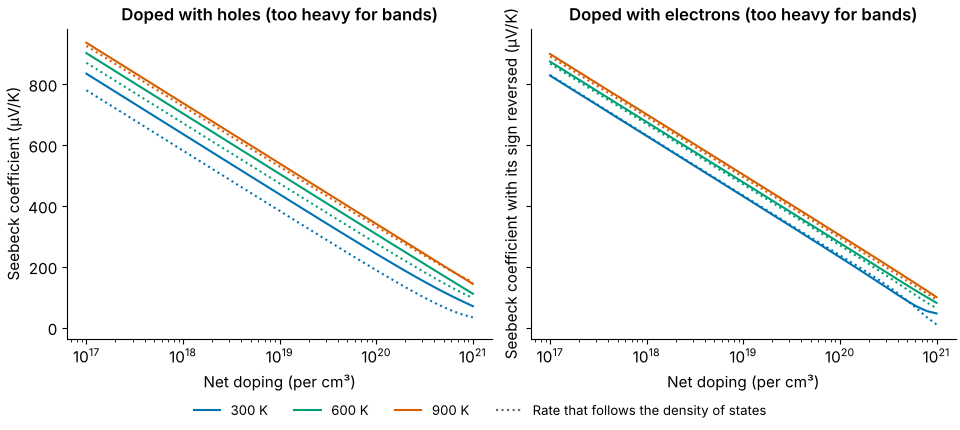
The Seebeck coefficient of ordering F2-229 of KRbTlP3O9 (F2) from its bands alone, for grains side by side. Solid lines give every carrier the same time between collisions, and dotted ones a rate of scattering in proportion to the density of states. Where the carriers are too heavy for bands, the values are only formal.

With holes, which are too heavy for band transport, so that these are formal values, BoltzTraP2's sums give the following, with S in μV/K:

| T (K) | Net doping per cm³ | Fermi level into the band (eV) | S xx | S yy | S zz | Mean S | Mean S in the second model | σ/τ (S/(m s)) |
| --- | --- | --- | --- | --- | --- | --- | --- | --- |
| 300 | 10¹⁷ | −0.202 | +870 | +820 | +814 | +834 | +780 | 4.40×10¹⁴ |
| 300 | 3×10¹⁷ | −0.173 | +776 | +726 | +719 | +740 | +685 | 1.32×10¹⁵ |
| 300 | 10¹⁸ | −0.142 | +672 | +622 | +616 | +636 | +581 | 4.40×10¹⁵ |
| 300 | 3×10¹⁸ | −0.113 | +577 | +527 | +521 | +541 | +487 | 1.32×10¹⁶ |
| 300 | 10¹⁹ | −0.082 | +474 | +424 | +417 | +438 | +383 | 4.37×10¹⁶ |
| 300 | 3×10¹⁹ | −0.053 | +379 | +330 | +323 | +344 | +290 | 1.29×10¹⁷ |
| 300 | 10²⁰ | −0.020 | +277 | +227 | +221 | +242 | +188 | 4.07×10¹⁷ |
| 300 | 3×10²⁰ | +0.014 | +186 | +136 | +131 | +154 | +102 | 1.05×10¹⁸ |
| 300 | 10²¹ | +0.063 | +88 | +46 | +56 | +70 | +33 | 2.36×10¹⁸ |
| 600 | 10¹⁷ | −0.461 | +920 | +883 | +890 | +902 | +870 | 2.34×10¹⁴ |
| 600 | 3×10¹⁷ | −0.404 | +826 | +789 | +795 | +807 | +775 | 7.02×10¹⁴ |
| 600 | 10¹⁸ | −0.342 | +722 | +685 | +691 | +703 | +672 | 2.34×10¹⁵ |
| 600 | 3×10¹⁸ | −0.285 | +627 | +590 | +597 | +609 | +577 | 7.01×10¹⁵ |
| 600 | 10¹⁹ | −0.223 | +524 | +487 | +493 | +505 | +473 | 2.33×10¹⁶ |
| 600 | 3×10¹⁹ | −0.166 | +429 | +392 | +398 | +410 | +379 | 6.94×10¹⁶ |
| 600 | 10²⁰ | −0.102 | +325 | +288 | +295 | +307 | +277 | 2.25×10¹⁷ |
| 600 | 3×10²⁰ | −0.041 | +230 | +193 | +202 | +213 | +186 | 6.29×10¹⁷ |
| 600 | 10²¹ | +0.038 | +123 | +88 | +105 | +111 | +97 | 1.66×10¹⁸ |
| 900 | 10¹⁷ | −0.734 | +952 | +914 | +926 | +936 | +926 | 1.65×10¹⁴ |
| 900 | 3×10¹⁷ | −0.648 | +857 | +819 | +832 | +841 | +831 | 4.96×10¹⁴ |
| 900 | 10¹⁸ | −0.555 | +753 | +715 | +728 | +738 | +727 | 1.65×10¹⁵ |
| 900 | 3×10¹⁸ | −0.470 | +659 | +621 | +633 | +643 | +632 | 4.95×10¹⁵ |
| 900 | 10¹⁹ | −0.376 | +555 | +517 | +529 | +539 | +529 | 1.65×10¹⁶ |
| 900 | 3×10¹⁹ | −0.291 | +460 | +422 | +435 | +444 | +434 | 4.92×10¹⁶ |
| 900 | 10²⁰ | −0.196 | +356 | +318 | +331 | +341 | +332 | 1.61×10¹⁷ |
| 900 | 3×10²⁰ | −0.106 | +261 | +222 | +237 | +246 | +240 | 4.61×10¹⁷ |
| 900 | 10²¹ | +0.005 | +158 | +116 | +135 | +144 | +149 | 1.31×10¹⁸ |

With four different tenths of the k-points left out of the fit, the mean S at 300 K and 10¹⁹ holes per cm³ is +437.5, +436.8, +438.3 and +438.6.

With electrons, which are too heavy for band transport, so that these are formal values, BoltzTraP2's sums give the following, with S in μV/K:

| T (K) | Net doping per cm³ | Fermi level into the band (eV) | S xx | S yy | S zz | Mean S | Mean S in the second model | σ/τ (S/(m s)) |
| --- | --- | --- | --- | --- | --- | --- | --- | --- |
| 300 | 10¹⁷ | −0.197 | −833 | −781 | −786 | −828 | −830 | 8.11×10¹⁴ |
| 300 | 3×10¹⁷ | −0.169 | −739 | −686 | −691 | −733 | −735 | 2.43×10¹⁵ |
| 300 | 10¹⁸ | −0.138 | −635 | −583 | −587 | −630 | −632 | 8.11×10¹⁵ |
| 300 | 3×10¹⁸ | −0.109 | −540 | −488 | −493 | −535 | −537 | 2.43×10¹⁶ |
| 300 | 10¹⁹ | −0.078 | −436 | −384 | −389 | −431 | −434 | 8.09×10¹⁶ |
| 300 | 3×10¹⁹ | −0.048 | −341 | −290 | −295 | −336 | −340 | 2.41×10¹⁷ |
| 300 | 10²⁰ | −0.014 | −235 | −187 | −192 | −231 | −238 | 7.88×10¹⁷ |
| 300 | 3×10²⁰ | +0.026 | −135 | −99 | −106 | −133 | −141 | 2.23×10¹⁸ |
| 300 | 10²¹ | +0.113 | −42 | −100 | −110 | −46 | −10 | 5.63×10¹⁸ |
| 600 | 10¹⁷ | −0.436 | −874 | −881 | −878 | −874 | −867 | 6.52×10¹⁴ |
| 600 | 3×10¹⁷ | −0.379 | −779 | −787 | −783 | −779 | −773 | 1.96×10¹⁵ |
| 600 | 10¹⁸ | −0.317 | −675 | −683 | −680 | −676 | −669 | 6.52×10¹⁵ |
| 600 | 3×10¹⁸ | −0.260 | −581 | −588 | −585 | −581 | −574 | 1.95×10¹⁶ |
| 600 | 10¹⁹ | −0.197 | −477 | −485 | −482 | −477 | −470 | 6.50×10¹⁶ |
| 600 | 3×10¹⁹ | −0.139 | −382 | −392 | −388 | −382 | −375 | 1.94×10¹⁷ |
| 600 | 10²⁰ | −0.073 | −277 | −292 | −287 | −278 | −270 | 6.36×10¹⁷ |
| 600 | 3×10²⁰ | −0.006 | −181 | −210 | −202 | −182 | −172 | 1.81×10¹⁸ |
| 600 | 10²¹ | +0.098 | −77 | −144 | −118 | −81 | −63 | 4.93×10¹⁸ |
| 900 | 10¹⁷ | −0.689 | −896 | −944 | −933 | −899 | −891 | 5.32×10¹⁴ |
| 900 | 3×10¹⁷ | −0.604 | −801 | −850 | −839 | −804 | −796 | 1.60×10¹⁵ |
| 900 | 10¹⁸ | −0.511 | −697 | −746 | −735 | −701 | −692 | 5.32×10¹⁵ |
| 900 | 3×10¹⁸ | −0.425 | −602 | −651 | −640 | −606 | −598 | 1.59×10¹⁶ |
| 900 | 10¹⁹ | −0.332 | −499 | −548 | −537 | −502 | −494 | 5.31×10¹⁶ |
| 900 | 3×10¹⁹ | −0.245 | −404 | −454 | −442 | −407 | −399 | 1.58×10¹⁷ |
| 900 | 10²⁰ | −0.149 | −299 | −352 | −340 | −303 | −295 | 5.20×10¹⁷ |
| 900 | 3×10²⁰ | −0.053 | −203 | −263 | −250 | −207 | −198 | 1.49×10¹⁸ |
| 900 | 10²¹ | +0.077 | −93 | −172 | −157 | −100 | −92 | 4.13×10¹⁸ |

With four different tenths of the k-points left out of the fit, the mean S at 300 K and 10¹⁹ electrons per cm³ is −430.2, −431.2, −431.1 and −430.2.

### Ordering F2-895

#### From the bands alone

The Seebeck coefficient S is the mean entropy that a carrier takes with it, over its charge. It depends on how the time between collisions changes with energy, and not on its size, so with few carriers, all of one kind, the bands nearly settle it. Rigid bands are filled to each doping. Two simple models show how much it hangs on the scattering: one time for all carriers, and a rate in proportion to the density of states, as sound waves give. σ/τ is the conductivity for each second of that one time. A mean S is tr(σS)/tr σ, in which each direction counts by its conductivity, so off-diagonal terms can put it outside the three entries shown. The second model's rate can turn the sign of S, which is that model's doing and no prediction. Where heat excites about as many carriers as the doping gives, electrons and holes cancel in S, which then hangs on the gap and on the ratio of their times.

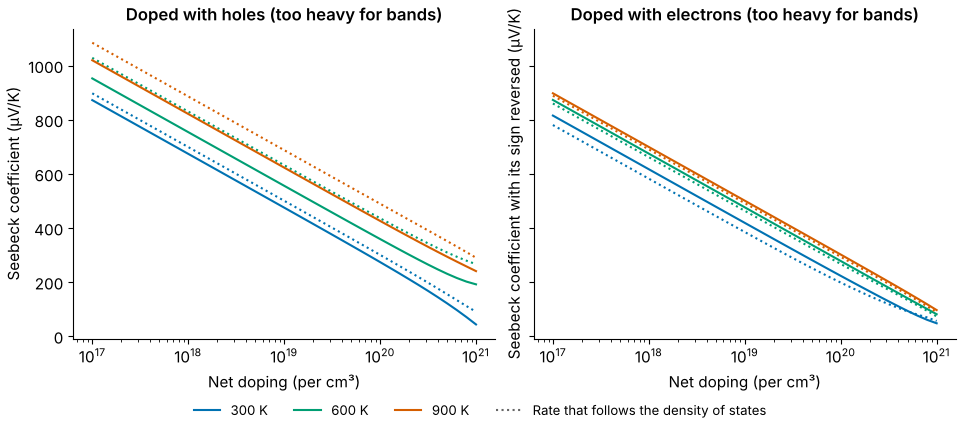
The Seebeck coefficient of ordering F2-895 of KRbTlP3O9 (F2) from its bands alone, for grains side by side. Solid lines give every carrier the same time between collisions, and dotted ones a rate of scattering in proportion to the density of states. Where the carriers are too heavy for bands, the values are only formal.

With holes, which are too heavy for band transport, so that these are formal values, BoltzTraP2's sums give the following, with S in μV/K:

| T (K) | Net doping per cm³ | Fermi level into the band (eV) | S xx | S yy | S zz | Mean S | Mean S in the second model | σ/τ (S/(m s)) |
| --- | --- | --- | --- | --- | --- | --- | --- | --- |
| 300 | 10¹⁷ | −0.244 | +873 | +874 | +871 | +872 | +897 | 3.15×10¹³ |
| 300 | 3×10¹⁷ | −0.216 | +779 | +779 | +776 | +778 | +803 | 9.44×10¹³ |
| 300 | 10¹⁸ | −0.185 | +675 | +675 | +672 | +674 | +699 | 3.14×10¹⁴ |
| 300 | 3×10¹⁸ | −0.156 | +580 | +581 | +577 | +579 | +604 | 9.43×10¹⁴ |
| 300 | 10¹⁹ | −0.125 | +476 | +477 | +473 | +475 | +500 | 3.13×10¹⁵ |
| 300 | 3×10¹⁹ | −0.097 | +381 | +381 | +378 | +380 | +405 | 9.32×10¹⁵ |
| 300 | 10²⁰ | −0.065 | +275 | +275 | +272 | +274 | +300 | 3.02×10¹⁶ |
| 300 | 3×10²⁰ | −0.033 | +174 | +174 | +170 | +172 | +202 | 8.30×10¹⁶ |
| 300 | 10²¹ | +0.011 | +47 | +50 | +34 | +43 | +90 | 1.87×10¹⁷ |
| 600 | 10¹⁷ | −0.505 | +940 | +982 | +905 | +952 | +1028 | 2.11×10¹³ |
| 600 | 3×10¹⁷ | −0.448 | +845 | +888 | +811 | +858 | +934 | 6.32×10¹³ |
| 600 | 10¹⁸ | −0.385 | +741 | +784 | +707 | +754 | +830 | 2.11×10¹⁴ |
| 600 | 3×10¹⁸ | −0.329 | +647 | +689 | +612 | +659 | +735 | 6.32×10¹⁴ |
| 600 | 10¹⁹ | −0.266 | +543 | +586 | +508 | +556 | +632 | 2.10×10¹⁵ |
| 600 | 3×10¹⁹ | −0.209 | +448 | +492 | +413 | +461 | +538 | 6.28×10¹⁵ |
| 600 | 10²⁰ | −0.145 | +345 | +390 | +309 | +359 | +436 | 2.06×10¹⁶ |
| 600 | 3×10²⁰ | −0.084 | +252 | +301 | +213 | +269 | +347 | 5.94×10¹⁶ |
| 600 | 10²¹ | −0.001 | +160 | +226 | +114 | +191 | +266 | 1.78×10¹⁷ |
| 900 | 10¹⁷ | −0.772 | +982 | +1054 | +950 | +1020 | +1084 | 2.23×10¹³ |
| 900 | 3×10¹⁷ | −0.687 | +887 | +959 | +855 | +925 | +990 | 6.70×10¹³ |
| 900 | 10¹⁸ | −0.593 | +784 | +856 | +751 | +821 | +886 | 2.23×10¹⁴ |
| 900 | 3×10¹⁸ | −0.508 | +689 | +761 | +657 | +727 | +791 | 6.70×10¹⁴ |
| 900 | 10¹⁹ | −0.414 | +585 | +657 | +553 | +623 | +687 | 2.23×10¹⁵ |
| 900 | 3×10¹⁹ | −0.329 | +491 | +563 | +458 | +529 | +593 | 6.70×10¹⁵ |
| 900 | 10²⁰ | −0.233 | +387 | +460 | +355 | +426 | +489 | 2.23×10¹⁶ |
| 900 | 3×10²⁰ | −0.143 | +294 | +368 | +262 | +334 | +395 | 6.70×10¹⁶ |
| 900 | 10²¹ | −0.027 | +195 | +272 | +168 | +240 | +290 | 2.32×10¹⁷ |

With four different tenths of the k-points left out of the fit, the mean S at 300 K and 10¹⁹ holes per cm³ is +475.1, +475.0, +474.9 and +475.0.

With electrons, which are too heavy for band transport, so that these are formal values, BoltzTraP2's sums give the following, with S in μV/K:

| T (K) | Net doping per cm³ | Fermi level into the band (eV) | S xx | S yy | S zz | Mean S | Mean S in the second model | σ/τ (S/(m s)) |
| --- | --- | --- | --- | --- | --- | --- | --- | --- |
| 300 | 10¹⁷ | −0.187 | −864 | −794 | −744 | −815 | −780 | 8.36×10¹⁴ |
| 300 | 3×10¹⁷ | −0.159 | −770 | −699 | −649 | −720 | −686 | 2.51×10¹⁵ |
| 300 | 10¹⁸ | −0.128 | −666 | −595 | −545 | −617 | −582 | 8.36×10¹⁵ |
| 300 | 3×10¹⁸ | −0.099 | −571 | −501 | −451 | −522 | −487 | 2.51×10¹⁶ |
| 300 | 10¹⁹ | −0.068 | −468 | −397 | −347 | −419 | −385 | 8.33×10¹⁶ |
| 300 | 3×10¹⁹ | −0.038 | −374 | −302 | −252 | −325 | −293 | 2.48×10¹⁷ |
| 300 | 10²⁰ | −0.003 | −272 | −196 | −148 | −223 | −198 | 8.00×10¹⁷ |
| 300 | 3×10²⁰ | +0.038 | −180 | −95 | −53 | −133 | −121 | 2.21×10¹⁸ |
| 300 | 10²¹ | +0.115 | −76 | +39 | +32 | −48 | −56 | 5.48×10¹⁸ |
| 600 | 10¹⁷ | −0.426 | −912 | −829 | −806 | −873 | −860 | 6.44×10¹⁴ |
| 600 | 3×10¹⁷ | −0.369 | −817 | −734 | −711 | −778 | −765 | 1.93×10¹⁵ |
| 600 | 10¹⁸ | −0.307 | −713 | −631 | −608 | −674 | −661 | 6.43×10¹⁵ |
| 600 | 3×10¹⁸ | −0.250 | −618 | −536 | −513 | −580 | −567 | 1.93×10¹⁶ |
| 600 | 10¹⁹ | −0.188 | −515 | −432 | −409 | −476 | −463 | 6.42×10¹⁶ |
| 600 | 3×10¹⁹ | −0.130 | −420 | −337 | −315 | −381 | −369 | 1.91×10¹⁷ |
| 600 | 10²⁰ | −0.064 | −315 | −231 | −211 | −278 | −267 | 6.25×10¹⁷ |
| 600 | 3×10²⁰ | +0.003 | −217 | −131 | −118 | −183 | −175 | 1.77×10¹⁸ |
| 600 | 10²¹ | +0.105 | −100 | −19 | −47 | −81 | −73 | 4.80×10¹⁸ |
| 900 | 10¹⁷ | −0.680 | −921 | −856 | −859 | −897 | −889 | 5.19×10¹⁴ |
| 900 | 3×10¹⁷ | −0.595 | −827 | −761 | −764 | −803 | −794 | 1.56×10¹⁵ |
| 900 | 10¹⁸ | −0.502 | −723 | −657 | −660 | −699 | −690 | 5.19×10¹⁵ |
| 900 | 3×10¹⁸ | −0.416 | −628 | −563 | −566 | −604 | −595 | 1.56×10¹⁶ |
| 900 | 10¹⁹ | −0.323 | −524 | −459 | −462 | −501 | −492 | 5.18×10¹⁶ |
| 900 | 3×10¹⁹ | −0.236 | −429 | −364 | −368 | −406 | −397 | 1.55×10¹⁷ |
| 900 | 10²⁰ | −0.140 | −324 | −259 | −266 | −302 | −293 | 5.07×10¹⁷ |
| 900 | 3×10²⁰ | −0.045 | −226 | −162 | −177 | −206 | −198 | 1.45×10¹⁸ |
| 900 | 10²¹ | +0.085 | −108 | −55 | −108 | −96 | −89 | 4.00×10¹⁸ |

With four different tenths of the k-points left out of the fit, the mean S at 300 K and 10¹⁹ electrons per cm³ is −419.1, −417.6, −416.5 and −419.4.

#### Limits

The error bar on a Seebeck coefficient from the bands alone is its largest change when a tenth of the k-points is left out of the fit. That covers the sampling alone, and not the functional or the model. Spin–orbit coupling is left out of F2-1, F2-229 and F2-895, though heavy elements make up much of a band edge in the run that relaxed the cell, so that side's mass is uncertain. No power factor of F2-1 is given for holes. The holes' conductivity mass is over 3 electron masses, so they would go only about an atomic spacing between collisions, and band transport doesn't describe them. No power factor of F2-1 is given for electrons. The electrons' conductivity mass is over 3 electron masses, so they would go only about an atomic spacing between collisions, and band transport doesn't describe them. The holes are so heavy that they may hop, and the Seebeck coefficient of a band then doesn't apply. The electrons are so heavy that they may hop, and the Seebeck coefficient of a band then doesn't apply. The bands are taken as rigid, and as they are at 0 K. Whether the crystal can be doped so far, or survives these temperatures, isn't decided here.
